# Simulated properties of GdHoScSnBr11, polymorph F1 (part 3 of 4)

The nominal charges in GdHoScSnBr11 are Gd +3, Ho +3, Sc +3, Sn +2 and Br -1. A structure search gave the polymorphs and their orderings their names. “The learned potential” is the interatomic potential of that search. PET-MAD and PET-OMat are open learned potentials, and are named wherever they're used. Our DFT code, like VASP, is a plane-wave DFT code. These logs supplement a report on the compound, whose other calculations supply the inputs that aren't derived here.

F1-156, an ordering of polymorph F1, as partly relaxed in r²SCAN+rVV10 with no U, in fractional coordinates:
P1; a 6.735, b 15.469, c 18.136, α 93.1, β 98.0, γ 97.2
Gd 0.971 0.449 0.622
Gd 0.775 0.301 0.382
Gd 0.277 0.801 0.380
Gd 0.483 0.841 0.865
Ho 0.772 0.408 0.135
Ho 0.026 0.662 0.135
Ho 0.472 0.950 0.618
Ho 0.520 0.156 0.134
Sc 0.222 0.585 0.861
Sc 0.976 0.341 0.861
Sc 0.273 0.909 0.140
Sc 0.729 0.094 0.860
Sn 0.199 0.704 0.614
Sn 0.053 0.546 0.388
Sn 0.695 0.203 0.615
Sn 0.554 0.046 0.387
Br 0.088 0.316 0.729
Br 0.590 0.675 0.902
Br 0.658 0.433 0.274
Br 0.393 0.311 0.088
Br 0.580 0.372 0.641
Br 0.727 0.456 0.470
Br 0.615 0.245 0.816
Br 0.404 0.760 0.181
Br 0.871 0.375 0.994
Br 0.022 0.294 0.533
Br 0.165 0.378 0.361
Br 0.317 0.546 0.729
Br 0.336 0.436 0.907
Br 0.932 0.704 0.275
Br 0.645 0.566 0.095
Br 0.818 0.610 0.635
Br 0.987 0.720 0.470
Br 0.857 0.492 0.818
Br 0.148 0.506 0.183
Br 0.125 0.624 0.995
Br 0.263 0.531 0.534
Br 0.432 0.641 0.366
Br 0.600 0.821 0.723
Br 0.092 0.189 0.900
Br 0.161 0.933 0.271
Br 0.911 0.819 0.089
Br 0.093 0.874 0.643
Br 0.226 0.956 0.469
Br 0.103 0.735 0.816
Br 0.902 0.252 0.180
Br 0.378 0.877 0.006
Br 0.522 0.796 0.532
Br 0.668 0.878 0.361
Br 0.811 0.049 0.727
Br 0.861 0.948 0.908
Br 0.432 0.203 0.274
Br 0.143 0.056 0.098
Br 0.317 0.107 0.634
Br 0.485 0.218 0.469
Br 0.362 0.004 0.822
Br 0.635 0.000 0.185
Br 0.631 0.126 0.995
Br 0.762 0.030 0.533
Br 0.933 0.141 0.367
Gd has 6 or 7 Br at 2.80–3.03 Å; Ho has 6 or 7 Br at 2.76–3.01 Å; Sc has 6 Br at 2.62–2.68 Å; Sn has 7 Br at 2.84–3.40 Å.
By those neighbours, the Gd polyhedra share edges with one another and form isolated groups; the Ho polyhedra share edges with one another and form isolated groups; the Sc polyhedra share edges with one another and form isolated groups; the Sn polyhedra share edges with one another and form isolated groups. All the bonds between cations and anions together form sheets.

F1-1, one ordering of polymorph F1, as partly relaxed in r²SCAN+rVV10 with no U, in fractional coordinates:
P-1; a 6.743, b 15.455, c 18.135, α 93.2, β 97.9, γ 97.3
Gd 2i 0.721 0.200 0.621
Gd 2i 0.773 0.300 0.381
Ho 2i 0.517 0.157 0.135
Ho 2i 0.772 0.411 0.136
Sc 2i 0.968 0.338 0.862
Sc 2i 0.725 0.095 0.861
Sn 2i 0.559 0.049 0.386
Sn 2i 0.940 0.450 0.614
Br 2i 0.836 0.068 0.729
Br 2i 0.336 0.427 0.902
Br 2i 0.428 0.203 0.274
Br 2i 0.141 0.053 0.098
Br 2i 0.329 0.122 0.635
Br 2i 0.488 0.217 0.469
Br 2i 0.366 0.001 0.816
Br 2i 0.148 0.512 0.184
Br 2i 0.617 0.121 0.995
Br 2i 0.777 0.044 0.533
Br 2i 0.930 0.140 0.359
Br 2i 0.063 0.297 0.730
Br 2i 0.083 0.189 0.910
Br 2i 0.657 0.433 0.274
Br 2i 0.396 0.313 0.088
Br 2i 0.565 0.360 0.640
Br 2i 0.724 0.457 0.469
Br 2i 0.603 0.245 0.820
Br 2i 0.900 0.253 0.177
Br 2i 0.871 0.379 0.995
Br 2i 0.008 0.282 0.532
Br 2i 0.165 0.377 0.364
Gd has 7 Br at 2.82–3.02 Å; Ho has 6 Br at 2.75–2.81 Å; Sc has 6 Br at 2.63–2.68 Å; Sn has 6 or 7 Br at 2.83–3.40 Å (uncounted ones from 3.41).
By those neighbours, the Gd polyhedra share edges with one another and form isolated groups; the Ho polyhedra share edges with one another and form isolated groups; the Sc polyhedra share edges with one another and form isolated groups; the Sn polyhedra share edges with one another and form isolated groups. All the bonds between cations and anions together form sheets.

A calculation below may use another cell or other axes, or relax the structure again.

## Thermal expansion and heat capacity of polymorph F1

The phonons here are calculated in the learned interatomic potential that was used for the structure search.

A harmonic crystal doesn't expand. A real one does because its frequencies change with strain, so that straining it can lower the phonons' free energy at the cost of some elastic energy. Two routes are taken. The first expands to first order about the static structure, which gives every direction. The second finds the least of the free energy over several volumes, which also gives the bulk modulus against temperature, but it keeps the static shape of the cell at each volume. Neither includes the change of frequency that the phonons' own amplitudes bring.

Polymorph F1 is an ensemble of orderings. The values are for ordering F1-156 (P1, 60 atoms) and ordering F1-1 (P-1, 60 atoms), which stand for 53% and 44% of its weight at 300 K, each for itself and for any uncalculated orderings that are assigned to it. Its values are their averages with those weights, scaled to add up to one, at every temperature, and a spread is their weighted standard deviation. Each is a periodic ordering, so disorder within a crystal isn't included.

### Ordering F1-156

The ordering (P1, 60 atoms) was taken from DFT and relaxed again in the learned potential, since phonons need a structure at rest in the forces that are used. Its volume went from 30.854 to 30.391 Å³ per atom, a change of −1.5%, and the furthest that an atom moved within the cell was 0.042 Å. The conventional cell is then a = 6.683, b = 15.437 and c = 18.039 Å, with α = 93.1°, β = 98.2° and γ = 97.0°.

The force constants come from moving each of the 60 atoms of the primitive cell by ±0.02 Å along three axes, in a supercell of 1320 atoms whose shortest repeat is 36.7 Å. On a mesh of 12×6×4 wave vectors, which avoids Γ, the frequencies reach 8.59 THz and average 3.35 THz. The lowest is 0.13 THz, so none is imaginary.

The mesh's modes are spread as follows, per atom of the crystal. Each mode is divided among the elements by their shares of its kinetic energy.

| Frequency (THz) | All | Br | Gd | Ho | Sc | Sn |
| --- | --- | --- | --- | --- | --- | --- |
| 0.00 to 0.29 | 0.0024 | 0.0016 | 0.0003 | 0.0003 | 0.0001 | 0.0002 |
| 0.29 to 0.57 | 0.0179 | 0.0114 | 0.0022 | 0.0022 | 0.0005 | 0.0017 |
| 0.57 to 0.86 | 0.0730 | 0.0478 | 0.0091 | 0.0082 | 0.0015 | 0.0065 |
| 0.86 to 1.15 | 0.1544 | 0.0950 | 0.0194 | 0.0231 | 0.0025 | 0.0144 |
| 1.15 to 1.43 | 0.2021 | 0.1352 | 0.0189 | 0.0191 | 0.0031 | 0.0258 |
| 1.43 to 1.72 | 0.1535 | 0.0990 | 0.0158 | 0.0143 | 0.0049 | 0.0195 |
| 1.72 to 2.01 | 0.2067 | 0.1634 | 0.0108 | 0.0107 | 0.0047 | 0.0171 |
| 2.01 to 2.29 | 0.2238 | 0.1786 | 0.0101 | 0.0109 | 0.0058 | 0.0184 |
| 2.29 to 2.58 | 0.1704 | 0.1293 | 0.0148 | 0.0090 | 0.0025 | 0.0147 |
| 2.58 to 2.86 | 0.1332 | 0.0999 | 0.0080 | 0.0102 | 0.0017 | 0.0134 |
| 2.86 to 3.15 | 0.1623 | 0.1439 | 0.0037 | 0.0048 | 0.0029 | 0.0069 |
| 3.15 to 3.44 | 0.1477 | 0.1277 | 0.0044 | 0.0046 | 0.0029 | 0.0080 |
| 3.44 to 3.72 | 0.1536 | 0.1352 | 0.0055 | 0.0039 | 0.0029 | 0.0061 |
| 3.72 to 4.01 | 0.1831 | 0.1634 | 0.0076 | 0.0036 | 0.0022 | 0.0062 |
| 4.01 to 4.30 | 0.1709 | 0.1518 | 0.0046 | 0.0053 | 0.0019 | 0.0073 |
| 4.30 to 4.58 | 0.1561 | 0.1240 | 0.0102 | 0.0093 | 0.0030 | 0.0096 |
| 4.58 to 4.87 | 0.1345 | 0.1098 | 0.0082 | 0.0074 | 0.0028 | 0.0063 |
| 4.87 to 5.16 | 0.1181 | 0.0794 | 0.0165 | 0.0160 | 0.0013 | 0.0049 |
| 5.16 to 5.44 | 0.1071 | 0.0683 | 0.0177 | 0.0122 | 0.0010 | 0.0079 |
| 5.44 to 5.73 | 0.0888 | 0.0642 | 0.0054 | 0.0144 | 0.0014 | 0.0032 |
| 5.73 to 6.02 | 0.0441 | 0.0281 | 0.0035 | 0.0075 | 0.0039 | 0.0011 |
| 6.02 to 6.30 | 0.0130 | 0.0045 | 0.0005 | 0.0003 | 0.0076 | 0.0000 |
| 6.30 to 6.59 | 0.0074 | 0.0022 | 0.0004 | 0.0001 | 0.0047 | 0.0000 |
| 6.59 to 6.88 | 0.0081 | 0.0022 | 0.0006 | 0.0001 | 0.0051 | 0.0001 |
| 6.88 to 7.16 | 0.0025 | 0.0006 | 0.0001 | 0.0000 | 0.0018 | 0.0000 |
| 7.16 to 7.45 | 0.0409 | 0.0088 | 0.0006 | 0.0004 | 0.0308 | 0.0003 |
| 7.45 to 7.73 | 0.0330 | 0.0069 | 0.0005 | 0.0006 | 0.0248 | 0.0002 |
| 7.73 to 8.02 | 0.0372 | 0.0078 | 0.0004 | 0.0009 | 0.0280 | 0.0001 |
| 8.02 to 8.31 | 0.0209 | 0.0041 | 0.0001 | 0.0004 | 0.0163 | 0.0001 |
| 8.31 to 8.59 | 0.0333 | 0.0058 | 0.0002 | 0.0001 | 0.0272 | 0.0001 |

#### Heat capacity and entropy

With x = hν/kT, a mode adds k·x²eˣ/(eˣ − 1)² to the heat capacity, k[x/(eˣ − 1) − ln(1 − e⁻ˣ)] to the entropy, and hν/2 + kT ln(1 − e⁻ˣ) to the free energy. These are averaged over the mesh, and given per atom. The mean square frequency is 14.40 THz², which corresponds to a Debye temperature of (h/k)·√(5⟨ν²⟩/3) = 235 K.

| T (K) | Free energy (meV) | Energy (meV) | Entropy (k) | Cv (k) | Cv (J/(g K)) |
| --- | --- | --- | --- | --- | --- |
| 0 | 20.77 | 20.77 | 0.0000 | 0.0000 | 0.0000 |
| 30 | 20.40 | 21.57 | 0.4507 | 0.8363 | 0.0764 |
| 40 | 19.89 | 22.45 | 0.7423 | 1.2009 | 0.1097 |
| 50 | 19.12 | 23.62 | 1.0449 | 1.5128 | 0.1382 |
| 75 | 16.07 | 27.52 | 1.7719 | 2.0604 | 0.1883 |
| 100 | 11.55 | 32.33 | 2.4118 | 2.3754 | 0.2171 |
| 125 | 5.74 | 37.67 | 2.9637 | 2.5624 | 0.2342 |
| 150 | −1.17 | 43.32 | 3.4420 | 2.6793 | 0.2448 |
| 200 | −17.77 | 55.18 | 4.2328 | 2.8089 | 0.2567 |
| 250 | −37.42 | 67.44 | 4.8674 | 2.8742 | 0.2626 |
| 300 | −59.56 | 79.91 | 5.3950 | 2.9112 | 0.2660 |
| 350 | −83.80 | 92.50 | 5.8456 | 2.9342 | 0.2681 |
| 400 | −109.85 | 105.18 | 6.2385 | 2.9493 | 0.2695 |
| 450 | −137.50 | 117.91 | 6.5865 | 2.9597 | 0.2705 |
| 500 | −166.56 | 130.68 | 6.8987 | 2.9673 | 0.2712 |
| 600 | −228.41 | 156.30 | 7.4407 | 2.9772 | 0.2721 |
| 700 | −294.56 | 181.98 | 7.9001 | 2.9832 | 0.2726 |
| 800 | −364.40 | 207.71 | 8.2987 | 2.9871 | 0.2730 |
| 900 | −437.46 | 233.46 | 8.6507 | 2.9898 | 0.2732 |
| 1000 | −513.38 | 259.23 | 8.9658 | 2.9917 | 0.2734 |

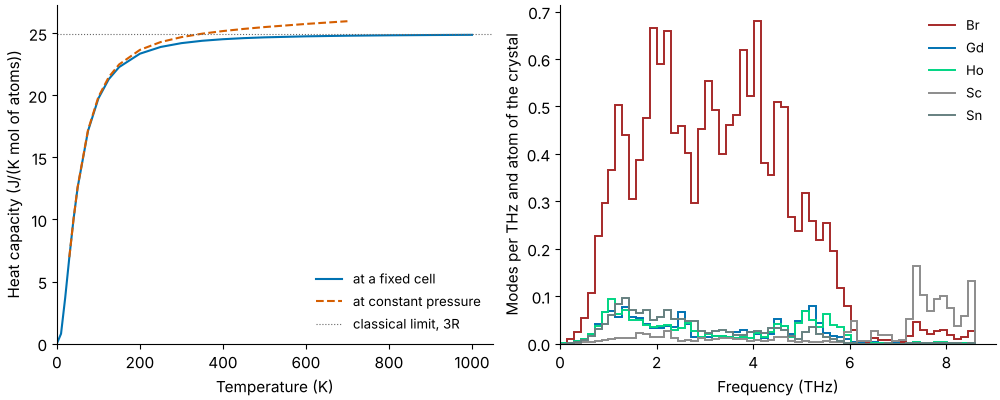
The lattice's heat capacity in ordering F1-156 (left), and the density of the phonons from which it comes, divided among the elements by their shares of each mode's kinetic energy (right). The curve at constant pressure ends before the strain from warming passes 1.7% in the mean or 3% in one direction.

#### Stiffness

The cell was strained by ±0.6% in each of the six Voigt directions, with shears as engineering strains, and its atoms were relaxed each time. x, y and z are the Cartesian axes in which the conventional cell's unit vectors are a = (1.000, 0.000, 0.000), b = (−0.122, 0.992, −0.001), c = (−0.142, −0.071, 0.987). Stresses are in GPa, and positive in tension.

| Strain | xx | yy | zz | yz | xz | xy | Energy (meV/atom) | Largest shift (Å) |
| --- | --- | --- | --- | --- | --- | --- | --- | --- |
| +xx | 0.129 | 0.068 | 0.050 | −0.003 | −0.007 | 0.006 | 0.079 | 0.014 |
| −xx | −0.144 | −0.072 | −0.057 | 0.003 | 0.008 | −0.007 | 0.084 | 0.014 |
| +yy | 0.068 | 0.315 | 0.080 | 0.006 | −0.004 | 0.059 | 0.184 | 0.013 |
| −yy | −0.072 | −0.324 | −0.082 | −0.006 | 0.004 | −0.059 | 0.187 | 0.012 |
| +zz | 0.051 | 0.077 | 0.279 | 0.004 | −0.013 | 0.010 | 0.157 | 0.034 |
| −zz | −0.058 | −0.085 | −0.292 | −0.003 | 0.011 | −0.010 | 0.164 | 0.035 |
| +yz | −0.004 | 0.005 | 0.000 | 0.089 | 0.014 | −0.006 | 0.055 | 0.012 |
| −yz | 0.003 | −0.006 | −0.003 | −0.089 | −0.015 | 0.007 | 0.055 | 0.012 |
| +xz | −0.009 | −0.005 | −0.012 | 0.014 | 0.047 | −0.003 | 0.031 | 0.010 |
| −xz | 0.006 | 0.003 | 0.009 | −0.015 | −0.048 | 0.003 | 0.031 | 0.010 |
| +xy | 0.006 | 0.058 | 0.010 | −0.007 | −0.003 | 0.060 | 0.038 | 0.010 |
| −xy | −0.008 | −0.060 | −0.011 | 0.006 | 0.003 | −0.058 | 0.037 | 0.010 |

Each column of the stiffness is the difference between two such stresses over 0.012. So C₁₁ = (0.129 − (−0.144))/0.012 = 22.8 GPa. Making the matrix symmetric and giving it the relaxed structure's symmetry changes no entry by more than 0.2 GPa.

| C (GPa) | xx | yy | zz | yz | xz | xy |
| --- | --- | --- | --- | --- | --- | --- |
| xx | 22.8 | 11.7 | 9.0 | −0.6 | −1.2 | 1.2 |
| yy | 11.7 | 53.3 | 13.5 | 0.9 | −0.7 | 9.8 |
| zz | 9.0 | 13.5 | 47.5 | 0.5 | −1.9 | 1.7 |
| yz | −0.6 | 0.9 | 0.5 | 14.9 | 2.4 | −1.1 |
| xz | −1.2 | −0.7 | −1.9 | 2.4 | 7.9 | −0.4 |
| xy | 1.2 | 9.8 | 1.7 | −1.1 | −0.4 | 9.9 |

Its least eigenvalue is 7.1 GPa, so it resists every strain. Its inverse is the compliance S, and one over the sum of S's upper left nine entries is the static bulk modulus under even pressure, 17.2 GPa.

#### Grüneisen parameters

The force constants were calculated again in each of the twelve strained cells. A mode with eigenvector e and angular frequency ω then has γᵢ = −⟨e|∂D/∂εᵢ|e⟩/(2ω²) = −∂ln ω/∂εᵢ, where D is the dynamical matrix, and its volume parameter is the mean of γ along x, y and z. The optical modes at Γ are these. Modes within 0.005 THz share their mean. No separate long-range electric term is added to the phonons, so the splitting of longitudinal from transverse optical modes is missing at Γ and rough near it.

| Mode | THz | Mostly | γ xx | γ yy | γ zz | γ volume |
| --- | --- | --- | --- | --- | --- | --- |
| 4 | 0.62 | Br 72% | 6.46 | 2.22 | 1.64 | 3.44 |
| 5 | 0.76 | Br 61% | 3.10 | 2.95 | −0.27 | 1.93 |
| 6 | 0.78 | Br 65% | 2.73 | 2.55 | 0.28 | 1.86 |
| 7 | 0.82 | Br 58% | 2.06 | 1.75 | 1.65 | 1.82 |
| 8 | 0.87 | Br 56% | 0.52 | 0.99 | 1.72 | 1.08 |
| 9 | 0.91 | Br 72% | 5.31 | 6.19 | −0.95 | 3.52 |
| 10 | 0.93 | Br 65% | 0.96 | 1.02 | 2.57 | 1.51 |
| 11 | 0.96 | Br 51% | 1.84 | 2.00 | −0.05 | 1.26 |
| 12 | 0.98 | Br 53% | 1.34 | 1.10 | −0.12 | 0.77 |
| 13 | 1.04 | Br 63% | 2.22 | 1.77 | 0.85 | 1.61 |
| 14 | 1.06 | Br 60% | 1.24 | 1.79 | −0.45 | 0.86 |
| 15 | 1.09 | Br 61% | 1.99 | 1.21 | 0.72 | 1.31 |
| 16 | 1.13 | Br 68% | 1.79 | 1.87 | 0.83 | 1.49 |
| 17 | 1.15 | Br 76% | 1.38 | 1.21 | 1.31 | 1.30 |
| 18 | 1.20 | Br 73% | 1.28 | 1.53 | 0.22 | 1.01 |
| 19 | 1.21 | Br 74% | 0.87 | 1.75 | −0.33 | 0.76 |
| 20 | 1.23 | Br 84% | 1.40 | 2.21 | 0.14 | 1.25 |
| 21 | 1.25 | Br 75% | 0.83 | 2.05 | −0.01 | 0.96 |
| 22 | 1.27 | Br 65% | 1.07 | 1.81 | 0.06 | 0.98 |
| 23 | 1.31 | Br 62% | 1.20 | 1.54 | 1.09 | 1.28 |
| 24 | 1.34 | Br 52% | 1.17 | 1.26 | 0.57 | 1.00 |
| 25 | 1.37 | Br 64% | 0.68 | 1.45 | −0.11 | 0.67 |
| 26 | 1.38 | Br 61% | 1.11 | 1.66 | 0.38 | 1.05 |
| 27 | 1.39 | Br 49% | 0.57 | 1.25 | 0.92 | 0.92 |
| 28 | 1.44 | Br 74% | 1.86 | 1.16 | 0.56 | 1.19 |
| 29 | 1.45 | Br 44% | 0.28 | 0.96 | 0.85 | 0.70 |
| 30 | 1.53 | Br 72% | 0.50 | 0.66 | 0.41 | 0.52 |
| 31 | 1.56 | Br 67% | 1.09 | 1.23 | 0.93 | 1.08 |
| 32 | 1.58 | Br 69% | 0.84 | 1.11 | 0.59 | 0.85 |
| 33 | 1.63 | Br 62% | 0.87 | 0.96 | 1.31 | 1.04 |
| 34 | 1.65 | Br 68% | 0.83 | 0.71 | 1.30 | 0.94 |
| 35 | 1.70 | Br 63% | 0.96 | 0.55 | 1.07 | 0.86 |
| 36 | 1.72 | Br 66% | 0.92 | 1.38 | 1.27 | 1.19 |
| 37 | 1.75 | Br 88% | 1.05 | 0.91 | 1.39 | 1.12 |
| 38 | 1.77 | Br 60% | 0.68 | 0.97 | 1.20 | 0.95 |
| 39 | 1.79 | Br 82% | 0.97 | 1.25 | 1.55 | 1.26 |
| 40 | 1.83 | Br 88% | 0.99 | 1.51 | 1.23 | 1.25 |
| 41 | 1.84 | Br 72% | 0.99 | 1.51 | 1.23 | 1.25 |
| 42 | 1.86 | Br 73% | 1.18 | 1.01 | 0.90 | 1.03 |
| 43 | 1.88 | Br 91% | 1.17 | 1.21 | 1.69 | 1.36 |
| 44 | 1.91 | Br 81% | 1.00 | 0.80 | 1.86 | 1.22 |
| 45 | 1.93 | Br 89% | 1.05 | 0.76 | 1.38 | 1.06 |
| 46 | 1.94 | Br 89% | 0.81 | 0.91 | 1.39 | 1.04 |
| 47 | 1.97 | Br 82% | 1.04 | 0.98 | 1.79 | 1.27 |
| 48 | 2.01 | Br 81% | 1.23 | 0.72 | 0.97 | 0.97 |
| 49 | 2.03 | Br 91% | 0.86 | 1.08 | 1.57 | 1.17 |
| 50 | 2.06 | Br 83% | 0.89 | 1.18 | 1.65 | 1.24 |
| 51 | 2.08 | Br 77% | 0.66 | 1.12 | 1.34 | 1.04 |
| 52 | 2.10 | Br 84% | 0.79 | 1.10 | 2.23 | 1.37 |
| 53 | 2.11 | Br 76% | 0.65 | 0.88 | 0.96 | 0.83 |
| 54 | 2.16 | Br 82% | 0.92 | 1.02 | 1.38 | 1.11 |
| 55 | 2.18 | Br 80% | 0.86 | 1.23 | 0.34 | 0.81 |
| 56 | 2.20 | Br 85% | 0.84 | 1.08 | 1.07 | 1.00 |
| 57 | 2.23 | Br 75% | 0.80 | 1.22 | 0.65 | 0.89 |
| 58 | 2.24 | Br 87% | 0.95 | 1.25 | 1.25 | 1.15 |
| 59 | 2.25 | Br 71% | 0.95 | 1.25 | 1.25 | 1.15 |
| 60 | 2.27 | Br 79% | 1.09 | 1.36 | 0.98 | 1.15 |
| 61 | 2.29 | Br 68% | 0.80 | 1.40 | 0.68 | 0.96 |
| 62 | 2.32 | Br 79% | 1.06 | 1.15 | 0.96 | 1.06 |
| 63 | 2.33 | Br 79% | 0.82 | 1.16 | 1.92 | 1.30 |
| 64 | 2.37 | Br 82% | 1.17 | 1.02 | 0.79 | 0.99 |
| 65 | 2.38 | Br 73% | 0.66 | 1.19 | 1.60 | 1.15 |
| 66 | 2.42 | Br 79% | 0.52 | 1.24 | 0.75 | 0.84 |
| 67 | 2.44 | Br 64% | 0.68 | 1.28 | 0.66 | 0.87 |
| 68 | 2.46 | Br 70% | 0.66 | 0.97 | 1.67 | 1.10 |
| 69 | 2.50 | Br 68% | 0.87 | 0.64 | 1.07 | 0.86 |
| 70 | 2.51 | Br 75% | 0.83 | 0.56 | 0.82 | 0.73 |
| 71 | 2.53 | Br 67% | 1.01 | 0.59 | 0.99 | 0.86 |
| 72 | 2.55 | Br 72% | 0.95 | 0.61 | 0.89 | 0.82 |
| 73 | 2.57 | Br 75% | 0.85 | 0.58 | 0.45 | 0.63 |
| 74 | 2.59 | Br 73% | 0.68 | 0.74 | 1.27 | 0.90 |
| 75 | 2.60 | Br 65% | 0.38 | 0.26 | 1.18 | 0.61 |
| 76 | 2.65 | Br 78% | 0.74 | 0.98 | 0.45 | 0.72 |
| 77 | 2.68 | Br 62% | 0.79 | 1.56 | 0.45 | 0.93 |
| 78 | 2.72 | Br 75% | 0.81 | 0.96 | 0.93 | 0.90 |
| 79 | 2.75 | Br 82% | 1.01 | 1.25 | 1.97 | 1.41 |
| 80 | 2.79 | Br 78% | 0.66 | 0.72 | 1.40 | 0.93 |
| 81 | 2.86 | Br 84% | 0.70 | 1.02 | 0.79 | 0.84 |
| 82 | 2.90 | Br 79% | 0.99 | 1.58 | 0.45 | 1.00 |
| 83 | 2.94 | Br 91% | 0.70 | 0.81 | 0.86 | 0.79 |
| 84 | 2.99 | Br 88% | 0.47 | 1.02 | 1.00 | 0.83 |
| 85 | 3.01 | Br 91% | 0.69 | 0.77 | 0.98 | 0.82 |
| 86 | 3.03 | Br 91% | 0.49 | 0.91 | 0.85 | 0.75 |
| 87 | 3.07 | Br 91% | 0.61 | 1.00 | 0.96 | 0.86 |
| 88 | 3.10 | Br 91% | 0.56 | 0.73 | 0.95 | 0.75 |
| 89 | 3.12 | Br 92% | 0.52 | 0.90 | 1.61 | 1.01 |
| 90 | 3.15 | Br 90% | 0.55 | 0.73 | 1.57 | 0.95 |
| 91 | 3.16 | Br 92% | 0.63 | 0.84 | 1.14 | 0.87 |
| 92 | 3.17 | Br 91% | 0.53 | 0.78 | 1.05 | 0.79 |
| 93 | 3.21 | Br 88% | 0.55 | 0.95 | 1.07 | 0.86 |
| 94 | 3.26 | Br 90% | 0.58 | 0.95 | 1.36 | 0.96 |
| 95 | 3.29 | Br 83% | 0.64 | 0.95 | 0.80 | 0.80 |
| 96 | 3.34 | Br 83% | 0.63 | 1.42 | 0.88 | 0.98 |
| 97 | 3.38 | Br 87% | 0.59 | 1.09 | 1.07 | 0.92 |
| 98 | 3.39 | Br 86% | 0.63 | 1.09 | 1.25 | 0.99 |
| 99 | 3.40 | Br 84% | 0.57 | 0.86 | 1.24 | 0.89 |
| 100 | 3.45 | Br 86% | 0.41 | 0.67 | 0.72 | 0.60 |
| 101 | 3.46 | Br 87% | 0.60 | 0.74 | 1.32 | 0.88 |
| 102 | 3.51 | Br 88% | 0.43 | 0.52 | 1.44 | 0.80 |
| 103 | 3.54 | Br 86% | 0.77 | 0.86 | 1.14 | 0.92 |
| 104 | 3.55 | Br 91% | 0.47 | 0.73 | 1.30 | 0.83 |
| 105 | 3.59 | Br 84% | 0.51 | 0.95 | 0.92 | 0.79 |
| 106 | 3.65 | Br 98% | 0.69 | 1.48 | 0.77 | 0.98 |
| 107 | 3.68 | Br 86% | 0.61 | 1.02 | 0.96 | 0.86 |
| 108 | 3.73 | Br 86% | 0.47 | 0.64 | 0.75 | 0.62 |
| 109 | 3.75 | Br 85% | 0.48 | 0.89 | 1.21 | 0.86 |
| 110 | 3.80 | Br 93% | 0.48 | 0.88 | 0.99 | 0.79 |
| 111 | 3.81 | Br 93% | 0.59 | 1.58 | 0.91 | 1.02 |
| 112 | 3.83 | Br 97% | 0.65 | 0.97 | 0.68 | 0.76 |
| 113 | 3.86 | Br 85% | 0.62 | 0.98 | 1.05 | 0.88 |
| 114 | 3.86 | Br 86% | 0.62 | 0.98 | 1.05 | 0.88 |
| 115 | 3.89 | Br 85% | 0.40 | 0.82 | 1.19 | 0.80 |
| 116 | 3.91 | Br 98% | 0.53 | 1.99 | 0.71 | 1.08 |
| 117 | 3.92 | Br 82% | 0.54 | 1.08 | 1.06 | 0.89 |
| 118 | 3.94 | Br 96% | 0.61 | 1.42 | 0.58 | 0.87 |
| 119 | 3.97 | Br 89% | 0.47 | 0.85 | 0.84 | 0.72 |
| 120 | 4.02 | Br 91% | 0.53 | 1.00 | 1.07 | 0.87 |
| 121 | 4.02 | Br 92% | 0.58 | 1.20 | 1.16 | 0.98 |
| 122 | 4.07 | Br 90% | 0.68 | 0.96 | 0.84 | 0.83 |
| 123 | 4.09 | Br 93% | 0.56 | 1.62 | 0.69 | 0.96 |
| 124 | 4.11 | Br 98% | 0.61 | 1.66 | 0.70 | 0.99 |
| 125 | 4.11 | Br 89% | 0.53 | 1.01 | 1.17 | 0.90 |
| 126 | 4.14 | Br 89% | 0.52 | 0.97 | 1.12 | 0.87 |
| 127 | 4.19 | Br 88% | 0.36 | 0.55 | 1.32 | 0.75 |
| 128 | 4.24 | Br 97% | 0.61 | 1.73 | 0.49 | 0.94 |
| 129 | 4.33 | Br 87% | 0.39 | 0.78 | 1.34 | 0.83 |
| 130 | 4.37 | Br 74% | 0.43 | 0.64 | 0.87 | 0.64 |
| 131 | 4.38 | Br 79% | 0.49 | 0.85 | 0.74 | 0.69 |
| 132 | 4.41 | Br 76% | 0.44 | 0.86 | 0.98 | 0.76 |
| 133 | 4.43 | Br 77% | 0.41 | 0.92 | 1.07 | 0.80 |
| 134 | 4.46 | Br 70% | 0.57 | 2.14 | 0.74 | 1.15 |
| 135 | 4.47 | Br 73% | 0.38 | 0.89 | 1.07 | 0.78 |
| 136 | 4.51 | Br 75% | 0.41 | 0.80 | 1.32 | 0.84 |
| 137 | 4.54 | Br 84% | 0.49 | 0.94 | 0.86 | 0.76 |
| 138 | 4.56 | Br 74% | 0.66 | 1.95 | 0.56 | 1.06 |
| 139 | 4.58 | Br 82% | 0.26 | 0.39 | 1.13 | 0.59 |
| 140 | 4.60 | Br 85% | 0.35 | 0.69 | 0.92 | 0.65 |
| 141 | 4.62 | Br 81% | 0.38 | 0.86 | 0.63 | 0.62 |
| 142 | 4.65 | Br 65% | 0.56 | 1.72 | 0.58 | 0.95 |
| 143 | 4.68 | Br 89% | 0.47 | 0.66 | 0.74 | 0.62 |
| 144 | 4.72 | Br 77% | 0.50 | 0.69 | 0.89 | 0.69 |
| 145 | 4.76 | Br 93% | 0.65 | 0.78 | 0.46 | 0.63 |
| 146 | 4.77 | Br 82% | 0.55 | 0.68 | 0.73 | 0.65 |
| 147 | 4.78 | Br 83% | 0.45 | 0.70 | 0.69 | 0.61 |
| 148 | 4.89 | Br 92% | 0.55 | 0.90 | 0.40 | 0.61 |
| 149 | 4.93 | Br 64% | 0.44 | 0.82 | 0.35 | 0.53 |
| 150 | 4.97 | Br 63% | 0.42 | 0.89 | 0.33 | 0.55 |
| 151 | 5.02 | Br 63% | 0.42 | 1.63 | 0.51 | 0.85 |
| 152 | 5.07 | Br 73% | 0.38 | 0.63 | 1.63 | 0.88 |
| 153 | 5.14 | Br 63% | 0.41 | 0.70 | 0.59 | 0.57 |
| 154 | 5.16 | Br 64% | 0.34 | 1.16 | 0.38 | 0.63 |
| 155 | 5.19 | Br 53% | 0.44 | 0.78 | 0.39 | 0.54 |
| 156 | 5.22 | Br 54% | 0.36 | 0.75 | 0.55 | 0.55 |
| 157 | 5.24 | Br 58% | 0.31 | 1.23 | 0.33 | 0.62 |
| 158 | 5.28 | Br 59% | 0.41 | 0.52 | 0.93 | 0.62 |
| 159 | 5.34 | Br 58% | 0.13 | 1.10 | 0.53 | 0.59 |
| 160 | 5.41 | Br 82% | 0.37 | 0.25 | 1.58 | 0.73 |
| 161 | 5.42 | Br 74% | 0.37 | 0.51 | 1.20 | 0.69 |
| 162 | 5.47 | Br 84% | 0.28 | 0.38 | 1.53 | 0.73 |
| 163 | 5.50 | Br 73% | 0.39 | 0.67 | 1.09 | 0.72 |
| 164 | 5.52 | Br 70% | 0.42 | 0.73 | 1.21 | 0.79 |
| 165 | 5.63 | Br 82% | 0.38 | 0.49 | 1.41 | 0.76 |
| 166 | 5.77 | Br 59% | 0.41 | 0.61 | 0.72 | 0.58 |
| 167 | 5.91 | Br 69% | 0.38 | 0.49 | 1.12 | 0.66 |
| 168 | 5.95 | Br 63% | 0.35 | 0.75 | 1.11 | 0.74 |
| 169 | 6.12 | Sc 50% | 0.43 | 1.91 | 0.35 | 0.90 |
| 170 | 6.82 | Sc 56% | 0.45 | 1.44 | 0.02 | 0.64 |
| 171 | 7.11 | Sc 76% | 0.32 | 1.74 | 0.23 | 0.76 |
| 172 | 7.37 | Sc 75% | 0.23 | −0.03 | 2.51 | 0.90 |
| 173 | 7.43 | Sc 76% | 0.31 | 0.06 | 2.30 | 0.89 |
| 174 | 7.49 | Sc 75% | 0.21 | 0.49 | 1.74 | 0.81 |
| 175 | 7.68 | Sc 72% | 0.44 | 0.87 | 0.62 | 0.64 |
| 176 | 7.88 | Sc 77% | 0.14 | 0.64 | 1.52 | 0.76 |
| 177 | 8.11 | Sc 79% | 0.31 | 1.08 | −0.03 | 0.46 |
| 178 | 8.29 | Sc 78% | 0.27 | 1.04 | 0.56 | 0.63 |
| 179 | 8.33 | Sc 79% | 0.39 | 0.76 | 0.48 | 0.54 |
| 180 | 8.55 | Sc 85% | 0.36 | 1.27 | −0.21 | 0.47 |

Over the whole mesh, with the branches numbered by frequency at each wave vector:

| Branch | Range (THz) | Mean γ | Its standard deviation | Heat capacity at 300 K (k) | Mostly |
| --- | --- | --- | --- | --- | --- |
| 1 | 0.13 to 0.80 | 2.96 | 0.68 | 0.999 | Br 62% |
| 2 | 0.15 to 0.82 | 2.73 | 0.85 | 0.999 | Br 64% |
| 3 | 0.25 to 0.87 | 3.15 | 1.09 | 0.999 | Br 68% |
| 4 | 0.58 to 0.93 | 2.73 | 0.82 | 0.999 | Br 66% |
| 5 | 0.63 to 0.95 | 2.59 | 0.76 | 0.999 | Br 65% |
| 6 | 0.71 to 0.97 | 2.25 | 0.69 | 0.998 | Br 62% |
| 7 | 0.74 to 1.00 | 2.29 | 0.77 | 0.998 | Br 63% |
| 8 | 0.84 to 1.02 | 2.15 | 0.61 | 0.998 | Br 62% |
| 9 | 0.88 to 1.04 | 2.06 | 0.65 | 0.998 | Br 62% |
| 10 | 0.91 to 1.05 | 1.76 | 0.62 | 0.998 | Br 60% |
| 11 | 0.95 to 1.09 | 1.72 | 0.68 | 0.998 | Br 59% |
| 12 | 0.98 to 1.12 | 1.45 | 0.45 | 0.998 | Br 61% |
| 13 | 1.02 to 1.13 | 1.33 | 0.49 | 0.998 | Br 62% |
| 14 | 1.07 to 1.15 | 1.24 | 0.40 | 0.997 | Br 63% |
| 15 | 1.08 to 1.17 | 1.24 | 0.37 | 0.997 | Br 64% |
| 16 | 1.11 to 1.21 | 1.22 | 0.41 | 0.997 | Br 67% |
| 17 | 1.15 to 1.23 | 1.29 | 0.46 | 0.997 | Br 70% |
| 18 | 1.20 to 1.25 | 1.08 | 0.28 | 0.997 | Br 72% |
| 19 | 1.21 to 1.27 | 1.10 | 0.24 | 0.997 | Br 73% |
| 20 | 1.23 to 1.29 | 1.09 | 0.24 | 0.997 | Br 72% |
| 21 | 1.25 to 1.31 | 1.10 | 0.19 | 0.997 | Br 70% |
| 22 | 1.27 to 1.33 | 1.14 | 0.18 | 0.996 | Br 67% |
| 23 | 1.29 to 1.36 | 1.20 | 0.18 | 0.996 | Br 65% |
| 24 | 1.31 to 1.39 | 1.17 | 0.22 | 0.996 | Br 62% |
| 25 | 1.33 to 1.40 | 1.10 | 0.23 | 0.996 | Br 63% |
| 26 | 1.36 to 1.43 | 1.08 | 0.18 | 0.996 | Br 60% |
| 27 | 1.39 to 1.45 | 1.07 | 0.21 | 0.996 | Br 59% |
| 28 | 1.42 to 1.47 | 1.18 | 0.20 | 0.996 | Br 64% |
| 29 | 1.45 to 1.50 | 0.96 | 0.15 | 0.995 | Br 57% |
| 30 | 1.48 to 1.56 | 0.99 | 0.18 | 0.995 | Br 64% |
| 31 | 1.51 to 1.58 | 0.92 | 0.19 | 0.995 | Br 64% |
| 32 | 1.54 to 1.62 | 0.90 | 0.16 | 0.995 | Br 63% |
| 33 | 1.57 to 1.65 | 1.02 | 0.17 | 0.994 | Br 64% |
| 34 | 1.61 to 1.67 | 1.06 | 0.13 | 0.994 | Br 67% |
| 35 | 1.63 to 1.72 | 1.08 | 0.14 | 0.994 | Br 68% |
| 36 | 1.66 to 1.73 | 1.02 | 0.15 | 0.994 | Br 70% |
| 37 | 1.70 to 1.75 | 1.02 | 0.14 | 0.994 | Br 70% |
| 38 | 1.72 to 1.79 | 1.06 | 0.12 | 0.993 | Br 69% |
| 39 | 1.75 to 1.82 | 1.13 | 0.11 | 0.993 | Br 74% |
| 40 | 1.77 to 1.83 | 1.15 | 0.14 | 0.993 | Br 77% |
| 41 | 1.80 to 1.86 | 1.07 | 0.17 | 0.993 | Br 77% |
| 42 | 1.82 to 1.88 | 1.02 | 0.11 | 0.993 | Br 75% |
| 43 | 1.87 to 1.90 | 1.11 | 0.11 | 0.992 | Br 86% |
| 44 | 1.89 to 1.92 | 1.07 | 0.10 | 0.992 | Br 85% |
| 45 | 1.91 to 1.94 | 1.09 | 0.10 | 0.992 | Br 87% |
| 46 | 1.91 to 1.97 | 1.10 | 0.08 | 0.992 | Br 84% |
| 47 | 1.93 to 1.98 | 1.08 | 0.11 | 0.992 | Br 82% |
| 48 | 1.95 to 2.01 | 1.04 | 0.09 | 0.992 | Br 80% |
| 49 | 1.97 to 2.04 | 1.12 | 0.12 | 0.991 | Br 83% |
| 50 | 1.98 to 2.07 | 1.09 | 0.11 | 0.991 | Br 82% |
| 51 | 2.01 to 2.09 | 1.11 | 0.14 | 0.991 | Br 81% |
| 52 | 2.04 to 2.10 | 1.09 | 0.16 | 0.991 | Br 81% |
| 53 | 2.06 to 2.13 | 1.02 | 0.11 | 0.991 | Br 81% |
| 54 | 2.08 to 2.16 | 1.03 | 0.09 | 0.990 | Br 78% |
| 55 | 2.11 to 2.17 | 1.01 | 0.10 | 0.990 | Br 79% |
| 56 | 2.13 to 2.21 | 0.94 | 0.11 | 0.990 | Br 80% |
| 57 | 2.15 to 2.23 | 1.01 | 0.11 | 0.990 | Br 78% |
| 58 | 2.16 to 2.25 | 0.97 | 0.13 | 0.990 | Br 79% |
| 59 | 2.19 to 2.27 | 0.94 | 0.10 | 0.990 | Br 78% |
| 60 | 2.21 to 2.28 | 0.93 | 0.11 | 0.989 | Br 79% |
| 61 | 2.22 to 2.31 | 0.97 | 0.10 | 0.989 | Br 78% |
| 62 | 2.24 to 2.33 | 1.01 | 0.11 | 0.989 | Br 80% |
| 63 | 2.27 to 2.36 | 0.97 | 0.11 | 0.989 | Br 78% |
| 64 | 2.28 to 2.37 | 0.97 | 0.08 | 0.989 | Br 81% |
| 65 | 2.31 to 2.42 | 0.95 | 0.11 | 0.988 | Br 77% |
| 66 | 2.35 to 2.42 | 0.98 | 0.11 | 0.988 | Br 78% |
| 67 | 2.38 to 2.46 | 0.95 | 0.09 | 0.988 | Br 77% |
| 68 | 2.40 to 2.50 | 0.98 | 0.10 | 0.987 | Br 76% |
| 69 | 2.43 to 2.51 | 0.95 | 0.09 | 0.987 | Br 76% |
| 70 | 2.45 to 2.54 | 0.86 | 0.09 | 0.987 | Br 73% |
| 71 | 2.49 to 2.56 | 0.78 | 0.08 | 0.986 | Br 73% |
| 72 | 2.53 to 2.58 | 0.71 | 0.07 | 0.986 | Br 73% |
| 73 | 2.55 to 2.61 | 0.81 | 0.06 | 0.986 | Br 73% |
| 74 | 2.59 to 2.64 | 0.74 | 0.08 | 0.986 | Br 76% |
| 75 | 2.61 to 2.67 | 0.71 | 0.09 | 0.985 | Br 76% |
| 76 | 2.64 to 2.72 | 0.76 | 0.10 | 0.985 | Br 75% |
| 77 | 2.66 to 2.79 | 0.78 | 0.15 | 0.984 | Br 71% |
| 78 | 2.69 to 2.82 | 0.86 | 0.08 | 0.984 | Br 70% |
| 79 | 2.72 to 2.85 | 1.00 | 0.17 | 0.984 | Br 76% |
| 80 | 2.74 to 2.88 | 1.08 | 0.10 | 0.983 | Br 79% |
| 81 | 2.85 to 2.91 | 0.94 | 0.09 | 0.983 | Br 85% |
| 82 | 2.87 to 2.92 | 0.95 | 0.07 | 0.982 | Br 85% |
| 83 | 2.92 to 2.95 | 0.86 | 0.05 | 0.982 | Br 90% |
| 84 | 2.94 to 2.99 | 0.86 | 0.06 | 0.981 | Br 90% |
| 85 | 2.98 to 3.02 | 0.85 | 0.06 | 0.981 | Br 89% |
| 86 | 3.01 to 3.06 | 0.83 | 0.06 | 0.981 | Br 90% |
| 87 | 3.04 to 3.08 | 0.86 | 0.07 | 0.980 | Br 89% |
| 88 | 3.08 to 3.11 | 0.84 | 0.08 | 0.980 | Br 90% |
| 89 | 3.10 to 3.13 | 0.91 | 0.05 | 0.980 | Br 90% |
| 90 | 3.12 to 3.16 | 0.87 | 0.04 | 0.979 | Br 89% |
| 91 | 3.14 to 3.19 | 0.87 | 0.04 | 0.979 | Br 90% |
| 92 | 3.17 to 3.22 | 0.86 | 0.06 | 0.978 | Br 88% |
| 93 | 3.20 to 3.26 | 0.87 | 0.03 | 0.978 | Br 88% |
| 94 | 3.24 to 3.27 | 0.87 | 0.07 | 0.978 | Br 87% |
| 95 | 3.26 to 3.31 | 0.88 | 0.07 | 0.977 | Br 85% |
| 96 | 3.30 to 3.35 | 0.90 | 0.07 | 0.977 | Br 84% |
| 97 | 3.36 to 3.39 | 0.82 | 0.08 | 0.976 | Br 86% |
| 98 | 3.37 to 3.42 | 0.87 | 0.04 | 0.976 | Br 85% |
| 99 | 3.39 to 3.48 | 0.85 | 0.07 | 0.975 | Br 86% |
| 100 | 3.43 to 3.51 | 0.82 | 0.10 | 0.975 | Br 87% |
| 101 | 3.47 to 3.54 | 0.86 | 0.04 | 0.974 | Br 87% |
| 102 | 3.50 to 3.56 | 0.81 | 0.05 | 0.974 | Br 88% |
| 103 | 3.53 to 3.58 | 0.83 | 0.05 | 0.974 | Br 88% |
| 104 | 3.55 to 3.64 | 0.87 | 0.04 | 0.973 | Br 88% |
| 105 | 3.59 to 3.66 | 0.89 | 0.06 | 0.972 | Br 91% |
| 106 | 3.61 to 3.68 | 0.91 | 0.06 | 0.972 | Br 92% |
| 107 | 3.64 to 3.70 | 0.82 | 0.05 | 0.972 | Br 86% |
| 108 | 3.67 to 3.73 | 0.80 | 0.06 | 0.971 | Br 85% |
| 109 | 3.70 to 3.77 | 0.84 | 0.07 | 0.971 | Br 88% |
| 110 | 3.73 to 3.80 | 0.87 | 0.08 | 0.970 | Br 90% |
| 111 | 3.75 to 3.81 | 0.87 | 0.09 | 0.970 | Br 92% |
| 112 | 3.76 to 3.83 | 0.84 | 0.07 | 0.970 | Br 91% |
| 113 | 3.79 to 3.85 | 0.84 | 0.08 | 0.969 | Br 92% |
| 114 | 3.81 to 3.88 | 0.83 | 0.05 | 0.969 | Br 86% |
| 115 | 3.86 to 3.92 | 0.85 | 0.04 | 0.968 | Br 85% |
| 116 | 3.88 to 3.94 | 0.88 | 0.06 | 0.968 | Br 89% |
| 117 | 3.90 to 3.97 | 0.90 | 0.05 | 0.968 | Br 88% |
| 118 | 3.93 to 3.99 | 0.95 | 0.09 | 0.967 | Br 92% |
| 119 | 3.95 to 4.02 | 0.90 | 0.12 | 0.967 | Br 90% |
| 120 | 3.98 to 4.05 | 0.92 | 0.06 | 0.966 | Br 90% |
| 121 | 4.01 to 4.07 | 0.90 | 0.04 | 0.966 | Br 89% |
| 122 | 4.05 to 4.10 | 0.92 | 0.06 | 0.965 | Br 89% |
| 123 | 4.07 to 4.11 | 0.91 | 0.06 | 0.965 | Br 90% |
| 124 | 4.09 to 4.13 | 0.93 | 0.05 | 0.965 | Br 91% |
| 125 | 4.11 to 4.16 | 0.94 | 0.06 | 0.964 | Br 91% |
| 126 | 4.13 to 4.18 | 0.86 | 0.06 | 0.964 | Br 86% |
| 127 | 4.17 to 4.21 | 0.79 | 0.05 | 0.963 | Br 86% |
| 128 | 4.21 to 4.28 | 0.83 | 0.11 | 0.962 | Br 89% |
| 129 | 4.24 to 4.32 | 0.83 | 0.11 | 0.962 | Br 87% |
| 130 | 4.26 to 4.36 | 0.78 | 0.11 | 0.961 | Br 84% |
| 131 | 4.30 to 4.41 | 0.73 | 0.09 | 0.960 | Br 80% |
| 132 | 4.35 to 4.43 | 0.74 | 0.05 | 0.960 | Br 81% |
| 133 | 4.40 to 4.45 | 0.73 | 0.05 | 0.959 | Br 79% |
| 134 | 4.42 to 4.48 | 0.77 | 0.09 | 0.959 | Br 78% |
| 135 | 4.46 to 4.52 | 0.87 | 0.17 | 0.958 | Br 77% |
| 136 | 4.49 to 4.55 | 0.79 | 0.09 | 0.958 | Br 78% |
| 137 | 4.51 to 4.56 | 0.79 | 0.08 | 0.957 | Br 80% |
| 138 | 4.53 to 4.59 | 0.76 | 0.09 | 0.957 | Br 80% |
| 139 | 4.56 to 4.61 | 0.75 | 0.09 | 0.956 | Br 80% |
| 140 | 4.56 to 4.64 | 0.74 | 0.10 | 0.956 | Br 80% |
| 141 | 4.58 to 4.67 | 0.71 | 0.06 | 0.956 | Br 80% |
| 142 | 4.62 to 4.70 | 0.73 | 0.07 | 0.955 | Br 79% |
| 143 | 4.64 to 4.74 | 0.69 | 0.05 | 0.955 | Br 80% |
| 144 | 4.67 to 4.77 | 0.66 | 0.04 | 0.954 | Br 83% |
| 145 | 4.70 to 4.88 | 0.65 | 0.05 | 0.953 | Br 83% |
| 146 | 4.73 to 4.91 | 0.64 | 0.06 | 0.952 | Br 83% |
| 147 | 4.76 to 4.93 | 0.71 | 0.13 | 0.951 | Br 80% |
| 148 | 4.82 to 5.01 | 0.68 | 0.09 | 0.950 | Br 78% |
| 149 | 4.93 to 5.03 | 0.64 | 0.10 | 0.949 | Br 66% |
| 150 | 4.98 to 5.05 | 0.64 | 0.08 | 0.948 | Br 65% |
| 151 | 5.00 to 5.07 | 0.69 | 0.08 | 0.948 | Br 66% |
| 152 | 5.03 to 5.11 | 0.72 | 0.11 | 0.947 | Br 68% |
| 153 | 5.07 to 5.14 | 0.65 | 0.07 | 0.946 | Br 64% |
| 154 | 5.12 to 5.18 | 0.64 | 0.05 | 0.945 | Br 64% |
| 155 | 5.13 to 5.20 | 0.59 | 0.05 | 0.945 | Br 60% |
| 156 | 5.16 to 5.25 | 0.60 | 0.04 | 0.944 | Br 60% |
| 157 | 5.20 to 5.31 | 0.62 | 0.05 | 0.943 | Br 61% |
| 158 | 5.24 to 5.34 | 0.63 | 0.05 | 0.942 | Br 63% |
| 159 | 5.30 to 5.39 | 0.65 | 0.04 | 0.941 | Br 66% |
| 160 | 5.36 to 5.45 | 0.69 | 0.03 | 0.940 | Br 71% |
| 161 | 5.41 to 5.53 | 0.70 | 0.03 | 0.939 | Br 73% |
| 162 | 5.46 to 5.55 | 0.72 | 0.03 | 0.938 | Br 71% |
| 163 | 5.47 to 5.60 | 0.72 | 0.03 | 0.937 | Br 70% |
| 164 | 5.52 to 5.61 | 0.73 | 0.03 | 0.936 | Br 76% |
| 165 | 5.61 to 5.68 | 0.71 | 0.03 | 0.935 | Br 73% |
| 166 | 5.68 to 5.78 | 0.66 | 0.05 | 0.933 | Br 69% |
| 167 | 5.77 to 5.94 | 0.70 | 0.02 | 0.930 | Br 67% |
| 168 | 5.82 to 6.01 | 0.72 | 0.06 | 0.929 | Br 66% |
| 169 | 5.99 to 6.20 | 0.96 | 0.06 | 0.925 | Sc 58% |
| 170 | 6.41 to 6.96 | 0.70 | 0.03 | 0.911 | Sc 64% |
| 171 | 7.12 to 7.33 | 0.80 | 0.09 | 0.895 | Sc 75% |
| 172 | 7.31 to 7.39 | 0.90 | 0.05 | 0.892 | Sc 76% |
| 173 | 7.37 to 7.54 | 0.86 | 0.07 | 0.890 | Sc 75% |
| 174 | 7.45 to 7.72 | 0.84 | 0.06 | 0.887 | Sc 75% |
| 175 | 7.68 to 7.86 | 0.68 | 0.07 | 0.882 | Sc 75% |
| 176 | 7.77 to 8.07 | 0.63 | 0.07 | 0.878 | Sc 76% |
| 177 | 7.90 to 8.16 | 0.57 | 0.05 | 0.874 | Sc 76% |
| 178 | 8.01 to 8.31 | 0.54 | 0.03 | 0.870 | Sc 78% |
| 179 | 8.30 to 8.48 | 0.56 | 0.04 | 0.862 | Sc 81% |
| 180 | 8.50 to 8.59 | 0.51 | 0.04 | 0.858 | Sc 83% |

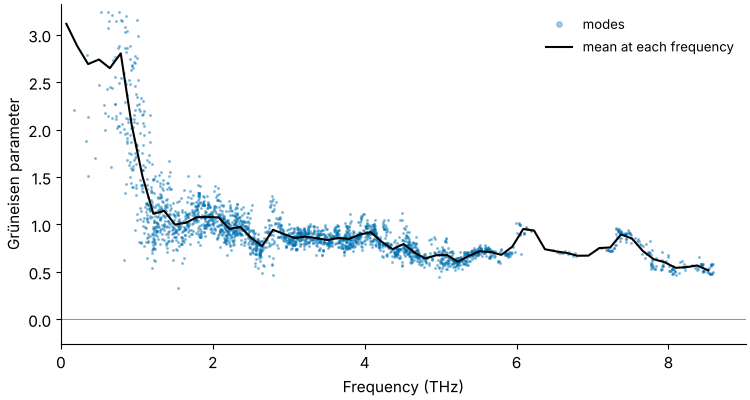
The volume Grüneisen parameters of 2,500 modes of ordering F1-156 picked at random from the mesh, of which 14 lie outside the plot. A positive one softens as the crystal swells. Modes with a negative one hold 0.0% of the heat capacity at 300 K.

#### Expansion to first order

Warming at a fixed cell builds up a thermal pressure, positive in compression, whose slope with temperature is Σ c·γᵢ/V over the modes, where c is a mode's heat capacity. Letting the cell yield turns that into α = S·Σ c·γ/V. At 300 K, Cv = 2.9112 k per atom and V = 30.391 Å³ per atom, so Cv/V = 1.3225 MPa/K.

| Direction | γ, weighted by heat capacity | Thermal pressure's slope (MPa/K) | α (10⁻⁶/K) |
| --- | --- | --- | --- |
| xx | 0.869 | 1.149 | 36.15 |
| yy | 1.112 | 1.470 | 18.21 |
| zz | 0.969 | 1.281 | 16.09 |
| yz | −0.020 | −0.027 | −5.63 |
| xz | 0.029 | 0.038 | 16.56 |
| xy | 0.093 | 0.124 | −12.47 |

The first three add up to a volume coefficient of 70.5×10⁻⁶/K, and the shears are engineering strains. The tensor's principal values are 13.0, 16.3, 41.2×10⁻⁶/K. Zero-point motion alone swells the static cell by 0.44% in volume. The heat capacity at constant pressure adds T·V·α·C·α, which is 0.0582 k per atom at 300 K.

| T (K) | γ = αBV/Cv | α along a (10⁻⁶/K) | along b | along c | α volume | Volume over the static one (%) | Cp (J/(K mol of atoms)) |
| --- | --- | --- | --- | --- | --- | --- | --- |
| 30 | 1.401 | 21.44 | 8.20 | 1.66 | 31.00 | 0.483 | 6.963 |
| 40 | 1.239 | 25.41 | 10.50 | 3.73 | 39.38 | 0.518 | 10.005 |
| 50 | 1.145 | 28.11 | 12.34 | 5.61 | 45.83 | 0.561 | 12.612 |
| 75 | 1.030 | 31.88 | 15.43 | 9.02 | 56.14 | 0.690 | 17.207 |
| 100 | 0.981 | 33.65 | 17.14 | 11.03 | 61.65 | 0.838 | 19.873 |
| 125 | 0.956 | 34.59 | 18.14 | 12.22 | 64.80 | 0.996 | 21.474 |
| 150 | 0.941 | 35.14 | 18.77 | 12.97 | 66.72 | 1.161 | 22.493 |
| 200 | 0.926 | 35.71 | 19.45 | 13.81 | 68.82 | 1.501 | 23.662 |
| 250 | 0.919 | 35.99 | 19.80 | 14.22 | 69.87 | 1.848 | 24.294 |
| 300 | 0.915 | 36.15 | 20.00 | 14.46 | 70.46 | 2.198 | 24.689 |
| 350 | 0.912 | 36.24 | 20.12 | 14.61 | 70.82 | 2.552 | 24.967 |
| 400 | 0.911 | 36.30 | 20.20 | 14.71 | 71.06 | 2.906 | 25.179 |
| 450 | 0.910 | 36.35 | 20.25 | 14.77 | 71.22 | 3.262 | 25.351 |
| 500 | 0.909 | 36.38 | 20.29 | 14.82 | 71.34 | 3.619 | 25.500 |
| 600 | 0.908 | 36.42 | 20.34 | 14.88 | 71.50 | 4.333 | 25.752 |
| 700 | 0.907 | 36.44 | 20.37 | 14.92 | 71.59 | 5.048 | 25.972 |

Under 30 K the mesh is too coarse for the few modes that count. By 800 K the strain from warming has passed 1.7% in the mean or 3% in one direction, and a theory of first order gives no value.

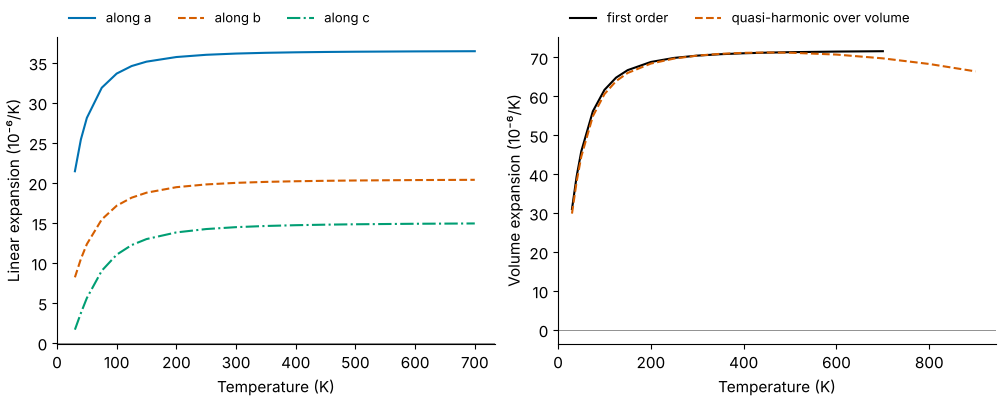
The coefficients of thermal expansion of ordering F1-156, along the conventional cell's axes to first order (left) and of its volume (right). The first-order curves end before the strain from warming passes 1.7% in the mean or 3% in one direction. The quasi-harmonic curve ends where its least free energy leaves the volumes in the fit, or at 1,000 K.

#### The quasi-harmonic approximation over volume

At each of these volumes the cell's shape and the atoms were relaxed in the static potential, and the phonons were calculated again. Energies are in meV per atom, the static one being measured from the static minimum.

| Change (%) | Volume (Å³/atom) | Static energy | Static pressure (GPa) | Lowest mode (THz) | Mean (THz) | Phonons' free energy at 0 K | 300 K | 600 K | 900 K | In the fit |
| --- | --- | --- | --- | --- | --- | --- | --- | --- | --- | --- |
| −3.5 | 29.328 | 2.30 | 0.741 | 0.15 | 3.443 | 21.36 | −56.81 | −222.99 | −429.34 | yes |
| −2.0 | 29.784 | 0.71 | 0.388 | 0.15 | 3.401 | 21.10 | −57.95 | −225.23 | −432.70 | yes |
| −1.0 | 30.088 | 0.17 | 0.182 | 0.14 | 3.374 | 20.93 | −58.72 | −226.76 | −434.98 | yes |
| 0.0 | 30.391 | 0.00 | 0.000 | 0.13 | 3.348 | 20.77 | −59.56 | −228.42 | −437.46 | yes |
| 1.0 | 30.695 | 0.16 | −0.161 | 0.13 | 3.328 | 20.65 | −60.11 | −229.48 | −439.05 | yes |
| 2.0 | 30.999 | 0.60 | −0.303 | 0.12 | 3.310 | 20.53 | −60.68 | −230.61 | −440.73 | yes |
| 3.5 | 31.455 | 1.72 | −0.482 | 0.11 | 3.282 | 20.36 | −61.67 | −232.56 | −443.66 | yes |
| 5.0 | 31.911 | 3.30 | −0.621 | 0.10 | 3.258 | 20.21 | −62.56 | −234.32 | −446.29 | yes |
| 7.0 | 32.519 | 5.93 | −0.756 | 0.07 | 3.235 | 20.07 | −63.46 | −236.10 | −448.94 | yes |
| 9.5 | 33.279 | 9.78 | −0.855 | 0.05i | 3.213 | 19.93 | −64.49 | −238.13 | −451.96 | no |

Modes that are imaginary or under 0.1 THz are left out of the sums, and take their entropy with them. So the fit uses the longest run of volumes round the static one in which a real lowest mode keeps a third of its frequency, the share that is left out changes by under 0.05%, the cell relaxed, and the results lie on smooth curves.

The static energy is fitted by a third-order Birch–Murnaghan curve, which gives the calculated pressures within 0.01 GPa, and the phonons' free energy by a parabola, which misses it at 300 K by at most 0.118 meV per atom. Their sum F is least at the equilibrium volume. There B = V·∂²F/∂V², α = (∂s/∂V)/B with s the entropy, and Cp = Cv + T·V·B·α².

| T (K) | Volume (Å³/atom) | B (GPa) | α volume (10⁻⁶/K) | The same to first order | Cp (J/(K mol of atoms)) |
| --- | --- | --- | --- | --- | --- |
| 0 | 30.5228 | 16.9 | 0.0 | 0.0 | 0.000 |
| 50 | 30.5579 | 16.7 | 44.5 | 45.8 | 12.646 |
| 75 | 30.5962 | 16.5 | 54.9 | 56.1 | 17.240 |
| 100 | 30.6409 | 16.3 | 60.6 | 61.7 | 19.898 |
| 125 | 30.6887 | 16.1 | 63.9 | 64.8 | 21.490 |
| 150 | 30.7382 | 16.0 | 66.0 | 66.7 | 22.499 |
| 200 | 30.8419 | 15.6 | 68.4 | 68.8 | 23.649 |
| 250 | 30.9488 | 15.2 | 69.7 | 69.9 | 24.262 |
| 300 | 31.0573 | 14.9 | 70.5 | 70.5 | 24.637 |
| 350 | 31.1674 | 14.6 | 70.9 | 70.8 | 24.892 |
| 400 | 31.2783 | 14.3 | 71.2 | 71.1 | 25.079 |
| 450 | 31.3900 | 14.0 | 71.3 | 71.2 | 25.223 |
| 500 | 31.5017 | 13.7 | 71.2 | 71.3 | 25.340 |
| 600 | 31.7266 | 13.2 | 70.7 | 71.5 | 25.518 |
| 700 | 31.9500 | 12.8 | 69.8 | 71.6 | 25.647 |
| 800 | 32.1718 | 12.4 | 68.3 | none | 25.739 |
| 900 | 32.3896 | 12.2 | 66.4 | none | 25.801 |

By 1000 K the least free energy has left the volumes in the fit, and no value is given.

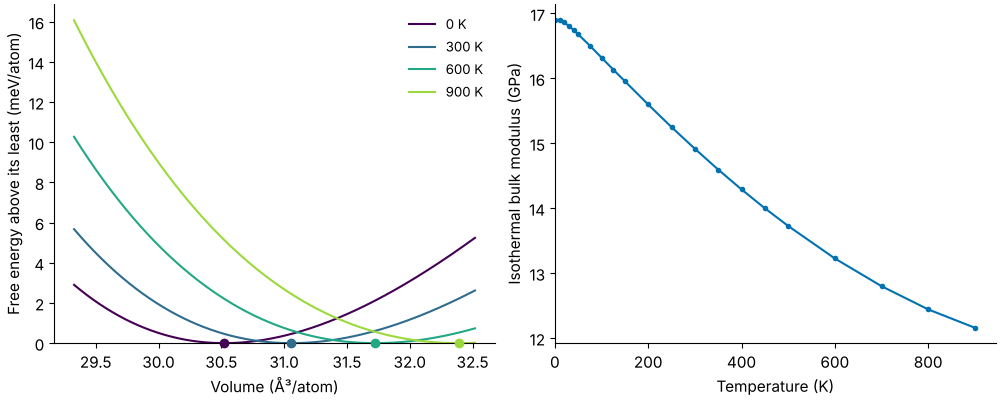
The fitted quasi-harmonic free energy of ordering F1-156 against volume, each curve measured from its own lowest value, with a dot on each minimum that lies inside the range (left). The bulk modulus is the curvature at the minimum (right).

#### Error bars

The first-order calculation was repeated with a supercell of 600 atoms, a mesh of 8×4×4 and strains of ±1.0%. Its lowest mode is 0.13 THz. At 300 K the two runs give the following.

| Run | α along a (10⁻⁶/K) | along b | along c | α volume | γ = αBV/Cv | Static B (GPa) | Cp (J/(K mol of atoms)) | Entropy (J/(K mol of atoms)) |
| --- | --- | --- | --- | --- | --- | --- | --- | --- |
| Main | 36.15 | 20.00 | 14.46 | 70.46 | 0.91 | 17.17 | 24.69 | 44.86 |
| Repeated | 35.72 | 18.34 | 14.46 | 69.83 | 0.91 | 17.19 | 24.69 | 44.86 |

The fit over volume was repeated without an outer volume.

| Fit | B (GPa) | α volume (10⁻⁶/K) |
| --- | --- | --- |
| All volumes | 14.92 | 70.46 |
| Without the smallest | 14.96 | 70.34 |
| Without the largest | 14.77 | 71.92 |

The potential was tested against r²SCAN+rVV10 (with parallel spins, and U = 5.20 eV on Gd, from the calculation of U) in a cell of 60 atoms of ordering F1-156, at rest and with every atom moved at random by about 0.06 Å along each axis, one way and then the opposite way. The part of the forces that changes sign is harmonic, and the part that keeps its sign is anharmonic.

| Part | DFT's rms force (eV/Å) | The potential's over DFT's, by least squares | Rms miss |
| --- | --- | --- | --- |
| Harmonic | 0.3724 | 1.01 | 5% |
| Anharmonic | 0.0823 | 1.01 | 5% |

Scaling each set of constants to match DFT gives a further row. The expansion goes as the cubic constants over the square of the harmonic ones, γ as their plain ratio, B as the harmonic ones, and the entropy as −1.5R times their logarithm.

| Value | Source | Arithmetic | Change |
| --- | --- | --- | --- |
| Volume expansion, first order (10⁻⁶/K) | supercell, mesh and strain | 69.83 − 70.46 | −0.63 |
| Volume expansion, first order (10⁻⁶/K) | the two theories | 70.46 − 70.46 | 0.00 |
| Volume expansion, first order (10⁻⁶/K) | the overall force ratio to DFT | 70.46 × (1.01²/1.01 − 1) | 0.70 |
| Volume expansion, quasi-harmonic over volume (10⁻⁶/K) | the two theories | 70.46 − 70.46 | 0.00 |
| Volume expansion, quasi-harmonic over volume (10⁻⁶/K) | the fit's range | 71.92 − 70.46 | 1.46 |
| Volume expansion, quasi-harmonic over volume (10⁻⁶/K) | the overall force ratio to DFT | 70.46 × (1.01²/1.01 − 1) | 0.70 |
| Grüneisen parameter, αBV/Cv | supercell, mesh and strain | 0.91 − 0.91 | 0.00 |
| Grüneisen parameter, αBV/Cv | the two theories | 0.00 × 0.0130, which is BV/Cv in 10⁶ K | 0.00 |
| Grüneisen parameter, αBV/Cv | the overall force ratio to DFT | 0.91 × (1.01/1.01 − 1) | 0.00 |
| Cp (J/(K mol of atoms)) | supercell, mesh and strain | 24.69 − 24.69 | 0.00 |
| Cp (J/(K mol of atoms)) | the expansion's bar | 2 × 0.94/70.46 × 0.48, which is Cp − Cv | 0.01 |
| Vibrational entropy (J/(K mol of atoms)) | supercell, mesh and strain | 44.86 − 44.86 | 0.00 |
| Vibrational entropy (J/(K mol of atoms)) | the overall force ratio to DFT | 1.5R × ln 1.01 | 0.12 |
| Static bulk modulus (GPa) | supercell, mesh and strain | 17.19 − 17.17 | 0.02 |
| Static bulk modulus (GPa) | the overall force ratio to DFT | 17.17 × (1/1.01 − 1) | −0.17 |
| Bulk modulus, quasi-harmonic over volume (GPa) | the fit's range | 14.77 − 14.92 | −0.15 |
| Bulk modulus, quasi-harmonic over volume (GPa) | the overall force ratio to DFT | 14.92 × (1/1.01 − 1) | −0.15 |

A value's bar is the root of the sum of the squares of its changes, and at least one in the last place that is printed.

### Ordering F1-1

The ordering (P-1, 60 atoms) was taken from DFT and relaxed again in the learned potential, since phonons need a structure at rest in the forces that are used. Its volume went from 30.863 to 30.353 Å³ per atom, a change of −1.7%, and the furthest that an atom moved within the cell was 0.055 Å. The conventional cell is then a = 6.682, b = 15.419 and c = 18.035 Å, with α = 93.2°, β = 98.0° and γ = 97.0°.

The force constants come from moving each of the 60 atoms of the primitive cell by ±0.02 Å along three axes, in a supercell of 1320 atoms whose shortest repeat is 36.6 Å. On a mesh of 12×6×4 wave vectors, which avoids Γ, the frequencies reach 8.67 THz and average 3.35 THz. The lowest is 0.13 THz, so none is imaginary.

The mesh's modes are spread as follows, per atom of the crystal. Each mode is divided among the elements by their shares of its kinetic energy.

| Frequency (THz) | All | Sc | Br | Sn | Gd | Ho |
| --- | --- | --- | --- | --- | --- | --- |
| 0.00 to 0.29 | 0.0025 | 0.0001 | 0.0016 | 0.0002 | 0.0003 | 0.0003 |
| 0.29 to 0.58 | 0.0182 | 0.0005 | 0.0116 | 0.0017 | 0.0022 | 0.0022 |
| 0.58 to 0.87 | 0.0780 | 0.0016 | 0.0521 | 0.0068 | 0.0089 | 0.0086 |
| 0.87 to 1.16 | 0.1590 | 0.0025 | 0.1008 | 0.0138 | 0.0153 | 0.0266 |
| 1.16 to 1.45 | 0.2028 | 0.0032 | 0.1312 | 0.0279 | 0.0241 | 0.0164 |
| 1.45 to 1.74 | 0.1464 | 0.0044 | 0.0951 | 0.0185 | 0.0148 | 0.0136 |
| 1.74 to 2.02 | 0.2127 | 0.0053 | 0.1707 | 0.0163 | 0.0102 | 0.0102 |
| 2.02 to 2.31 | 0.2251 | 0.0060 | 0.1801 | 0.0192 | 0.0086 | 0.0112 |
| 2.31 to 2.60 | 0.1706 | 0.0023 | 0.1282 | 0.0135 | 0.0188 | 0.0078 |
| 2.60 to 2.89 | 0.1466 | 0.0024 | 0.1135 | 0.0147 | 0.0083 | 0.0078 |
| 2.89 to 3.18 | 0.1559 | 0.0025 | 0.1385 | 0.0056 | 0.0028 | 0.0065 |
| 3.18 to 3.47 | 0.1412 | 0.0031 | 0.1223 | 0.0082 | 0.0043 | 0.0034 |
| 3.47 to 3.76 | 0.1690 | 0.0030 | 0.1492 | 0.0064 | 0.0065 | 0.0038 |
| 3.76 to 4.05 | 0.1853 | 0.0018 | 0.1648 | 0.0061 | 0.0079 | 0.0047 |
| 4.05 to 4.34 | 0.1590 | 0.0019 | 0.1394 | 0.0077 | 0.0051 | 0.0050 |
| 4.34 to 4.63 | 0.1711 | 0.0032 | 0.1348 | 0.0099 | 0.0067 | 0.0165 |
| 4.63 to 4.92 | 0.1095 | 0.0020 | 0.0907 | 0.0050 | 0.0063 | 0.0054 |
| 4.92 to 5.21 | 0.1337 | 0.0019 | 0.0862 | 0.0063 | 0.0235 | 0.0158 |
| 5.21 to 5.49 | 0.1115 | 0.0015 | 0.0701 | 0.0072 | 0.0179 | 0.0147 |
| 5.49 to 5.78 | 0.0722 | 0.0011 | 0.0546 | 0.0031 | 0.0052 | 0.0083 |
| 5.78 to 6.07 | 0.0296 | 0.0005 | 0.0209 | 0.0009 | 0.0012 | 0.0061 |
| 6.36 to 6.65 | 0.0164 | 0.0110 | 0.0047 | 0.0000 | 0.0000 | 0.0007 |
| 6.65 to 6.94 | 0.0171 | 0.0112 | 0.0049 | 0.0000 | 0.0000 | 0.0010 |
| 6.94 to 7.23 | 0.0297 | 0.0211 | 0.0069 | 0.0001 | 0.0002 | 0.0014 |
| 7.23 to 7.52 | 0.0310 | 0.0230 | 0.0067 | 0.0002 | 0.0004 | 0.0007 |
| 7.52 to 7.81 | 0.0255 | 0.0192 | 0.0053 | 0.0002 | 0.0002 | 0.0005 |
| 7.81 to 8.10 | 0.0141 | 0.0107 | 0.0030 | 0.0001 | 0.0001 | 0.0002 |
| 8.10 to 8.39 | 0.0241 | 0.0187 | 0.0049 | 0.0001 | 0.0001 | 0.0004 |
| 8.39 to 8.68 | 0.0420 | 0.0343 | 0.0072 | 0.0001 | 0.0001 | 0.0004 |

#### Heat capacity and entropy

With x = hν/kT, a mode adds k·x²eˣ/(eˣ − 1)² to the heat capacity, k[x/(eˣ − 1) − ln(1 − e⁻ˣ)] to the entropy, and hν/2 + kT ln(1 − e⁻ˣ) to the free energy. These are averaged over the mesh, and given per atom. The mean square frequency is 14.45 THz², which corresponds to a Debye temperature of (h/k)·√(5⟨ν²⟩/3) = 235 K.

| T (K) | Free energy (meV) | Energy (meV) | Entropy (k) | Cv (k) | Cv (J/(g K)) |
| --- | --- | --- | --- | --- | --- |
| 0 | 20.80 | 20.80 | 0.0000 | 0.0000 | 0.0000 |
| 30 | 20.43 | 21.60 | 0.4492 | 0.8337 | 0.0762 |
| 40 | 19.92 | 22.47 | 0.7400 | 1.1984 | 0.1095 |
| 50 | 19.16 | 23.65 | 1.0420 | 1.5105 | 0.1380 |
| 75 | 16.12 | 27.54 | 1.7682 | 2.0587 | 0.1881 |
| 100 | 11.60 | 32.35 | 2.4078 | 2.3741 | 0.2169 |
| 125 | 5.81 | 37.68 | 2.9594 | 2.5613 | 0.2341 |
| 150 | −1.10 | 43.34 | 3.4375 | 2.6784 | 0.2448 |
| 200 | −17.68 | 55.19 | 4.2281 | 2.8083 | 0.2566 |
| 250 | −37.31 | 67.45 | 4.8625 | 2.8738 | 0.2626 |
| 300 | −59.43 | 79.92 | 5.3901 | 2.9110 | 0.2660 |
| 350 | −83.65 | 92.51 | 5.8407 | 2.9339 | 0.2681 |
| 400 | −109.68 | 105.19 | 6.2335 | 2.9491 | 0.2695 |
| 450 | −137.30 | 117.92 | 6.5815 | 2.9596 | 0.2705 |
| 500 | −166.34 | 130.69 | 6.8937 | 2.9672 | 0.2711 |
| 600 | −228.15 | 156.30 | 7.4357 | 2.9771 | 0.2721 |
| 700 | −294.26 | 181.99 | 7.8951 | 2.9831 | 0.2726 |
| 800 | −364.05 | 207.71 | 8.2937 | 2.9871 | 0.2730 |
| 900 | −437.06 | 233.46 | 8.6457 | 2.9898 | 0.2732 |
| 1000 | −512.95 | 259.24 | 8.9608 | 2.9917 | 0.2734 |

#### Stiffness

The cell was strained by ±0.6% in each of the six Voigt directions, with shears as engineering strains, and its atoms were relaxed each time. x, y and z are the Cartesian axes in which the conventional cell's unit vectors are a = (1.000, 0.000, 0.000), b = (−0.123, 0.992, 0.000), c = (−0.139, −0.073, 0.988). Stresses are in GPa, and positive in tension.

| Strain | xx | yy | zz | yz | xz | xy | Energy (meV/atom) | Largest shift (Å) |
| --- | --- | --- | --- | --- | --- | --- | --- | --- |
| +xx | 0.130 | 0.069 | 0.049 | −0.003 | −0.006 | 0.007 | 0.079 | 0.014 |
| −xx | −0.144 | −0.074 | −0.056 | 0.003 | 0.008 | −0.008 | 0.081 | 0.013 |
| +yy | 0.069 | 0.315 | 0.079 | 0.007 | −0.005 | 0.057 | 0.184 | 0.012 |
| −yy | −0.074 | −0.324 | −0.081 | −0.007 | 0.006 | −0.057 | 0.187 | 0.012 |
| +zz | 0.052 | 0.077 | 0.278 | 0.003 | −0.012 | 0.011 | 0.156 | 0.030 |
| −zz | −0.058 | −0.084 | −0.291 | −0.002 | 0.010 | −0.011 | 0.163 | 0.032 |
| +yz | −0.003 | 0.006 | −0.002 | 0.089 | 0.015 | −0.006 | 0.055 | 0.011 |
| −yz | 0.002 | −0.007 | −0.002 | −0.089 | −0.015 | 0.007 | 0.055 | 0.011 |
| +xz | −0.009 | −0.006 | −0.010 | 0.015 | 0.048 | −0.002 | 0.031 | 0.010 |
| −xz | 0.005 | 0.005 | 0.006 | −0.015 | −0.048 | 0.002 | 0.031 | 0.010 |
| +xy | 0.006 | 0.056 | 0.011 | −0.007 | −0.002 | 0.061 | 0.038 | 0.010 |
| −xy | −0.008 | −0.058 | −0.011 | 0.007 | 0.002 | −0.059 | 0.038 | 0.010 |

Each column of the stiffness is the difference between two such stresses over 0.012. So C₁₁ = (0.130 − (−0.144))/0.012 = 22.8 GPa. Making the matrix symmetric and giving it the relaxed structure's symmetry changes no entry by more than 0.3 GPa.

| C (GPa) | xx | yy | zz | yz | xz | xy |
| --- | --- | --- | --- | --- | --- | --- |
| xx | 22.8 | 11.9 | 9.0 | −0.5 | −1.2 | 1.2 |
| yy | 11.9 | 53.2 | 13.4 | 1.1 | −0.9 | 9.5 |
| zz | 9.0 | 13.4 | 47.4 | 0.2 | −1.6 | 1.8 |
| yz | −0.5 | 1.1 | 0.2 | 14.9 | 2.5 | −1.1 |
| xz | −1.2 | −0.9 | −1.6 | 2.5 | 8.0 | −0.4 |
| xy | 1.2 | 9.5 | 1.8 | −1.1 | −0.4 | 10.0 |

Its least eigenvalue is 7.1 GPa, so it resists every strain. Its inverse is the compliance S, and one over the sum of S's upper left nine entries is the static bulk modulus under even pressure, 17.2 GPa.

#### Grüneisen parameters

The force constants were calculated again in each of the twelve strained cells. A mode with eigenvector e and angular frequency ω then has γᵢ = −⟨e|∂D/∂εᵢ|e⟩/(2ω²) = −∂ln ω/∂εᵢ, where D is the dynamical matrix, and its volume parameter is the mean of γ along x, y and z. The optical modes at Γ are these. Modes within 0.005 THz share their mean. No separate long-range electric term is added to the phonons, so the splitting of longitudinal from transverse optical modes is missing at Γ and rough near it.

| Mode | THz | Mostly | γ xx | γ yy | γ zz | γ volume |
| --- | --- | --- | --- | --- | --- | --- |
| 4 | 0.61 | Br 74% | 6.97 | 2.40 | 1.64 | 3.67 |
| 5 | 0.75 | Br 70% | 3.30 | 3.83 | 0.47 | 2.53 |
| 6 | 0.79 | Br 61% | 2.45 | 1.93 | 0.23 | 1.54 |
| 7 | 0.82 | Br 58% | 2.03 | 1.96 | 2.71 | 2.24 |
| 8 | 0.89 | Br 58% | 0.40 | 0.80 | 1.46 | 0.89 |
| 9 | 0.90 | Br 74% | 4.11 | 5.09 | 2.78 | 3.99 |
| 10 | 0.95 | Br 61% | 0.74 | 0.99 | 3.35 | 1.69 |
| 11 | 0.98 | Br 49% | 1.24 | 0.97 | −0.29 | 0.64 |
| 12 | 0.98 | Br 54% | 1.24 | 0.97 | −0.29 | 0.64 |
| 13 | 1.02 | Br 66% | 1.97 | 2.31 | 1.67 | 1.98 |
| 14 | 1.04 | Br 55% | 1.65 | 1.46 | 0.05 | 1.06 |
| 15 | 1.07 | Br 80% | 1.52 | 2.44 | −3.71 | 0.09 |
| 16 | 1.10 | Br 70% | 1.98 | 1.61 | 0.96 | 1.51 |
| 17 | 1.16 | Br 70% | 1.33 | 1.85 | 1.89 | 1.69 |
| 18 | 1.18 | Br 67% | 0.83 | 1.47 | 2.23 | 1.51 |
| 19 | 1.22 | Br 67% | 0.46 | 3.03 | −2.18 | 0.44 |
| 20 | 1.24 | Br 65% | 0.66 | 0.91 | 1.62 | 1.06 |
| 21 | 1.26 | Br 49% | 1.26 | 0.66 | 1.08 | 1.00 |
| 22 | 1.28 | Br 66% | 1.41 | 1.14 | −0.73 | 0.60 |
| 23 | 1.30 | Br 71% | 1.58 | 1.24 | 0.40 | 1.08 |
| 24 | 1.37 | Br 45% | 1.42 | 1.43 | 1.01 | 1.28 |
| 25 | 1.37 | Br 89% | 1.42 | 1.43 | 1.01 | 1.28 |
| 26 | 1.40 | Br 65% | 0.30 | 1.59 | 0.31 | 0.73 |
| 27 | 1.42 | Br 73% | 1.33 | 1.26 | 0.52 | 1.03 |
| 28 | 1.44 | Br 51% | 0.99 | 1.16 | 2.06 | 1.40 |
| 29 | 1.48 | Br 41% | 0.38 | 0.88 | 1.36 | 0.87 |
| 30 | 1.55 | Br 81% | −0.13 | −0.10 | −1.47 | −0.57 |
| 31 | 1.60 | Br 66% | 0.95 | 1.62 | 1.48 | 1.35 |
| 32 | 1.62 | Br 53% | 0.30 | 0.80 | 1.91 | 1.00 |
| 33 | 1.65 | Br 73% | 0.55 | 1.58 | 1.10 | 1.07 |
| 34 | 1.69 | Br 67% | 0.99 | 0.78 | 1.60 | 1.12 |
| 35 | 1.69 | Br 65% | 0.99 | 0.78 | 1.60 | 1.12 |
| 36 | 1.71 | Br 74% | 0.99 | 0.64 | 1.21 | 0.95 |
| 37 | 1.74 | Br 81% | 0.92 | 1.45 | 1.41 | 1.26 |
| 38 | 1.77 | Br 80% | 0.64 | 1.09 | 0.52 | 0.75 |
| 39 | 1.80 | Br 69% | 0.69 | 0.94 | 1.28 | 0.97 |
| 40 | 1.80 | Br 84% | 0.69 | 0.94 | 1.28 | 0.97 |
| 41 | 1.84 | Br 74% | 0.80 | 1.14 | 1.37 | 1.10 |
| 42 | 1.88 | Br 85% | 0.92 | 0.99 | 1.05 | 0.99 |
| 43 | 1.90 | Br 87% | 1.16 | 1.37 | 2.62 | 1.72 |
| 44 | 1.92 | Br 92% | 1.27 | 1.04 | 1.53 | 1.28 |
| 45 | 1.94 | Br 96% | 0.93 | 1.13 | 1.06 | 1.04 |
| 46 | 1.98 | Br 82% | 1.00 | 0.64 | 1.89 | 1.18 |
| 47 | 2.00 | Br 88% | 1.12 | 0.99 | 1.57 | 1.22 |
| 48 | 2.00 | Br 80% | 1.12 | 0.99 | 1.57 | 1.22 |
| 49 | 2.03 | Br 74% | 0.73 | 1.18 | 1.14 | 1.02 |
| 50 | 2.05 | Br 74% | 1.04 | 1.41 | 1.88 | 1.44 |
| 51 | 2.06 | Br 83% | 0.81 | 1.16 | 2.25 | 1.40 |
| 52 | 2.11 | Br 85% | 0.73 | 0.89 | 1.44 | 1.02 |
| 53 | 2.13 | Br 84% | 0.98 | 1.25 | 1.52 | 1.25 |
| 54 | 2.15 | Br 76% | 0.78 | 0.89 | 1.37 | 1.02 |
| 55 | 2.18 | Br 82% | 0.76 | 1.02 | 0.65 | 0.81 |
| 56 | 2.20 | Br 84% | 0.69 | 1.17 | 0.88 | 0.91 |
| 57 | 2.22 | Br 75% | 0.61 | 0.78 | 1.25 | 0.88 |
| 58 | 2.24 | Br 70% | 1.01 | 1.51 | 1.03 | 1.18 |
| 59 | 2.27 | Br 83% | 1.05 | 1.20 | 1.34 | 1.20 |
| 60 | 2.27 | Br 82% | 1.05 | 1.20 | 1.34 | 1.20 |
| 61 | 2.28 | Br 68% | 0.95 | 1.10 | 0.90 | 0.98 |
| 62 | 2.30 | Br 78% | 1.15 | 1.52 | 1.47 | 1.38 |
| 63 | 2.34 | Br 88% | 1.24 | 1.12 | 0.75 | 1.04 |
| 64 | 2.40 | Br 74% | 0.79 | 0.94 | 1.79 | 1.17 |
| 65 | 2.42 | Br 77% | 0.56 | 1.54 | 1.30 | 1.13 |
| 66 | 2.43 | Br 71% | 0.78 | 0.71 | 0.86 | 0.79 |
| 67 | 2.45 | Br 68% | 0.57 | 1.23 | 0.82 | 0.87 |
| 68 | 2.46 | Br 82% | 0.62 | 1.25 | 1.17 | 1.02 |
| 69 | 2.48 | Br 69% | 0.63 | 0.60 | 1.34 | 0.86 |
| 70 | 2.52 | Br 66% | 0.76 | 0.71 | 0.64 | 0.70 |
| 71 | 2.53 | Br 67% | 0.84 | 0.65 | 1.16 | 0.89 |
| 72 | 2.55 | Br 74% | 0.61 | 0.37 | 1.05 | 0.67 |
| 73 | 2.57 | Br 69% | 0.80 | 0.66 | 0.49 | 0.65 |
| 74 | 2.59 | Br 73% | 1.20 | 0.22 | 0.64 | 0.69 |
| 75 | 2.65 | Br 69% | 0.92 | 1.09 | 0.88 | 0.97 |
| 76 | 2.66 | Br 70% | 0.56 | 0.44 | 1.02 | 0.67 |
| 77 | 2.72 | Br 57% | 0.94 | 1.72 | 0.42 | 1.03 |
| 78 | 2.74 | Br 82% | 0.93 | 1.18 | 0.84 | 0.98 |
| 79 | 2.75 | Br 83% | 0.55 | 0.68 | 1.45 | 0.89 |
| 80 | 2.81 | Br 81% | 0.88 | 1.03 | 0.79 | 0.90 |
| 81 | 2.81 | Br 79% | 0.88 | 1.03 | 0.79 | 0.90 |
| 82 | 2.87 | Br 86% | 1.13 | 1.48 | 0.78 | 1.13 |
| 83 | 2.97 | Br 92% | 0.58 | 0.79 | 0.68 | 0.68 |
| 84 | 3.00 | Br 95% | 0.58 | 1.14 | 1.20 | 0.98 |
| 85 | 3.01 | Br 88% | 0.39 | 0.93 | 0.86 | 0.73 |
| 86 | 3.02 | Br 87% | 0.68 | 0.79 | 1.51 | 0.99 |
| 87 | 3.03 | Br 88% | 0.45 | 0.79 | 1.82 | 1.02 |
| 88 | 3.06 | Br 91% | 0.68 | 1.06 | 1.00 | 0.91 |
| 89 | 3.09 | Br 93% | 0.42 | 1.02 | 0.73 | 0.72 |
| 90 | 3.15 | Br 90% | 0.58 | 0.91 | 1.28 | 0.92 |
| 91 | 3.15 | Br 92% | 0.59 | 0.60 | 1.41 | 0.87 |
| 92 | 3.16 | Br 91% | 0.64 | 1.12 | 1.22 | 0.99 |
| 93 | 3.24 | Br 87% | 0.53 | 1.29 | 1.58 | 1.13 |
| 94 | 3.26 | Br 89% | 0.60 | 1.19 | 0.93 | 0.90 |
| 95 | 3.30 | Br 89% | 0.59 | 1.00 | 1.22 | 0.93 |
| 96 | 3.39 | Br 80% | 0.77 | 1.30 | 1.23 | 1.10 |
| 97 | 3.39 | Br 86% | 0.57 | 0.71 | 1.11 | 0.80 |
| 98 | 3.44 | Br 81% | 0.52 | 0.73 | 1.04 | 0.76 |
| 99 | 3.45 | Br 90% | 0.77 | 1.03 | 1.06 | 0.95 |
| 100 | 3.47 | Br 86% | 0.60 | 0.51 | 1.36 | 0.82 |
| 101 | 3.50 | Br 87% | 0.62 | 0.86 | 1.00 | 0.83 |
| 102 | 3.52 | Br 90% | 0.61 | 0.93 | 0.99 | 0.84 |
| 103 | 3.54 | Br 90% | 0.47 | 0.67 | 1.22 | 0.79 |
| 104 | 3.58 | Br 84% | 0.55 | 0.61 | 1.14 | 0.77 |
| 105 | 3.60 | Br 88% | 0.45 | 0.70 | 0.66 | 0.60 |
| 106 | 3.68 | Br 83% | 0.42 | 0.93 | 0.94 | 0.76 |
| 107 | 3.72 | Br 99% | 0.66 | 1.11 | 0.87 | 0.88 |
| 108 | 3.72 | Br 87% | 0.66 | 1.11 | 0.87 | 0.88 |
| 109 | 3.75 | Br 98% | 0.71 | 1.36 | 0.69 | 0.92 |
| 110 | 3.76 | Br 83% | 0.40 | 0.88 | 1.06 | 0.78 |
| 111 | 3.80 | Br 86% | 0.23 | 0.86 | 1.14 | 0.74 |
| 112 | 3.84 | Br 89% | 0.47 | 0.60 | 1.10 | 0.72 |
| 113 | 3.89 | Br 88% | 0.38 | 1.07 | 0.79 | 0.75 |
| 114 | 3.91 | Br 89% | 0.47 | 0.71 | 1.17 | 0.78 |
| 115 | 3.92 | Br 86% | 0.51 | 1.01 | 0.99 | 0.84 |
| 116 | 3.93 | Br 92% | 0.63 | 1.59 | 0.70 | 0.97 |
| 117 | 3.93 | Br 96% | 0.63 | 1.59 | 0.70 | 0.97 |
| 118 | 3.94 | Br 97% | 0.61 | 1.85 | 0.60 | 1.02 |
| 119 | 3.96 | Br 94% | 0.53 | 1.65 | 0.79 | 0.99 |
| 120 | 3.98 | Br 89% | 0.49 | 1.29 | 1.09 | 0.96 |
| 121 | 4.03 | Br 87% | 0.66 | 1.05 | 0.90 | 0.87 |
| 122 | 4.05 | Br 90% | 0.56 | 1.10 | 1.01 | 0.89 |
| 123 | 4.05 | Br 81% | 0.56 | 1.10 | 1.01 | 0.89 |
| 124 | 4.09 | Br 82% | 0.45 | 1.02 | 1.16 | 0.88 |
| 125 | 4.12 | Br 89% | 0.46 | 0.62 | 1.34 | 0.81 |
| 126 | 4.16 | Br 89% | 0.44 | 0.79 | 1.31 | 0.85 |
| 127 | 4.17 | Br 98% | 0.62 | 1.74 | 0.46 | 0.94 |
| 128 | 4.20 | Br 95% | 0.60 | 1.58 | 0.67 | 0.95 |
| 129 | 4.30 | Br 77% | 0.45 | 0.90 | 0.91 | 0.75 |
| 130 | 4.34 | Br 88% | 0.39 | 0.83 | 1.15 | 0.79 |
| 131 | 4.38 | Br 82% | 0.44 | 0.64 | 1.16 | 0.74 |
| 132 | 4.40 | Br 70% | 0.54 | 0.86 | 0.44 | 0.62 |
| 133 | 4.46 | Br 72% | 0.54 | 1.41 | 0.94 | 0.96 |
| 134 | 4.46 | Br 76% | 0.54 | 1.41 | 0.94 | 0.96 |
| 135 | 4.48 | Br 72% | 0.39 | 1.27 | 1.05 | 0.90 |
| 136 | 4.49 | Br 84% | 0.39 | 1.27 | 1.05 | 0.90 |
| 137 | 4.50 | Br 71% | 0.41 | 1.29 | 0.85 | 0.85 |
| 138 | 4.53 | Br 84% | 0.47 | 0.93 | 0.94 | 0.78 |
| 139 | 4.57 | Br 71% | 0.61 | 1.34 | 0.54 | 0.83 |
| 140 | 4.63 | Br 86% | 0.37 | 0.33 | 1.29 | 0.66 |
| 141 | 4.64 | Br 85% | 0.58 | 0.56 | 1.24 | 0.79 |
| 142 | 4.67 | Br 83% | 0.31 | 0.78 | 0.80 | 0.63 |
| 143 | 4.70 | Br 85% | 0.52 | 1.03 | 0.62 | 0.72 |
| 144 | 4.73 | Br 94% | 0.55 | 0.76 | 0.59 | 0.63 |
| 145 | 4.77 | Br 75% | 0.67 | 0.66 | 0.77 | 0.70 |
| 146 | 4.79 | Br 83% | 0.48 | 0.72 | 0.44 | 0.55 |
| 147 | 4.84 | Br 77% | 0.41 | 0.98 | 0.43 | 0.61 |
| 148 | 4.89 | Br 89% | 0.50 | 0.90 | 0.41 | 0.60 |
| 149 | 4.93 | Br 60% | 0.30 | 0.92 | 0.26 | 0.50 |
| 150 | 4.94 | Br 61% | 0.39 | 1.03 | 0.34 | 0.59 |
| 151 | 5.05 | Br 61% | 0.41 | 1.22 | 0.77 | 0.80 |
| 152 | 5.05 | Br 69% | 0.41 | 1.22 | 0.77 | 0.80 |
| 153 | 5.08 | Br 65% | 0.41 | 0.73 | 1.06 | 0.73 |
| 154 | 5.09 | Br 68% | 0.39 | 1.01 | 1.38 | 0.93 |
| 155 | 5.18 | Br 53% | 0.40 | 0.69 | 0.51 | 0.54 |
| 156 | 5.20 | Br 60% | 0.28 | 1.09 | 0.30 | 0.55 |
| 157 | 5.27 | Br 53% | 0.56 | 0.59 | 0.63 | 0.59 |
| 158 | 5.30 | Br 59% | 0.32 | 0.55 | 0.88 | 0.58 |
| 159 | 5.31 | Br 60% | 0.32 | 0.55 | 0.88 | 0.58 |
| 160 | 5.32 | Br 63% | 0.23 | 0.61 | 0.93 | 0.59 |
| 161 | 5.39 | Br 72% | 0.53 | 1.01 | 0.64 | 0.73 |
| 162 | 5.49 | Br 87% | 0.27 | 0.22 | 1.68 | 0.73 |
| 163 | 5.51 | Br 76% | 0.33 | 0.31 | 1.39 | 0.68 |
| 164 | 5.57 | Br 82% | 0.39 | 0.62 | 1.43 | 0.81 |
| 165 | 5.64 | Br 85% | 0.37 | 0.43 | 1.43 | 0.74 |
| 166 | 5.69 | Br 51% | 0.48 | 0.88 | 0.49 | 0.62 |
| 167 | 5.88 | Br 67% | 0.39 | 0.47 | 1.25 | 0.70 |
| 168 | 5.99 | Br 72% | 0.33 | 0.38 | 1.42 | 0.71 |
| 169 | 6.58 | Sc 67% | 0.46 | 2.08 | −0.01 | 0.84 |
| 170 | 6.60 | Sc 68% | 0.44 | 2.06 | 0.00 | 0.83 |
| 171 | 7.08 | Sc 72% | 0.36 | 0.62 | 1.39 | 0.79 |
| 172 | 7.20 | Sc 73% | 0.35 | 0.46 | 1.70 | 0.84 |
| 173 | 7.44 | Sc 70% | 0.33 | 0.46 | 1.44 | 0.74 |
| 174 | 7.66 | Sc 73% | 0.32 | 0.51 | 1.24 | 0.69 |
| 175 | 7.72 | Sc 75% | 0.19 | 0.32 | 1.99 | 0.83 |
| 176 | 7.86 | Sc 75% | 0.21 | 0.45 | 1.51 | 0.72 |
| 177 | 8.06 | Sc 76% | 0.29 | 1.33 | 0.24 | 0.62 |
| 178 | 8.25 | Sc 76% | 0.28 | 1.34 | 0.19 | 0.60 |
| 179 | 8.53 | Sc 83% | 0.38 | 1.05 | 0.02 | 0.48 |
| 180 | 8.68 | Sc 85% | 0.37 | 1.12 | −0.18 | 0.44 |

Over the whole mesh, with the branches numbered by frequency at each wave vector:

| Branch | Range (THz) | Mean γ | Its standard deviation | Heat capacity at 300 K (k) | Mostly |
| --- | --- | --- | --- | --- | --- |
| 1 | 0.13 to 0.81 | 3.02 | 0.60 | 0.999 | Br 62% |
| 2 | 0.15 to 0.82 | 2.81 | 0.75 | 0.999 | Br 65% |
| 3 | 0.24 to 0.88 | 3.26 | 0.94 | 0.999 | Br 70% |
| 4 | 0.58 to 0.93 | 2.80 | 0.77 | 0.999 | Br 68% |
| 5 | 0.62 to 0.95 | 2.79 | 0.72 | 0.999 | Br 66% |
| 6 | 0.70 to 0.99 | 2.34 | 0.60 | 0.998 | Br 64% |
| 7 | 0.73 to 1.00 | 2.57 | 0.72 | 0.998 | Br 64% |
| 8 | 0.81 to 1.02 | 2.50 | 0.63 | 0.998 | Br 64% |
| 9 | 0.86 to 1.05 | 2.22 | 0.76 | 0.998 | Br 63% |
| 10 | 0.90 to 1.08 | 1.80 | 0.86 | 0.998 | Br 62% |
| 11 | 0.95 to 1.08 | 1.52 | 0.60 | 0.998 | Br 62% |
| 12 | 0.99 to 1.10 | 1.27 | 0.58 | 0.998 | Br 62% |
| 13 | 1.01 to 1.12 | 1.07 | 0.46 | 0.998 | Br 63% |
| 14 | 1.04 to 1.15 | 1.11 | 0.52 | 0.997 | Br 65% |
| 15 | 1.07 to 1.17 | 1.18 | 0.44 | 0.997 | Br 67% |
| 16 | 1.09 to 1.20 | 1.26 | 0.29 | 0.997 | Br 65% |
| 17 | 1.14 to 1.23 | 1.31 | 0.33 | 0.997 | Br 63% |
| 18 | 1.17 to 1.25 | 1.07 | 0.23 | 0.997 | Br 62% |
| 19 | 1.21 to 1.28 | 1.04 | 0.25 | 0.997 | Br 63% |
| 20 | 1.22 to 1.31 | 1.05 | 0.29 | 0.997 | Br 65% |
| 21 | 1.26 to 1.33 | 1.13 | 0.27 | 0.996 | Br 65% |
| 22 | 1.28 to 1.35 | 1.13 | 0.26 | 0.996 | Br 66% |
| 23 | 1.28 to 1.37 | 1.12 | 0.26 | 0.996 | Br 61% |
| 24 | 1.32 to 1.39 | 1.20 | 0.31 | 0.996 | Br 62% |
| 25 | 1.35 to 1.41 | 1.23 | 0.36 | 0.996 | Br 66% |
| 26 | 1.38 to 1.43 | 1.19 | 0.32 | 0.996 | Br 69% |
| 27 | 1.40 to 1.45 | 1.16 | 0.34 | 0.996 | Br 69% |
| 28 | 1.42 to 1.48 | 0.96 | 0.21 | 0.996 | Br 68% |
| 29 | 1.45 to 1.52 | 1.00 | 0.15 | 0.995 | Br 55% |
| 30 | 1.49 to 1.57 | 0.85 | 0.51 | 0.995 | Br 61% |
| 31 | 1.53 to 1.60 | 0.84 | 0.34 | 0.995 | Br 66% |
| 32 | 1.58 to 1.63 | 0.99 | 0.25 | 0.995 | Br 62% |
| 33 | 1.59 to 1.66 | 0.98 | 0.16 | 0.994 | Br 69% |
| 34 | 1.62 to 1.68 | 0.98 | 0.12 | 0.994 | Br 67% |
| 35 | 1.65 to 1.71 | 1.08 | 0.12 | 0.994 | Br 68% |
| 36 | 1.67 to 1.74 | 1.13 | 0.14 | 0.994 | Br 70% |
| 37 | 1.72 to 1.79 | 1.11 | 0.11 | 0.994 | Br 71% |
| 38 | 1.74 to 1.81 | 0.99 | 0.14 | 0.993 | Br 76% |
| 39 | 1.76 to 1.82 | 1.04 | 0.12 | 0.993 | Br 77% |
| 40 | 1.78 to 1.84 | 1.05 | 0.12 | 0.993 | Br 74% |
| 41 | 1.81 to 1.86 | 1.02 | 0.10 | 0.993 | Br 77% |
| 42 | 1.83 to 1.88 | 1.03 | 0.12 | 0.993 | Br 79% |
| 43 | 1.85 to 1.91 | 1.10 | 0.14 | 0.993 | Br 79% |
| 44 | 1.87 to 1.93 | 1.17 | 0.13 | 0.992 | Br 86% |
| 45 | 1.89 to 1.95 | 1.11 | 0.12 | 0.992 | Br 87% |
| 46 | 1.91 to 1.98 | 1.09 | 0.14 | 0.992 | Br 83% |
| 47 | 1.93 to 2.00 | 1.16 | 0.14 | 0.992 | Br 84% |
| 48 | 1.95 to 2.02 | 1.18 | 0.14 | 0.992 | Br 83% |
| 49 | 1.97 to 2.04 | 1.15 | 0.17 | 0.991 | Br 82% |
| 50 | 1.98 to 2.06 | 1.20 | 0.12 | 0.991 | Br 81% |
| 51 | 2.03 to 2.08 | 1.24 | 0.14 | 0.991 | Br 84% |
| 52 | 2.04 to 2.11 | 1.18 | 0.14 | 0.991 | Br 83% |
| 53 | 2.07 to 2.14 | 1.14 | 0.14 | 0.991 | Br 82% |
| 54 | 2.10 to 2.17 | 1.07 | 0.13 | 0.990 | Br 80% |
| 55 | 2.12 to 2.19 | 1.02 | 0.15 | 0.990 | Br 81% |
| 56 | 2.15 to 2.20 | 0.92 | 0.13 | 0.990 | Br 80% |
| 57 | 2.16 to 2.22 | 0.92 | 0.10 | 0.990 | Br 79% |
| 58 | 2.17 to 2.26 | 0.97 | 0.11 | 0.990 | Br 78% |
| 59 | 2.19 to 2.29 | 1.01 | 0.12 | 0.989 | Br 77% |
| 60 | 2.20 to 2.32 | 1.06 | 0.18 | 0.989 | Br 76% |
| 61 | 2.24 to 2.33 | 0.86 | 0.16 | 0.989 | Br 78% |
| 62 | 2.25 to 2.35 | 0.94 | 0.15 | 0.989 | Br 80% |
| 63 | 2.26 to 2.37 | 0.94 | 0.13 | 0.989 | Br 81% |
| 64 | 2.28 to 2.40 | 0.92 | 0.12 | 0.988 | Br 75% |
| 65 | 2.32 to 2.42 | 0.97 | 0.17 | 0.988 | Br 77% |
| 66 | 2.34 to 2.44 | 0.89 | 0.12 | 0.988 | Br 74% |
| 67 | 2.36 to 2.47 | 0.89 | 0.15 | 0.988 | Br 73% |
| 68 | 2.41 to 2.49 | 0.94 | 0.11 | 0.987 | Br 75% |
| 69 | 2.46 to 2.52 | 0.85 | 0.11 | 0.987 | Br 75% |
| 70 | 2.48 to 2.53 | 0.86 | 0.10 | 0.987 | Br 75% |
| 71 | 2.50 to 2.56 | 0.76 | 0.10 | 0.986 | Br 76% |
| 72 | 2.52 to 2.58 | 0.67 | 0.08 | 0.986 | Br 75% |
| 73 | 2.54 to 2.62 | 0.64 | 0.09 | 0.986 | Br 77% |
| 74 | 2.57 to 2.64 | 0.74 | 0.11 | 0.986 | Br 76% |
| 75 | 2.62 to 2.67 | 0.83 | 0.08 | 0.985 | Br 75% |
| 76 | 2.64 to 2.71 | 0.88 | 0.08 | 0.985 | Br 75% |
| 77 | 2.67 to 2.82 | 0.98 | 0.05 | 0.984 | Br 73% |
| 78 | 2.71 to 2.84 | 1.06 | 0.09 | 0.984 | Br 77% |
| 79 | 2.72 to 2.86 | 1.03 | 0.13 | 0.984 | Br 77% |
| 80 | 2.77 to 2.88 | 0.82 | 0.13 | 0.983 | Br 82% |
| 81 | 2.80 to 2.90 | 0.80 | 0.10 | 0.983 | Br 81% |
| 82 | 2.86 to 2.93 | 0.97 | 0.09 | 0.982 | Br 81% |
| 83 | 2.93 to 2.98 | 0.90 | 0.08 | 0.982 | Br 91% |
| 84 | 2.95 to 3.00 | 0.87 | 0.08 | 0.981 | Br 92% |
| 85 | 2.98 to 3.02 | 0.91 | 0.07 | 0.981 | Br 91% |
| 86 | 3.02 to 3.05 | 0.87 | 0.08 | 0.981 | Br 90% |
| 87 | 3.03 to 3.09 | 0.90 | 0.10 | 0.980 | Br 89% |
| 88 | 3.05 to 3.12 | 0.89 | 0.08 | 0.980 | Br 87% |
| 89 | 3.07 to 3.14 | 0.84 | 0.14 | 0.980 | Br 87% |
| 90 | 3.10 to 3.16 | 0.85 | 0.15 | 0.979 | Br 87% |
| 91 | 3.15 to 3.19 | 0.88 | 0.08 | 0.979 | Br 88% |
| 92 | 3.17 to 3.23 | 0.87 | 0.09 | 0.979 | Br 87% |
| 93 | 3.21 to 3.27 | 0.91 | 0.04 | 0.978 | Br 90% |
| 94 | 3.25 to 3.32 | 0.94 | 0.05 | 0.977 | Br 88% |
| 95 | 3.29 to 3.34 | 0.94 | 0.05 | 0.977 | Br 86% |
| 96 | 3.33 to 3.38 | 0.93 | 0.07 | 0.976 | Br 86% |
| 97 | 3.36 to 3.40 | 0.89 | 0.11 | 0.976 | Br 85% |
| 98 | 3.38 to 3.44 | 0.90 | 0.07 | 0.976 | Br 86% |
| 99 | 3.41 to 3.47 | 0.84 | 0.06 | 0.975 | Br 86% |
| 100 | 3.45 to 3.50 | 0.82 | 0.06 | 0.975 | Br 86% |
| 101 | 3.47 to 3.52 | 0.83 | 0.05 | 0.974 | Br 86% |
| 102 | 3.52 to 3.57 | 0.80 | 0.05 | 0.974 | Br 86% |
| 103 | 3.54 to 3.61 | 0.78 | 0.05 | 0.973 | Br 87% |
| 104 | 3.58 to 3.62 | 0.77 | 0.05 | 0.973 | Br 87% |
| 105 | 3.59 to 3.67 | 0.77 | 0.06 | 0.972 | Br 87% |
| 106 | 3.64 to 3.71 | 0.84 | 0.04 | 0.972 | Br 88% |
| 107 | 3.67 to 3.74 | 0.85 | 0.03 | 0.971 | Br 91% |
| 108 | 3.68 to 3.75 | 0.86 | 0.04 | 0.971 | Br 92% |
| 109 | 3.70 to 3.76 | 0.86 | 0.05 | 0.971 | Br 91% |
| 110 | 3.72 to 3.78 | 0.83 | 0.05 | 0.971 | Br 87% |
| 111 | 3.75 to 3.81 | 0.82 | 0.05 | 0.970 | Br 87% |
| 112 | 3.77 to 3.84 | 0.83 | 0.06 | 0.970 | Br 88% |
| 113 | 3.81 to 3.91 | 0.87 | 0.08 | 0.969 | Br 90% |
| 114 | 3.82 to 3.92 | 0.91 | 0.08 | 0.969 | Br 93% |
| 115 | 3.84 to 3.93 | 0.90 | 0.07 | 0.968 | Br 91% |
| 116 | 3.88 to 3.96 | 0.85 | 0.08 | 0.968 | Br 86% |
| 117 | 3.90 to 3.99 | 0.87 | 0.07 | 0.967 | Br 87% |
| 118 | 3.94 to 4.02 | 0.87 | 0.09 | 0.967 | Br 89% |
| 119 | 3.96 to 4.04 | 0.95 | 0.07 | 0.967 | Br 90% |
| 120 | 3.98 to 4.06 | 0.96 | 0.08 | 0.966 | Br 89% |
| 121 | 3.99 to 4.08 | 0.95 | 0.06 | 0.966 | Br 89% |
| 122 | 4.03 to 4.09 | 0.91 | 0.07 | 0.966 | Br 89% |
| 123 | 4.05 to 4.11 | 0.88 | 0.07 | 0.965 | Br 87% |
| 124 | 4.08 to 4.15 | 0.85 | 0.07 | 0.965 | Br 85% |
| 125 | 4.11 to 4.17 | 0.87 | 0.09 | 0.964 | Br 89% |
| 126 | 4.12 to 4.19 | 0.91 | 0.09 | 0.964 | Br 92% |
| 127 | 4.15 to 4.22 | 0.94 | 0.11 | 0.963 | Br 92% |
| 128 | 4.18 to 4.25 | 0.95 | 0.12 | 0.963 | Br 92% |
| 129 | 4.21 to 4.31 | 0.75 | 0.09 | 0.962 | Br 81% |
| 130 | 4.24 to 4.34 | 0.76 | 0.06 | 0.961 | Br 83% |
| 131 | 4.30 to 4.40 | 0.74 | 0.06 | 0.961 | Br 78% |
| 132 | 4.33 to 4.45 | 0.76 | 0.07 | 0.960 | Br 81% |
| 133 | 4.38 to 4.46 | 0.72 | 0.09 | 0.959 | Br 82% |
| 134 | 4.44 to 4.50 | 0.78 | 0.12 | 0.959 | Br 78% |
| 135 | 4.45 to 4.51 | 0.85 | 0.13 | 0.958 | Br 76% |
| 136 | 4.47 to 4.54 | 0.87 | 0.13 | 0.958 | Br 76% |
| 137 | 4.50 to 4.56 | 0.89 | 0.12 | 0.957 | Br 75% |
| 138 | 4.52 to 4.59 | 0.79 | 0.10 | 0.957 | Br 80% |
| 139 | 4.54 to 4.62 | 0.76 | 0.07 | 0.956 | Br 80% |
| 140 | 4.56 to 4.63 | 0.74 | 0.07 | 0.956 | Br 81% |
| 141 | 4.58 to 4.65 | 0.70 | 0.05 | 0.956 | Br 82% |
| 142 | 4.61 to 4.71 | 0.69 | 0.06 | 0.955 | Br 81% |
| 143 | 4.64 to 4.77 | 0.68 | 0.04 | 0.955 | Br 81% |
| 144 | 4.67 to 4.79 | 0.65 | 0.06 | 0.954 | Br 80% |
| 145 | 4.71 to 4.88 | 0.64 | 0.04 | 0.953 | Br 84% |
| 146 | 4.73 to 4.92 | 0.63 | 0.04 | 0.952 | Br 83% |
| 147 | 4.78 to 4.98 | 0.65 | 0.09 | 0.951 | Br 80% |
| 148 | 4.82 to 4.99 | 0.66 | 0.08 | 0.950 | Br 78% |
| 149 | 4.93 to 5.04 | 0.56 | 0.10 | 0.949 | Br 64% |
| 150 | 4.95 to 5.06 | 0.63 | 0.10 | 0.948 | Br 63% |
| 151 | 5.03 to 5.09 | 0.76 | 0.08 | 0.947 | Br 66% |
| 152 | 5.05 to 5.14 | 0.76 | 0.07 | 0.947 | Br 66% |
| 153 | 5.07 to 5.16 | 0.72 | 0.08 | 0.946 | Br 64% |
| 154 | 5.09 to 5.21 | 0.70 | 0.08 | 0.946 | Br 63% |
| 155 | 5.14 to 5.23 | 0.65 | 0.07 | 0.945 | Br 61% |
| 156 | 5.17 to 5.25 | 0.64 | 0.07 | 0.944 | Br 61% |
| 157 | 5.22 to 5.28 | 0.65 | 0.06 | 0.943 | Br 60% |
| 158 | 5.23 to 5.31 | 0.65 | 0.05 | 0.943 | Br 60% |
| 159 | 5.27 to 5.36 | 0.64 | 0.05 | 0.942 | Br 61% |
| 160 | 5.29 to 5.40 | 0.65 | 0.06 | 0.941 | Br 63% |
| 161 | 5.34 to 5.47 | 0.66 | 0.05 | 0.940 | Br 65% |
| 162 | 5.39 to 5.52 | 0.68 | 0.04 | 0.939 | Br 72% |
| 163 | 5.49 to 5.59 | 0.68 | 0.03 | 0.937 | Br 72% |
| 164 | 5.51 to 5.61 | 0.75 | 0.06 | 0.936 | Br 79% |
| 165 | 5.60 to 5.68 | 0.73 | 0.04 | 0.935 | Br 81% |
| 166 | 5.62 to 5.75 | 0.66 | 0.04 | 0.934 | Br 69% |
| 167 | 5.74 to 5.92 | 0.74 | 0.03 | 0.931 | Br 73% |
| 168 | 5.79 to 6.04 | 0.74 | 0.02 | 0.929 | Br 70% |
| 169 | 6.57 to 6.76 | 0.81 | 0.02 | 0.911 | Sc 67% |
| 170 | 6.60 to 6.77 | 0.81 | 0.02 | 0.910 | Sc 66% |
| 171 | 6.94 to 7.28 | 0.70 | 0.06 | 0.900 | Sc 71% |
| 172 | 7.03 to 7.35 | 0.72 | 0.07 | 0.898 | Sc 71% |
| 173 | 7.28 to 7.45 | 0.90 | 0.07 | 0.892 | Sc 74% |
| 174 | 7.30 to 7.69 | 0.85 | 0.08 | 0.889 | Sc 75% |
| 175 | 7.61 to 7.95 | 0.82 | 0.06 | 0.881 | Sc 76% |
| 176 | 7.67 to 8.09 | 0.79 | 0.09 | 0.878 | Sc 76% |
| 177 | 8.06 to 8.38 | 0.56 | 0.06 | 0.867 | Sc 78% |
| 178 | 8.25 to 8.44 | 0.55 | 0.06 | 0.863 | Sc 78% |
| 179 | 8.44 to 8.53 | 0.49 | 0.04 | 0.860 | Sc 82% |
| 180 | 8.47 to 8.67 | 0.47 | 0.03 | 0.857 | Sc 82% |

#### Expansion to first order

Warming at a fixed cell builds up a thermal pressure, positive in compression, whose slope with temperature is Σ c·γᵢ/V over the modes, where c is a mode's heat capacity. Letting the cell yield turns that into α = S·Σ c·γ/V. At 300 K, Cv = 2.9110 k per atom and V = 30.353 Å³ per atom, so Cv/V = 1.3241 MPa/K.

| Direction | γ, weighted by heat capacity | Thermal pressure's slope (MPa/K) | α (10⁻⁶/K) |
| --- | --- | --- | --- |
| xx | 0.845 | 1.119 | 34.01 |
| yy | 1.100 | 1.456 | 17.68 |
| zz | 1.028 | 1.361 | 18.52 |
| yz | −0.029 | −0.039 | −7.63 |
| xz | 0.055 | 0.073 | 21.61 |
| xy | 0.098 | 0.129 | −11.36 |

The first three add up to a volume coefficient of 70.2×10⁻⁶/K, and the shears are engineering strains. The tensor's principal values are 12.8, 15.9, 41.5×10⁻⁶/K. Zero-point motion alone swells the static cell by 0.44% in volume. The heat capacity at constant pressure adds T·V·α·C·α, which is 0.0590 k per atom at 300 K.

| T (K) | γ = αBV/Cv | α along a (10⁻⁶/K) | along b | along c | α volume | Volume over the static one (%) | Cp (J/(K mol of atoms)) |
| --- | --- | --- | --- | --- | --- | --- | --- |
| 30 | 1.395 | 19.94 | 7.60 | 2.77 | 30.68 | 0.483 | 6.942 |
| 40 | 1.235 | 23.67 | 9.86 | 5.07 | 39.03 | 0.518 | 9.984 |
| 50 | 1.142 | 26.23 | 11.69 | 7.08 | 45.49 | 0.561 | 12.593 |
| 75 | 1.028 | 29.85 | 14.76 | 10.67 | 55.84 | 0.689 | 17.194 |
| 100 | 0.980 | 31.57 | 16.46 | 12.75 | 61.36 | 0.836 | 19.863 |
| 125 | 0.955 | 32.48 | 17.46 | 13.99 | 64.52 | 0.994 | 21.467 |
| 150 | 0.941 | 33.02 | 18.08 | 14.76 | 66.46 | 1.158 | 22.488 |
| 200 | 0.926 | 33.58 | 18.77 | 15.61 | 68.57 | 1.496 | 23.661 |
| 250 | 0.918 | 33.85 | 19.11 | 16.03 | 69.62 | 1.842 | 24.295 |
| 300 | 0.914 | 34.01 | 19.31 | 16.27 | 70.21 | 2.191 | 24.693 |
| 350 | 0.912 | 34.10 | 19.43 | 16.42 | 70.57 | 2.543 | 24.972 |
| 400 | 0.910 | 34.16 | 19.51 | 16.52 | 70.81 | 2.897 | 25.186 |
| 450 | 0.909 | 34.20 | 19.57 | 16.59 | 70.98 | 3.251 | 25.360 |
| 500 | 0.908 | 34.23 | 19.61 | 16.64 | 71.10 | 3.607 | 25.509 |
| 600 | 0.907 | 34.27 | 19.66 | 16.70 | 71.25 | 4.318 | 25.764 |
| 700 | 0.907 | 34.29 | 19.69 | 16.74 | 71.35 | 5.031 | 25.986 |

Under 30 K the mesh is too coarse for the few modes that count. By 800 K the strain from warming has passed 1.7% in the mean or 3% in one direction, and a theory of first order gives no value.

#### The quasi-harmonic approximation over volume

At each of these volumes the cell's shape and the atoms were relaxed in the static potential, and the phonons were calculated again. Energies are in meV per atom, the static one being measured from the static minimum.

| Change (%) | Volume (Å³/atom) | Static energy | Static pressure (GPa) | Lowest mode (THz) | Mean (THz) | Phonons' free energy at 0 K | 300 K | 600 K | 900 K | In the fit |
| --- | --- | --- | --- | --- | --- | --- | --- | --- | --- | --- |
| −3.5 | 29.290 | 2.31 | 0.745 | 0.15 | 3.451 | 21.41 | −56.55 | −222.49 | −428.60 | yes |
| −2.0 | 29.746 | 0.71 | 0.390 | 0.14 | 3.408 | 21.14 | −57.73 | −224.79 | −432.04 | yes |
| −1.0 | 30.049 | 0.17 | 0.183 | 0.14 | 3.380 | 20.97 | −58.57 | −226.46 | −434.54 | yes |
| 0.0 | 30.353 | 0.00 | 0.000 | 0.13 | 3.354 | 20.80 | −59.43 | −228.15 | −437.06 | yes |
| 1.0 | 30.656 | 0.16 | −0.161 | 0.13 | 3.334 | 20.68 | −59.95 | −229.18 | −438.61 | yes |
| 2.0 | 30.960 | 0.60 | −0.304 | 0.12 | 3.315 | 20.57 | −60.52 | −230.30 | −440.28 | yes |
| 3.5 | 31.415 | 1.73 | −0.484 | 0.11 | 3.288 | 20.40 | −61.44 | −232.12 | −443.00 | yes |
| 5.0 | 31.870 | 3.32 | −0.626 | 0.10 | 3.266 | 20.26 | −62.24 | −233.69 | −445.35 | yes |
| 7.0 | 32.477 | 5.96 | −0.762 | 0.08 | 3.242 | 20.11 | −63.22 | −235.61 | −448.21 | no |
| 9.5 | 33.236 | 9.84 | −0.861 | 0.07i | 3.216 | 19.95 | −64.51 | −238.17 | −452.02 | no |

Modes that are imaginary or under 0.1 THz are left out of the sums, and take their entropy with them. So the fit uses the longest run of volumes round the static one in which a real lowest mode keeps a third of its frequency, the share that is left out changes by under 0.05%, the cell relaxed, and the results lie on smooth curves.

The static energy is fitted by a third-order Birch–Murnaghan curve, which gives the calculated pressures within 0.01 GPa, and the phonons' free energy by a parabola, which misses it at 300 K by at most 0.137 meV per atom. Their sum F is least at the equilibrium volume. There B = V·∂²F/∂V², α = (∂s/∂V)/B with s the entropy, and Cp = Cv + T·V·B·α².

| T (K) | Volume (Å³/atom) | B (GPa) | α volume (10⁻⁶/K) | The same to first order | Cp (J/(K mol of atoms)) |
| --- | --- | --- | --- | --- | --- |
| 0 | 30.4856 | 17.1 | 0.0 | 0.0 | 0.000 |
| 50 | 30.5197 | 16.9 | 43.7 | 45.5 | 12.627 |
| 75 | 30.5578 | 16.8 | 53.6 | 55.8 | 17.224 |
| 100 | 30.6010 | 16.7 | 58.8 | 61.4 | 19.883 |
| 125 | 30.6468 | 16.6 | 61.6 | 64.5 | 21.474 |
| 150 | 30.6952 | 16.5 | 63.2 | 66.5 | 22.481 |
| 200 | 30.7932 | 16.3 | 64.5 | 68.6 | 23.624 |
| 250 | 30.8932 | 16.1 | 64.6 | 69.6 | 24.225 |
| 300 | 30.9925 | 15.9 | 64.1 | 70.2 | 24.585 |
| 350 | 31.0912 | 15.8 | 63.3 | 70.6 | 24.822 |
| 400 | 31.1893 | 15.7 | 62.3 | 70.8 | 24.989 |
| 450 | 31.2860 | 15.6 | 61.2 | 71.0 | 25.112 |
| 500 | 31.3808 | 15.5 | 59.9 | 71.1 | 25.205 |
| 600 | 31.5646 | 15.4 | 57.1 | 71.3 | 25.333 |
| 700 | 31.7407 | 15.5 | 54.0 | 71.3 | 25.411 |

By 800 K the least free energy has left the volumes in the fit, and no value is given.

#### Error bars

The first-order calculation was repeated with a supercell of 600 atoms, a mesh of 8×4×4 and strains of ±1.0%. Its lowest mode is 0.14 THz. At 300 K the two runs give the following.

| Run | α along a (10⁻⁶/K) | along b | along c | α volume | γ = αBV/Cv | Static B (GPa) | Cp (J/(K mol of atoms)) | Entropy (J/(K mol of atoms)) |
| --- | --- | --- | --- | --- | --- | --- | --- | --- |
| Main | 34.01 | 19.31 | 16.27 | 70.21 | 0.91 | 17.25 | 24.69 | 44.82 |
| Repeated | 36.03 | 18.09 | 12.94 | 67.26 | 0.88 | 17.27 | 24.65 | 44.82 |

The fit over volume was repeated without an outer volume.

| Fit | B (GPa) | α volume (10⁻⁶/K) |
| --- | --- | --- |
| All volumes | 15.92 | 64.13 |
| Without the smallest | 16.04 | 63.63 |
| Without the largest | 16.43 | 60.63 |

The potential was tested against r²SCAN+rVV10 (with 2 of the cell's spins up and 2 down, and U = 5.20 eV on Gd, from the calculation of U) in a cell of 60 atoms of ordering F1-1, at rest and with every atom moved at random by about 0.06 Å along each axis, one way and then the opposite way. The part of the forces that changes sign is harmonic, and the part that keeps its sign is anharmonic.

| Part | DFT's rms force (eV/Å) | The potential's over DFT's, by least squares | Rms miss |
| --- | --- | --- | --- |
| Harmonic | 0.3292 | 1.01 | 7% |
| Anharmonic | 0.0620 | 1.01 | 8% |

Scaling each set of constants to match DFT gives a further row. The expansion goes as the cubic constants over the square of the harmonic ones, γ as their plain ratio, B as the harmonic ones, and the entropy as −1.5R times their logarithm.

| Value | Source | Arithmetic | Change |
| --- | --- | --- | --- |
| Volume expansion, first order (10⁻⁶/K) | supercell, mesh and strain | 67.26 − 70.21 | −2.95 |
| Volume expansion, first order (10⁻⁶/K) | the two theories | 64.13 − 70.21 | −6.08 |
| Volume expansion, first order (10⁻⁶/K) | the overall force ratio to DFT | 70.21 × (1.01²/1.01 − 1) | 0.70 |
| Volume expansion, quasi-harmonic over volume (10⁻⁶/K) | the two theories | 70.21 − 64.13 | 6.08 |
| Volume expansion, quasi-harmonic over volume (10⁻⁶/K) | the fit's range | 60.63 − 64.13 | −3.50 |
| Volume expansion, quasi-harmonic over volume (10⁻⁶/K) | the overall force ratio to DFT | 64.13 × (1.01²/1.01 − 1) | 0.64 |
| Grüneisen parameter, αBV/Cv | supercell, mesh and strain | 0.88 − 0.91 | −0.03 |
| Grüneisen parameter, αBV/Cv | the two theories | −6.08 × 0.0130, which is BV/Cv in 10⁶ K | −0.08 |
| Grüneisen parameter, αBV/Cv | the overall force ratio to DFT | 0.91 × (1.01/1.01 − 1) | 0.00 |
| Cp (J/(K mol of atoms)) | supercell, mesh and strain | 24.65 − 24.69 | −0.04 |
| Cp (J/(K mol of atoms)) | the expansion's bar | 2 × 6.79/70.21 × 0.49, which is Cp − Cv | 0.09 |
| Vibrational entropy (J/(K mol of atoms)) | supercell, mesh and strain | 44.82 − 44.82 | 0.00 |
| Vibrational entropy (J/(K mol of atoms)) | the overall force ratio to DFT | 1.5R × ln 1.01 | 0.12 |
| Static bulk modulus (GPa) | supercell, mesh and strain | 17.27 − 17.25 | 0.02 |
| Static bulk modulus (GPa) | the overall force ratio to DFT | 17.25 × (1/1.01 − 1) | −0.17 |
| Bulk modulus, quasi-harmonic over volume (GPa) | the fit's range | 16.43 − 15.92 | 0.51 |
| Bulk modulus, quasi-harmonic over volume (GPa) | the overall force ratio to DFT | 15.92 × (1/1.01 − 1) | −0.16 |

A value's bar is the root of the sum of the squares of its changes, and at least one in the last place that is printed.

### The polymorph's values

| At 300 K | Value | Error bar | The bar covers | Spread among orderings |
| --- | --- | --- | --- | --- |
| Volume expansion, first order (10⁻⁶/K) | 70.3 | ±3.6 | supercell, mesh and strain; the two theories; the overall force ratio to DFT | 0.1 |
| Volume expansion, quasi-harmonic over volume (10⁻⁶/K) | 67.6 | ±4.1 | the two theories; the fit's range; the overall force ratio to DFT | 3.2 |
| Grüneisen parameter, αBV/Cv | 0.91 | ±0.04 | supercell, mesh and strain; the two theories; the overall force ratio to DFT | 0.00 |
| Cp (J/(K mol of atoms)) | 24.69 | ±0.05 | supercell, mesh and strain; the expansion's bar | 0.00 |
| Vibrational entropy (J/(K mol of atoms)) | 44.84 | ±0.12 | supercell, mesh and strain; the overall force ratio to DFT | 0.02 |
| Static bulk modulus (GPa) | 17.2 | ±0.2 | supercell, mesh and strain; the overall force ratio to DFT | 0.0 |
| Bulk modulus, quasi-harmonic over volume (GPa) | 15.4 | ±0.4 | the fit's range; the overall force ratio to DFT | 0.5 |
| Cp (J/(g K)) | 0.271 | ±0.001 | supercell, mesh and strain; the expansion's bar | 0.000 |
| Debye temperature of the hot limit, from the mean square frequency (K) | 235 | not calculated | nothing | 0 |

The linear expansion of ordering F1-156 at 300 K, to first order and in 10⁻⁶/K, is:

| Run | Along a | Along b | Along c | Least principal value | Middle | Greatest |
| --- | --- | --- | --- | --- | --- | --- |
| Main | 36.1 | 20.0 | 14.5 | 13.0 | 16.3 | 41.2 |
| Repeated with other settings | 35.7 | 18.3 | 14.5 | 12.1 | 16.5 | 41.3 |

As a test, six supercells were drawn from the harmonic phonons' own distribution of displacements, with zero-point motion. This is the rms force that the harmonic constants miss in them, as a share of the whole, at the first of 100, 300 and 600 K where it passes 40%. The test's supercell is smaller than the phonons', and has harmonic constants of its own. A large share need not shift an element's mean frequency much.

| T (K) | All atoms of ordering F1-156 | Br | Gd | Ho | Sc | Sn |
| --- | --- | --- | --- | --- | --- | --- |
| 600 | 38% | 37% | 39% | 37% | 36% | 47% |

| T (K) | All atoms of ordering F1-1 | Sc | Br | Sn | Gd | Ho |
| --- | --- | --- | --- | --- | --- | --- |
| 600 | 37% | 35% | 37% | 45% | 35% | 33% |

Each error bar is the weighted mean of the orderings' own. No bar covers anharmonicity beyond the quasi-harmonic level or the functional's error. The test against DFT enters only as overall ratios of the forces in a fixed cell, and strains nothing, so the potential's error can be far over these bars, most of all in the bulk modulus. The potential has no spins, so magnetic order, its heat capacity and its coupling to the lattice are left out. For Sn in ordering F1-156 47% of the rms force isn't harmonic at 600 K, so that element's motion is rough from there. For Sn in ordering F1-1 45% of the rms force isn't harmonic at 600 K, so that element's motion is rough from there. No separate long-range electric term is added to the phonons, so the splitting of longitudinal from transverse optical modes is missing at Γ and rough near it. Values above room temperature assume that the phase survives.

## Powder patterns and thermal motion of polymorph F1

DFT here is VASP in r²SCAN+rVV10.

The phonons here are calculated in the learned interatomic potential that was used for the structure search.

A powder pattern is how a laboratory would recognise the phase. The lines' places follow from the cell by Bragg's law, λ = 2d sin θ, and their strengths from the structure factor F = Σ f·exp(−2π² g·U·g)·exp(2πi g·r), summed over the atoms. Here g is the reciprocal vector of length 1/d, r an atom's place, U its tensor of mean square displacements, and f its scattering strength. For X-rays f starts at the atomic number and falls with sin θ/λ, and for neutrons it's a fixed length, which doesn't grow with the atomic number. Both come from standard tables for neutral, natural atoms. The wavelength is set to λ = 1.5406 Å (copper Kα₁) throughout.

Polymorph F1 is an ensemble of orderings. Patterns were simulated for ordering F1-156 (P1, 60 atoms) and ordering F1-1 (P-1, 60 atoms), which stand for 53% and 44% of its weight at 300 K, each for itself and for any uncalculated orderings that are assigned to it. The drawn pattern is their sum with those weights. Each is a periodic ordering, so disorder within a crystal isn't included.

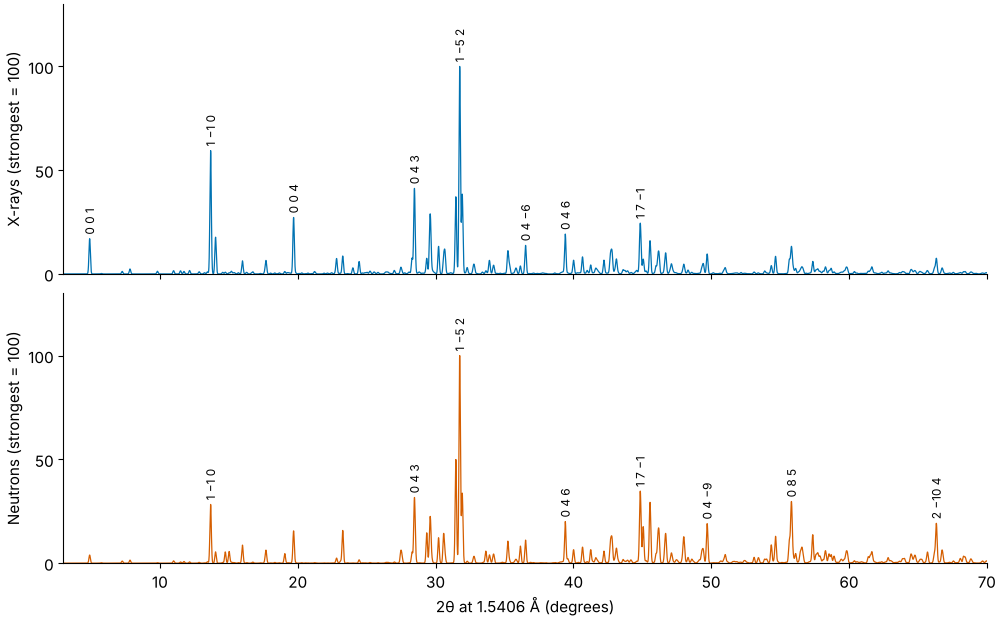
The calculated powder pattern of ordering F1-156 and ordering F1-1, added by their weights as separate crystallites, for X-rays (top) and neutrons (bottom). Lines are given a full width of 0.12°, and some strong peaks are labelled, in the conventional cell of ordering F1-156, by the reflection that adds the most at their top.

### Ordering F1-156

DFT's static cell, in P1, has a = 6.735, b = 15.469 and c = 18.136 Å, with α = 93.1°, β = 98.0° and γ = 97.2°. The thermal strain comes from the learned potential's phonons in twelve strained cells. To first order it is the elastic compliance times Σ E·γ/V, where E is a mode's energy with its zero-point part, γ its Grüneisen tensor and V the volume. At 300 K that gives 1.11%, 0.63% and 0.47% along a, b and c. The cell then has a = 6.809, b = 15.566 and c = 18.221 Å, with α = 93.2°, β = 97.7° and γ = 97.5°, which is 2.2% larger in volume. The fractional coordinates are left as DFT's.

#### Thermal motion

An atom of mass m has U = Σ E·e·e*/(m·ω²), averaged over the mesh's wave vectors and summed over the branches, where E is a mode's energy with its zero-point part and e the atom's part of its eigenvector. These come from the learned potential's harmonic phonons, on a mesh of 12×6×4. A finite mesh misses a little of the longest waves' motion. At 300 K the distinct sites have the following, in Å², with B = 8π²U for the mean.

| Element and Wyckoff letter | x | y | z | Least U | Middle | Greatest | Mean U | B |
| --- | --- | --- | --- | --- | --- | --- | --- | --- |
| Br a | 0.0880 | 0.3156 | 0.7293 | 0.0118 | 0.0193 | 0.0237 | 0.0183 | 1.44 |
| Gd a | 0.9708 | 0.4490 | 0.6224 | 0.0118 | 0.0172 | 0.0223 | 0.0171 | 1.35 |
| Gd a | 0.7752 | 0.3011 | 0.3816 | 0.0118 | 0.0163 | 0.0221 | 0.0167 | 1.32 |
| Ho a | 0.7715 | 0.4076 | 0.1350 | 0.0112 | 0.0128 | 0.0270 | 0.0170 | 1.34 |
| Sc a | 0.2221 | 0.5851 | 0.8614 | 0.0119 | 0.0127 | 0.0215 | 0.0153 | 1.21 |
| Br a | 0.5898 | 0.6749 | 0.9019 | 0.0169 | 0.0204 | 0.0341 | 0.0238 | 1.88 |
| Br a | 0.6576 | 0.4328 | 0.2742 | 0.0122 | 0.0207 | 0.0247 | 0.0192 | 1.52 |
| Br a | 0.3935 | 0.3113 | 0.0877 | 0.0178 | 0.0189 | 0.0305 | 0.0224 | 1.77 |
| Br a | 0.5801 | 0.3721 | 0.6411 | 0.0178 | 0.0187 | 0.0233 | 0.0199 | 1.57 |
| Br a | 0.7266 | 0.4562 | 0.4700 | 0.0141 | 0.0174 | 0.0203 | 0.0173 | 1.36 |
| Br a | 0.6153 | 0.2448 | 0.8161 | 0.0153 | 0.0177 | 0.0280 | 0.0203 | 1.60 |
| Br a | 0.4043 | 0.7601 | 0.1809 | 0.0155 | 0.0183 | 0.0312 | 0.0217 | 1.71 |
| Br a | 0.8711 | 0.3751 | 0.9938 | 0.0115 | 0.0369 | 0.0548 | 0.0344 | 2.72 |
| Br a | 0.0223 | 0.2944 | 0.5334 | 0.0142 | 0.0175 | 0.0200 | 0.0173 | 1.36 |
| Br a | 0.1648 | 0.3778 | 0.3607 | 0.0175 | 0.0191 | 0.0252 | 0.0206 | 1.63 |
| Br a | 0.3167 | 0.5460 | 0.7293 | 0.0119 | 0.0195 | 0.0241 | 0.0185 | 1.46 |
| Sn a | 0.1988 | 0.7042 | 0.6144 | 0.0147 | 0.0195 | 0.0308 | 0.0217 | 1.71 |
| Sn a | 0.0526 | 0.5462 | 0.3884 | 0.0145 | 0.0197 | 0.0310 | 0.0218 | 1.72 |
| Ho a | 0.0260 | 0.6618 | 0.1350 | 0.0112 | 0.0125 | 0.0264 | 0.0167 | 1.32 |
| Sc a | 0.9756 | 0.3409 | 0.8608 | 0.0119 | 0.0125 | 0.0220 | 0.0155 | 1.22 |
| Br a | 0.3357 | 0.4356 | 0.9074 | 0.0158 | 0.0165 | 0.0287 | 0.0203 | 1.60 |
| Br a | 0.9320 | 0.7042 | 0.2746 | 0.0121 | 0.0197 | 0.0248 | 0.0189 | 1.49 |
| Br a | 0.6452 | 0.5656 | 0.0953 | 0.0185 | 0.0188 | 0.0348 | 0.0240 | 1.90 |
| Br a | 0.8180 | 0.6101 | 0.6353 | 0.0173 | 0.0208 | 0.0255 | 0.0212 | 1.67 |
| Br a | 0.9872 | 0.7198 | 0.4697 | 0.0144 | 0.0178 | 0.0221 | 0.0181 | 1.43 |
| Br a | 0.8571 | 0.4919 | 0.8183 | 0.0152 | 0.0171 | 0.0348 | 0.0223 | 1.76 |
| Br a | 0.1481 | 0.5060 | 0.1834 | 0.0176 | 0.0189 | 0.0333 | 0.0233 | 1.84 |
| Br a | 0.1252 | 0.6237 | 0.9950 | 0.0114 | 0.0400 | 0.0523 | 0.0346 | 2.73 |
| Br a | 0.2631 | 0.5309 | 0.5340 | 0.0149 | 0.0177 | 0.0217 | 0.0181 | 1.43 |
| Br a | 0.4320 | 0.6407 | 0.3661 | 0.0172 | 0.0210 | 0.0285 | 0.0222 | 1.76 |
| Br a | 0.6004 | 0.8215 | 0.7235 | 0.0119 | 0.0207 | 0.0247 | 0.0191 | 1.51 |
| Ho a | 0.4717 | 0.9495 | 0.6179 | 0.0117 | 0.0174 | 0.0208 | 0.0166 | 1.31 |
| Gd a | 0.2773 | 0.8012 | 0.3804 | 0.0119 | 0.0147 | 0.0220 | 0.0162 | 1.28 |
| Sc a | 0.2726 | 0.9085 | 0.1398 | 0.0115 | 0.0128 | 0.0209 | 0.0150 | 1.19 |
| Sc a | 0.7294 | 0.0936 | 0.8604 | 0.0120 | 0.0124 | 0.0218 | 0.0154 | 1.22 |
| Br a | 0.0923 | 0.1892 | 0.9000 | 0.0158 | 0.0173 | 0.0314 | 0.0215 | 1.70 |
| Br a | 0.1609 | 0.9330 | 0.2715 | 0.0122 | 0.0197 | 0.0235 | 0.0185 | 1.46 |
| Br a | 0.9105 | 0.8190 | 0.0892 | 0.0163 | 0.0177 | 0.0309 | 0.0216 | 1.71 |
| Br a | 0.0930 | 0.8744 | 0.6425 | 0.0164 | 0.0187 | 0.0264 | 0.0205 | 1.62 |
| Br a | 0.2262 | 0.9563 | 0.4687 | 0.0141 | 0.0171 | 0.0197 | 0.0169 | 1.34 |
| Br a | 0.1033 | 0.7351 | 0.8162 | 0.0163 | 0.0202 | 0.0317 | 0.0227 | 1.79 |
| Br a | 0.9023 | 0.2519 | 0.1796 | 0.0178 | 0.0187 | 0.0394 | 0.0253 | 2.00 |
| Br a | 0.3784 | 0.8772 | 0.0062 | 0.0113 | 0.0418 | 0.0537 | 0.0356 | 2.81 |
| Br a | 0.5219 | 0.7958 | 0.5318 | 0.0134 | 0.0171 | 0.0205 | 0.0170 | 1.34 |
| Br a | 0.6683 | 0.8778 | 0.3612 | 0.0177 | 0.0187 | 0.0230 | 0.0198 | 1.56 |
| Br a | 0.8114 | 0.0493 | 0.7275 | 0.0118 | 0.0199 | 0.0236 | 0.0184 | 1.45 |
| Sn a | 0.6948 | 0.2034 | 0.6149 | 0.0144 | 0.0200 | 0.0301 | 0.0215 | 1.70 |
| Sn a | 0.5545 | 0.0464 | 0.3872 | 0.0145 | 0.0198 | 0.0304 | 0.0215 | 1.70 |
| Ho a | 0.5202 | 0.1563 | 0.1345 | 0.0112 | 0.0123 | 0.0265 | 0.0167 | 1.31 |
| Gd a | 0.4833 | 0.8414 | 0.8648 | 0.0120 | 0.0126 | 0.0325 | 0.0190 | 1.50 |
| Br a | 0.8614 | 0.9481 | 0.9084 | 0.0163 | 0.0195 | 0.0302 | 0.0220 | 1.74 |
| Br a | 0.4324 | 0.2029 | 0.2744 | 0.0119 | 0.0203 | 0.0245 | 0.0189 | 1.49 |
| Br a | 0.1430 | 0.0563 | 0.0979 | 0.0157 | 0.0183 | 0.0341 | 0.0227 | 1.79 |
| Br a | 0.3172 | 0.1068 | 0.6343 | 0.0169 | 0.0198 | 0.0254 | 0.0207 | 1.64 |
| Br a | 0.4848 | 0.2185 | 0.4690 | 0.0142 | 0.0176 | 0.0219 | 0.0179 | 1.41 |
| Br a | 0.3616 | 0.0037 | 0.8220 | 0.0167 | 0.0202 | 0.0396 | 0.0255 | 2.01 |
| Br a | 0.6354 | 0.0000 | 0.1847 | 0.0155 | 0.0185 | 0.0302 | 0.0214 | 1.69 |
| Br a | 0.6306 | 0.1264 | 0.9953 | 0.0115 | 0.0379 | 0.0622 | 0.0372 | 2.94 |
| Br a | 0.7619 | 0.0300 | 0.5334 | 0.0141 | 0.0171 | 0.0218 | 0.0177 | 1.39 |
| Br a | 0.9327 | 0.1406 | 0.3667 | 0.0176 | 0.0203 | 0.0281 | 0.0220 | 1.74 |

| T (K) | Mean U of Br | Mean U of Gd | Mean U of Ho | Mean U of Sc | Mean U of Sn |
| --- | --- | --- | --- | --- | --- |
| 0 | 0.0027 | 0.0016 | 0.0016 | 0.0025 | 0.0022 |
| 100 | 0.0077 | 0.0060 | 0.0058 | 0.0058 | 0.0075 |
| 200 | 0.0147 | 0.0116 | 0.0112 | 0.0104 | 0.0145 |
| 300 | 0.0218 | 0.0173 | 0.0167 | 0.0153 | 0.0216 |
| 400 | 0.0290 | 0.0230 | 0.0223 | 0.0202 | 0.0288 |
| 600 | 0.0434 | 0.0344 | 0.0333 | 0.0302 | 0.0431 |
| 900 | 0.0650 | 0.0516 | 0.0500 | 0.0451 | 0.0646 |

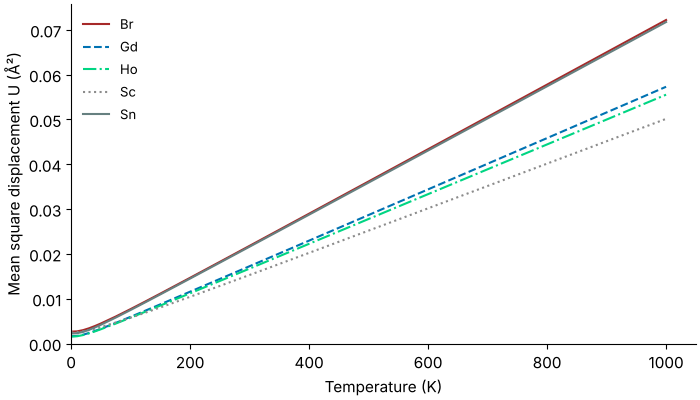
The harmonic mean square displacement along one direction in ordering F1-156, averaged over directions and over each element's atoms. What remains at 0 K is zero-point motion.

#### The strongest X-ray line, worked through

For 1 −1 0, d = 6.4661 Å, so 2θ = 13.68° and sin θ/λ = 0.0773 per Å. Each element's sum is over its atoms in the calculated cell of 60, and holds their phases and thermal factors.

| Element | f (electrons) | Sum, real part | Imaginary part |
| --- | --- | --- | --- |
| Br | 33.39 | −0.221 | −0.291 |
| Gd | 60.97 | −3.555 | −0.593 |
| Ho | 64.10 | −2.927 | 2.097 |
| Sc | 19.19 | −2.602 | −1.491 |
| Sn | 47.65 | −3.939 | −0.002 |

Adding f times each sum gives |F| = 652.1 electrons. The line's strength is |F|² times the number of equivalent reflections, 2, times the Lorentz and polarisation factor (1 + cos²2θ)/(sin²θ·cos θ) = 138.0. Neutrons have the same form without the factor 1 + cos²2θ.

#### Lines

From 2θ = 3.1° to 70°, 253 distinct reflections reach 1% of the strongest for X-rays or for neutrons. These are the 150 strongest. Reflections that overlap are listed apart.

| h k l | d (Å) | 2θ (°) | Equivalents | X-ray F (electrons) | X-ray strength (strongest = 100) | Neutron F (fm) | Neutron strength (strongest = 100) |
| --- | --- | --- | --- | --- | --- | --- | --- |
| 0 0 1 | 18.0040 | 4.90 | 2 | 133.1 | 32.9 | 13.9 | 7.6 |
| 0 1 1 | 11.2864 | 7.83 | 2 | 60.2 | 2.6 | 11.8 | 2.1 |
| 0 0 2 | 9.0020 | 9.82 | 2 | 92.1 | 3.9 | 8.3 | 0.7 |
| 0 2 −1 | 7.2768 | 12.15 | 2 | 129.6 | 5.0 | 18.6 | 2.2 |
| 1 −1 0 | 6.4661 | 13.68 | 2 | 652.1 | 100.0 | 104.8 | 56.1 |
| −1 1 1 | 6.3043 | 14.04 | 2 | 369.7 | 30.5 | 49.1 | 11.7 |
| 0 0 3 | 6.0013 | 14.75 | 2 | 89.0 | 1.6 | 48.6 | 10.4 |
| 1 −1 1 | 5.8880 | 15.03 | 2 | 64.4 | 0.8 | 50.5 | 10.8 |
| −1 1 2 | 5.5407 | 15.98 | 2 | 247.0 | 10.5 | 67.2 | 17.0 |
| 1 −1 2 | 5.0037 | 17.71 | 2 | 285.6 | 11.3 | 64.6 | 12.8 |
| −1 1 3 | 4.6545 | 19.05 | 2 | 126.5 | 1.9 | 57.2 | 8.7 |
| 0 0 4 | 4.5010 | 19.71 | 2 | 640.8 | 45.8 | 111.5 | 31.0 |
| −1 1 4 | 3.8951 | 22.81 | 2 | 384.6 | 12.2 | 49.8 | 4.6 |
| 0 4 −1 | 3.8219 | 23.25 | 2 | 305.9 | 7.4 | 93.3 | 15.7 |
| 1 3 0 | 3.8208 | 23.26 | 2 | 299.4 | 7.1 | 92.2 | 15.3 |
| 0 4 1 | 3.7060 | 23.99 | 2 | 196.6 | 2.9 | 9.2 | 0.1 |
| 1 3 −2 | 3.7060 | 23.99 | 2 | 195.0 | 2.8 | 9.1 | 0.1 |
| 0 4 −2 | 3.6384 | 24.45 | 2 | 263.1 | 4.9 | 30.6 | 1.5 |
| 1 3 1 | 3.6369 | 24.46 | 2 | 277.5 | 5.5 | 32.7 | 1.8 |
| −1 1 5 | 3.2999 | 27.00 | 2 | 210.3 | 2.6 | 17.0 | 0.4 |
| −2 2 1 | 3.2432 | 27.48 | 2 | 300.4 | 5.0 | 87.6 | 10.1 |
| 2 −2 0 | 3.2330 | 27.57 | 2 | 172.9 | 1.7 | 70.4 | 6.5 |
| −2 2 2 | 3.1521 | 28.29 | 2 | 488.4 | 12.5 | 92.2 | 10.5 |
| 1 3 −4 | 3.1342 | 28.45 | 2 | 820.6 | 34.8 | 156.9 | 30.2 |
| 0 4 3 | 3.1336 | 28.46 | 2 | 818.4 | 34.6 | 157.0 | 30.3 |
| 2 −2 1 | 3.1244 | 28.55 | 2 | 220.2 | 2.5 | 78.8 | 7.6 |
| 0 4 −4 | 3.0399 | 29.36 | 2 | 353.3 | 6.0 | 110.4 | 14.1 |
| 1 3 3 | 3.0385 | 29.37 | 2 | 357.3 | 6.2 | 111.4 | 14.3 |
| 1 −1 5 | 3.0117 | 29.64 | 2 | 1097.0 | 56.9 | 215.2 | 52.7 |
| 0 0 6 | 3.0007 | 29.75 | 2 | 151.3 | 1.1 | 49.5 | 2.8 |
| 1 −5 0 | 2.9562 | 30.21 | 2 | 496.4 | 11.2 | 106.5 | 12.4 |
| 2 2 −1 | 2.9551 | 30.22 | 2 | 496.3 | 11.2 | 105.8 | 12.3 |
| 1 −5 1 | 2.9212 | 30.58 | 2 | 373.4 | 6.2 | 110.3 | 13.0 |
| 2 2 0 | 2.9199 | 30.59 | 2 | 362.4 | 5.8 | 108.7 | 12.7 |
| −1 5 1 | 2.9130 | 30.67 | 2 | 441.1 | 8.6 | 61.0 | 4.0 |
| 2 2 −2 | 2.9122 | 30.68 | 2 | 439.8 | 8.5 | 61.9 | 4.1 |
| −1 1 6 | 2.8406 | 31.47 | 2 | 1224.7 | 62.4 | 313.2 | 99.6 |
| 1 −5 2 | 2.8160 | 31.75 | 2 | 1438.0 | 84.4 | 316.4 | 100.0 |
| 2 2 1 | 2.8146 | 31.77 | 2 | 1431.6 | 83.5 | 314.7 | 98.8 |
| −1 5 2 | 2.8012 | 31.92 | 2 | 898.6 | 32.6 | 186.0 | 34.2 |
| 2 2 −3 | 2.8008 | 31.93 | 2 | 910.0 | 33.4 | 188.8 | 35.2 |
| −2 2 4 | 2.7703 | 32.29 | 2 | 367.2 | 5.3 | 43.4 | 1.8 |
| 2 −2 3 | 2.7269 | 32.82 | 2 | 475.8 | 8.6 | 91.5 | 7.9 |
| 1 −5 3 | 2.6612 | 33.65 | 2 | 162.9 | 1.0 | 77.1 | 5.3 |
| 2 2 2 | 2.6599 | 33.67 | 2 | 176.5 | 1.1 | 79.7 | 5.7 |
| −1 5 3 | 2.6426 | 33.89 | 2 | 388.8 | 5.4 | 67.7 | 4.1 |
| 2 2 −4 | 2.6424 | 33.90 | 2 | 397.6 | 5.6 | 68.8 | 4.2 |
| 1 −1 6 | 2.6169 | 34.24 | 2 | 505.3 | 8.8 | 111.2 | 10.7 |
| −2 2 5 | 2.5451 | 35.23 | 2 | 755.1 | 18.6 | 161.3 | 21.4 |
| 1 3 −6 | 2.5362 | 35.36 | 2 | 312.7 | 3.2 | 35.6 | 1.0 |
| 0 4 5 | 2.5355 | 35.37 | 2 | 320.3 | 3.3 | 37.5 | 1.1 |
| 2 −2 4 | 2.5018 | 35.86 | 2 | 449.3 | 6.3 | 76.9 | 4.7 |
| −1 1 7 | 2.4830 | 36.15 | 2 | 391.0 | 4.7 | 116.1 | 10.6 |
| 1 −5 4 | 2.4810 | 36.18 | 2 | 169.7 | 0.9 | 58.6 | 2.7 |
| 2 2 3 | 2.4797 | 36.20 | 2 | 166.1 | 0.8 | 58.3 | 2.7 |
| 0 4 −6 | 2.4576 | 36.53 | 2 | 612.6 | 11.3 | 119.6 | 11.0 |
| 1 3 5 | 2.4566 | 36.55 | 2 | 624.4 | 11.7 | 121.2 | 11.3 |
| 1 3 −7 | 2.2848 | 39.41 | 2 | 784.6 | 15.7 | 171.7 | 19.8 |
| 0 4 6 | 2.2842 | 39.42 | 2 | 782.1 | 15.6 | 171.4 | 19.7 |
| 0 0 8 | 2.2505 | 40.03 | 2 | 674.4 | 11.2 | 141.8 | 13.1 |
| 0 4 −7 | 2.2168 | 40.67 | 2 | 553.4 | 7.3 | 111.5 | 7.9 |
| 1 3 6 | 2.2159 | 40.68 | 2 | 556.6 | 7.3 | 113.1 | 8.1 |
| 2 −6 0 | 2.1866 | 41.25 | 2 | 393.6 | 3.6 | 102.6 | 6.5 |
| 3 1 −1 | 2.1858 | 41.27 | 2 | 386.6 | 3.4 | 101.0 | 6.3 |
| −3 3 1 | 2.1677 | 41.63 | 2 | 412.0 | 3.8 | 85.0 | 4.4 |
| −2 6 2 | 2.1394 | 42.21 | 2 | 511.7 | 5.7 | 97.9 | 5.7 |
| 3 1 −3 | 2.1389 | 42.22 | 2 | 510.1 | 5.7 | 98.4 | 5.7 |
| 1 −5 6 | 2.1153 | 42.71 | 2 | 609.4 | 7.9 | 135.6 | 10.7 |
| 2 2 5 | 2.1143 | 42.73 | 2 | 605.8 | 7.8 | 134.3 | 10.5 |
| 2 −6 2 | 2.1105 | 42.81 | 2 | 624.9 | 8.3 | 135.9 | 10.7 |
| 3 1 1 | 2.1096 | 42.83 | 2 | 623.2 | 8.2 | 135.8 | 10.7 |
| −3 3 3 | 2.1014 | 43.01 | 2 | 341.1 | 2.4 | 77.4 | 3.4 |
| 2 2 −7 | 2.0968 | 43.11 | 2 | 524.3 | 5.7 | 105.1 | 6.3 |
| −1 5 6 | 2.0966 | 43.11 | 2 | 526.1 | 5.8 | 105.2 | 6.3 |
| 2 −2 6 | 2.0905 | 43.24 | 2 | 290.7 | 1.7 | 78.8 | 3.5 |
| 1 −1 8 | 2.0581 | 43.96 | 2 | 403.6 | 3.2 | 82.6 | 3.8 |
| 3 −3 2 | 2.0470 | 44.21 | 2 | 252.5 | 1.3 | 77.3 | 3.3 |
| 1 7 −1 | 2.0200 | 44.83 | 2 | 1537.9 | 45.1 | 377.5 | 76.2 |
| 0 4 −8 | 2.0097 | 45.08 | 2 | 581.3 | 6.4 | 187.5 | 18.6 |
| 1 3 7 | 2.0089 | 45.09 | 2 | 568.7 | 6.1 | 184.7 | 18.1 |
| −2 6 4 | 1.9902 | 45.54 | 2 | 886.2 | 14.4 | 245.7 | 31.4 |
| 3 1 −5 | 1.9899 | 45.55 | 2 | 883.6 | 14.4 | 244.9 | 31.2 |
| −1 1 9 | 1.9717 | 45.99 | 2 | 569.4 | 5.8 | 128.2 | 8.4 |
| 3 −3 3 | 1.9627 | 46.22 | 2 | 1184.6 | 25.0 | 299.9 | 45.6 |
| 2 −6 4 | 1.9442 | 46.68 | 2 | 539.2 | 5.1 | 136.1 | 9.2 |
| −3 3 5 | 1.9435 | 46.70 | 2 | 773.2 | 10.4 | 179.6 | 16.1 |
| 3 1 3 | 1.9434 | 46.70 | 2 | 539.1 | 5.0 | 135.3 | 9.1 |
| 0 8 −1 | 1.9283 | 47.09 | 2 | 488.5 | 4.1 | 99.1 | 4.8 |
| 2 6 −1 | 1.9279 | 47.10 | 2 | 480.1 | 3.9 | 98.3 | 4.7 |
| −2 6 5 | 1.8941 | 47.99 | 2 | 493.8 | 4.0 | 162.9 | 12.6 |
| 3 1 −6 | 1.8940 | 48.00 | 2 | 488.2 | 3.9 | 161.8 | 12.5 |
| 3 −3 4 | 1.8675 | 48.72 | 2 | 140.9 | 0.3 | 74.1 | 2.5 |
| −3 3 6 | 1.8469 | 49.30 | 2 | 459.4 | 3.2 | 111.2 | 5.6 |
| 2 −6 5 | 1.8448 | 49.36 | 2 | 255.4 | 1.0 | 88.2 | 3.5 |
| 3 1 4 | 1.8441 | 49.38 | 2 | 246.7 | 0.9 | 87.1 | 3.4 |
| 1 7 −5 | 1.8432 | 49.41 | 2 | 516.1 | 4.1 | 112.8 | 5.8 |
| 1 7 3 | 1.8427 | 49.42 | 2 | 503.5 | 3.9 | 109.0 | 5.4 |
| 0 4 −9 | 1.8323 | 49.72 | 2 | 750.1 | 8.5 | 210.8 | 19.9 |
| 1 3 8 | 1.8316 | 49.74 | 2 | 751.7 | 8.5 | 211.0 | 19.9 |
| −2 2 9 | 1.7891 | 51.00 | 2 | 578.3 | 4.8 | 134.4 | 7.8 |
| 3 −7 0 | 1.6862 | 54.36 | 2 | 502.7 | 3.1 | 136.1 | 7.2 |
| 4 0 −1 | 1.6857 | 54.38 | 2 | 500.1 | 3.1 | 134.8 | 7.0 |
| 0 8 −6 | 1.6780 | 54.65 | 2 | 768.8 | 7.2 | 181.4 | 12.6 |
| 2 6 4 | 1.6772 | 54.68 | 2 | 758.8 | 7.0 | 179.1 | 12.3 |
| 2 2 −10 | 1.6502 | 55.65 | 2 | 680.2 | 5.4 | 165.4 | 10.2 |
| −1 5 9 | 1.6500 | 55.66 | 2 | 678.5 | 5.4 | 164.7 | 10.1 |
| −3 3 8 | 1.6473 | 55.76 | 2 | 552.9 | 3.5 | 121.3 | 5.5 |
| 2 6 −7 | 1.6463 | 55.79 | 2 | 871.3 | 8.8 | 271.9 | 27.5 |
| 0 8 5 | 1.6461 | 55.80 | 2 | 863.7 | 8.6 | 270.1 | 27.1 |
| 2 −6 7 | 1.6420 | 55.95 | 2 | 528.2 | 3.2 | 111.9 | 4.6 |
| 3 1 6 | 1.6414 | 55.98 | 2 | 518.6 | 3.1 | 109.2 | 4.4 |
| 0 0 11 | 1.6367 | 56.15 | 2 | 643.5 | 4.7 | 166.5 | 10.2 |
| −4 4 1 | 1.6256 | 56.57 | 2 | 543.3 | 3.3 | 130.9 | 6.2 |
| 2 −2 9 | 1.6250 | 56.59 | 2 | 551.1 | 3.4 | 198.0 | 14.2 |
| 3 5 2 | 1.6228 | 56.68 | 2 | 387.5 | 1.7 | 88.0 | 2.8 |
| −3 7 4 | 1.6061 | 57.32 | 2 | 291.7 | 0.9 | 94.5 | 3.2 |
| 4 0 −5 | 1.6058 | 57.33 | 2 | 280.9 | 0.9 | 91.9 | 3.0 |
| −4 4 3 | 1.6047 | 57.38 | 2 | 841.3 | 7.7 | 243.0 | 21.0 |
| 0 8 −7 | 1.5994 | 57.58 | 2 | 381.0 | 1.6 | 100.3 | 3.6 |
| 2 6 5 | 1.5986 | 57.61 | 2 | 359.1 | 1.4 | 92.8 | 3.0 |
| 4 −4 1 | 1.5949 | 57.76 | 2 | 645.0 | 4.5 | 179.6 | 11.3 |
| 3 1 −9 | 1.5921 | 57.87 | 2 | 289.3 | 0.9 | 100.4 | 3.5 |
| −2 6 8 | 1.5921 | 57.87 | 2 | 278.4 | 0.8 | 97.1 | 3.3 |
| −1 9 4 | 1.5823 | 58.27 | 2 | 564.9 | 3.4 | 142.2 | 7.0 |
| 3 5 −6 | 1.5822 | 58.27 | 2 | 565.1 | 3.4 | 141.1 | 6.9 |
| −4 4 4 | 1.5761 | 58.52 | 2 | 298.8 | 0.9 | 121.9 | 5.1 |
| 3 −3 7 | 1.5712 | 58.72 | 2 | 607.4 | 3.8 | 164.9 | 9.3 |
| 2 6 −8 | 1.5671 | 58.88 | 2 | 281.5 | 0.8 | 100.9 | 3.5 |
| 0 8 6 | 1.5668 | 58.90 | 2 | 285.8 | 0.8 | 101.7 | 3.5 |
| 3 −7 4 | 1.5533 | 59.46 | 2 | 293.6 | 0.9 | 87.7 | 2.6 |
| 1 −5 10 | 1.5438 | 59.86 | 2 | 602.6 | 3.6 | 156.5 | 8.2 |
| 2 2 9 | 1.5432 | 59.89 | 2 | 604.6 | 3.6 | 156.5 | 8.2 |
| 2 −2 10 | 1.5058 | 61.53 | 2 | 674.9 | 4.2 | 194.9 | 12.1 |
| 1 7 −9 | 1.5035 | 61.64 | 2 | 515.9 | 2.5 | 126.0 | 5.1 |
| 1 7 7 | 1.5030 | 61.66 | 2 | 519.5 | 2.5 | 125.9 | 5.1 |
| −3 7 7 | 1.4443 | 64.46 | 2 | 455.6 | 1.7 | 120.3 | 4.3 |
| 4 0 −8 | 1.4442 | 64.47 | 2 | 467.3 | 1.8 | 123.5 | 4.6 |
| 1 −5 11 | 1.4373 | 64.81 | 2 | 426.5 | 1.5 | 106.1 | 3.3 |
| 2 2 10 | 1.4369 | 64.84 | 2 | 428.6 | 1.5 | 107.6 | 3.4 |
| 1 −1 12 | 1.4282 | 65.28 | 2 | 472.5 | 1.8 | 125.0 | 4.6 |
| −2 2 12 | 1.4203 | 65.69 | 2 | 500.2 | 2.0 | 188.2 | 10.3 |
| 2 6 −10 | 1.4111 | 66.17 | 2 | 454.0 | 1.6 | 117.3 | 4.0 |
| 0 8 8 | 1.4108 | 66.19 | 2 | 469.1 | 1.7 | 122.1 | 4.3 |
| 2 −10 4 | 1.4080 | 66.34 | 2 | 910.6 | 6.6 | 264.8 | 20.1 |
| 4 4 2 | 1.4073 | 66.37 | 2 | 899.4 | 6.4 | 260.7 | 19.5 |
| −2 10 4 | 1.4006 | 66.73 | 2 | 598.5 | 2.8 | 158.4 | 7.1 |
| 4 4 −6 | 1.4004 | 66.74 | 2 | 599.6 | 2.8 | 159.2 | 7.2 |
| −3 3 11 | 1.3765 | 68.06 | 2 | 359.8 | 1.0 | 121.9 | 4.1 |
| 2 −6 10 | 1.3701 | 68.42 | 2 | 464.7 | 1.6 | 131.4 | 4.7 |
| 3 1 9 | 1.3696 | 68.45 | 2 | 462.0 | 1.6 | 130.6 | 4.7 |

### Ordering F1-1

DFT's static cell, in P-1, has a = 6.743, b = 15.455 and c = 18.135 Å, with α = 93.2°, β = 97.9° and γ = 97.3°. The thermal strain comes from the learned potential's phonons in twelve strained cells. To first order it is the elastic compliance times Σ E·γ/V, where E is a mode's energy with its zero-point part, γ its Grüneisen tensor and V the volume. At 300 K that gives 1.04%, 0.61% and 0.52% along a, b and c. The cell then has a = 6.813, b = 15.549 and c = 18.230 Å, with α = 93.3°, β = 97.6° and γ = 97.5°, which is 2.2% larger in volume. The fractional coordinates are left as DFT's.

#### Thermal motion

An atom of mass m has U = Σ E·e·e*/(m·ω²), averaged over the mesh's wave vectors and summed over the branches, where E is a mode's energy with its zero-point part and e the atom's part of its eigenvector. These come from the learned potential's harmonic phonons, on a mesh of 12×6×4. A finite mesh misses a little of the longest waves' motion. At 300 K the distinct sites have the following, in Å², with B = 8π²U for the mean.

| Element and Wyckoff letter | x | y | z | Least U | Middle | Greatest | Mean U | B |
| --- | --- | --- | --- | --- | --- | --- | --- | --- |
| Sc i | 0.9677 | 0.3378 | 0.8620 | 0.0117 | 0.0126 | 0.0216 | 0.0153 | 1.21 |
| Sc i | 0.7255 | 0.0948 | 0.8611 | 0.0116 | 0.0125 | 0.0214 | 0.0152 | 1.20 |
| Br i | 0.8355 | 0.0684 | 0.7290 | 0.0120 | 0.0188 | 0.0243 | 0.0184 | 1.45 |
| Br i | 0.3361 | 0.4267 | 0.9020 | 0.0165 | 0.0180 | 0.0316 | 0.0220 | 1.74 |
| Br i | 0.4284 | 0.2032 | 0.2738 | 0.0118 | 0.0203 | 0.0242 | 0.0187 | 1.48 |
| Br i | 0.1415 | 0.0535 | 0.0981 | 0.0161 | 0.0190 | 0.0327 | 0.0226 | 1.78 |
| Br i | 0.3288 | 0.1219 | 0.6351 | 0.0169 | 0.0194 | 0.0251 | 0.0205 | 1.62 |
| Br i | 0.4878 | 0.2172 | 0.4694 | 0.0137 | 0.0171 | 0.0198 | 0.0169 | 1.33 |
| Br i | 0.3656 | 0.0005 | 0.8159 | 0.0160 | 0.0190 | 0.0297 | 0.0216 | 1.70 |
| Br i | 0.1478 | 0.5121 | 0.1841 | 0.0160 | 0.0182 | 0.0298 | 0.0214 | 1.69 |
| Br i | 0.6167 | 0.1212 | 0.9947 | 0.0114 | 0.0386 | 0.0605 | 0.0368 | 2.91 |
| Br i | 0.7774 | 0.0442 | 0.5331 | 0.0147 | 0.0178 | 0.0221 | 0.0182 | 1.44 |
| Br i | 0.9304 | 0.1404 | 0.3591 | 0.0182 | 0.0195 | 0.0264 | 0.0214 | 1.69 |
| Br i | 0.0634 | 0.2972 | 0.7299 | 0.0119 | 0.0191 | 0.0237 | 0.0182 | 1.44 |
| Br i | 0.0825 | 0.1893 | 0.9095 | 0.0155 | 0.0164 | 0.0309 | 0.0209 | 1.65 |
| Br i | 0.6568 | 0.4329 | 0.2744 | 0.0119 | 0.0203 | 0.0257 | 0.0193 | 1.52 |
| Br i | 0.3956 | 0.3134 | 0.0879 | 0.0174 | 0.0193 | 0.0312 | 0.0226 | 1.79 |
| Br i | 0.5647 | 0.3603 | 0.6402 | 0.0178 | 0.0201 | 0.0240 | 0.0206 | 1.63 |
| Br i | 0.7240 | 0.4572 | 0.4686 | 0.0145 | 0.0178 | 0.0227 | 0.0183 | 1.45 |
| Br i | 0.6027 | 0.2447 | 0.8201 | 0.0146 | 0.0172 | 0.0346 | 0.0221 | 1.75 |
| Br i | 0.8999 | 0.2534 | 0.1767 | 0.0178 | 0.0187 | 0.0432 | 0.0266 | 2.10 |
| Br i | 0.8706 | 0.3790 | 0.9945 | 0.0114 | 0.0385 | 0.0541 | 0.0347 | 2.74 |
| Br i | 0.0083 | 0.2821 | 0.5324 | 0.0142 | 0.0169 | 0.0196 | 0.0169 | 1.34 |
| Br i | 0.1645 | 0.3773 | 0.3642 | 0.0172 | 0.0190 | 0.0279 | 0.0214 | 1.69 |
| Sn i | 0.5594 | 0.0493 | 0.3865 | 0.0143 | 0.0201 | 0.0303 | 0.0216 | 1.70 |
| Sn i | 0.9398 | 0.4504 | 0.6145 | 0.0143 | 0.0198 | 0.0307 | 0.0216 | 1.70 |
| Gd i | 0.7209 | 0.2004 | 0.6210 | 0.0117 | 0.0160 | 0.0218 | 0.0165 | 1.30 |
| Gd i | 0.7728 | 0.2999 | 0.3811 | 0.0117 | 0.0163 | 0.0224 | 0.0168 | 1.33 |
| Ho i | 0.5166 | 0.1566 | 0.1345 | 0.0115 | 0.0121 | 0.0278 | 0.0171 | 1.35 |
| Ho i | 0.7724 | 0.4113 | 0.1356 | 0.0113 | 0.0123 | 0.0260 | 0.0165 | 1.31 |

| T (K) | Mean U of Sc | Mean U of Br | Mean U of Sn | Mean U of Gd | Mean U of Ho |
| --- | --- | --- | --- | --- | --- |
| 0 | 0.0025 | 0.0027 | 0.0022 | 0.0016 | 0.0016 |
| 100 | 0.0057 | 0.0077 | 0.0075 | 0.0058 | 0.0058 |
| 200 | 0.0104 | 0.0147 | 0.0145 | 0.0112 | 0.0113 |
| 300 | 0.0152 | 0.0218 | 0.0216 | 0.0167 | 0.0168 |
| 400 | 0.0201 | 0.0290 | 0.0287 | 0.0222 | 0.0224 |
| 600 | 0.0300 | 0.0434 | 0.0430 | 0.0332 | 0.0335 |
| 900 | 0.0449 | 0.0650 | 0.0644 | 0.0497 | 0.0503 |

#### The strongest X-ray line, worked through

For 1 −1 0, d = 6.4711 Å, so 2θ = 13.67° and sin θ/λ = 0.0773 per Å. Each element's sum is over its atoms in the calculated cell of 60, and holds their phases and thermal factors.

| Element | f (electrons) | Sum, real part | Imaginary part |
| --- | --- | --- | --- |
| Sc | 19.19 | −2.705 | 0.000 |
| Br | 33.40 | −0.209 | 0.000 |
| Sn | 47.65 | −3.935 | 0.000 |
| Gd | 60.97 | −3.915 | 0.000 |
| Ho | 64.11 | −2.528 | 0.000 |

Adding f times each sum gives |F| = 647.1 electrons. The line's strength is |F|² times the number of equivalent reflections, 2, times the Lorentz and polarisation factor (1 + cos²2θ)/(sin²θ·cos θ) = 138.2. Neutrons have the same form without the factor 1 + cos²2θ.

#### Lines

From 2θ = 3.1° to 70°, 261 distinct reflections reach 1% of the strongest for X-rays or for neutrons. These are the 150 strongest. Reflections that overlap are listed apart.

| h k l | d (Å) | 2θ (°) | Equivalents | X-ray F (electrons) | X-ray strength (strongest = 100) | Neutron F (fm) | Neutron strength (strongest = 100) |
| --- | --- | --- | --- | --- | --- | --- | --- |
| 0 0 1 | 18.0187 | 4.90 | 2 | 110.4 | 23.0 | 14.2 | 8.0 |
| 0 1 −1 | 12.1594 | 7.26 | 2 | 59.1 | 3.0 | 11.2 | 2.2 |
| 0 1 1 | 11.2793 | 7.83 | 2 | 87.9 | 5.7 | 15.6 | 3.8 |
| 0 1 −2 | 8.0438 | 10.99 | 2 | 103.9 | 4.0 | 17.3 | 2.4 |
| 0 2 0 | 7.6861 | 11.50 | 2 | 87.9 | 2.6 | 11.7 | 1.0 |
| 0 1 2 | 7.5274 | 11.75 | 2 | 98.6 | 3.2 | 15.5 | 1.7 |
| 1 −1 0 | 6.4711 | 13.67 | 2 | 647.1 | 100.0 | 104.9 | 56.5 |
| −1 1 1 | 6.3028 | 14.04 | 2 | 355.8 | 28.6 | 44.5 | 9.6 |
| 0 0 3 | 6.0062 | 14.74 | 2 | 74.8 | 1.1 | 49.9 | 11.0 |
| 1 −1 1 | 5.8979 | 15.01 | 2 | 73.6 | 1.1 | 53.8 | 12.4 |
| −1 1 2 | 5.5364 | 16.00 | 2 | 250.3 | 10.9 | 68.6 | 17.8 |
| 1 −1 2 | 5.0141 | 17.67 | 2 | 287.8 | 11.7 | 66.0 | 13.5 |
| −1 1 3 | 4.6505 | 19.07 | 2 | 131.5 | 2.1 | 60.6 | 9.8 |
| 0 0 4 | 4.5047 | 19.69 | 2 | 640.6 | 46.4 | 111.6 | 31.3 |
| −1 1 4 | 3.8922 | 22.83 | 2 | 374.7 | 11.7 | 50.5 | 4.8 |
| 1 3 0 | 3.8187 | 23.27 | 2 | 312.6 | 7.8 | 95.6 | 16.6 |
| 0 4 −1 | 3.8181 | 23.28 | 2 | 299.5 | 7.2 | 93.6 | 15.9 |
| 1 3 1 | 3.6361 | 24.46 | 2 | 258.0 | 4.8 | 30.0 | 1.5 |
| 0 4 −2 | 3.6359 | 24.46 | 2 | 262.0 | 4.9 | 30.7 | 1.6 |
| 1 −1 4 | 3.5287 | 25.22 | 2 | 195.4 | 2.6 | 19.7 | 0.6 |
| −2 2 1 | 3.2440 | 27.47 | 2 | 283.8 | 4.5 | 85.8 | 9.7 |
| 2 −2 0 | 3.2356 | 27.55 | 2 | 164.3 | 1.5 | 71.8 | 6.8 |
| −2 2 2 | 3.1514 | 28.30 | 2 | 486.7 | 12.5 | 90.7 | 10.3 |
| 1 3 −4 | 3.1322 | 28.47 | 2 | 812.7 | 34.5 | 154.5 | 29.5 |
| 0 4 3 | 3.1310 | 28.48 | 2 | 825.7 | 35.6 | 156.9 | 30.3 |
| 2 −2 1 | 3.1284 | 28.51 | 2 | 200.5 | 2.1 | 79.9 | 7.8 |
| 0 4 −4 | 3.0398 | 29.36 | 2 | 360.9 | 6.4 | 113.2 | 14.9 |
| 1 3 3 | 3.0396 | 29.36 | 2 | 353.5 | 6.1 | 112.4 | 14.7 |
| 1 −1 5 | 3.0176 | 29.58 | 2 | 1094.5 | 57.7 | 213.5 | 52.3 |
| 0 0 6 | 3.0031 | 29.73 | 2 | 136.7 | 0.9 | 50.1 | 2.9 |
| 2 2 −1 | 2.9551 | 30.22 | 2 | 497.8 | 11.4 | 105.2 | 12.2 |
| 1 −5 0 | 2.9539 | 30.23 | 2 | 488.1 | 11.0 | 104.2 | 12.0 |
| 2 2 0 | 2.9211 | 30.58 | 2 | 376.0 | 6.3 | 114.6 | 14.2 |
| 1 −5 1 | 2.9200 | 30.59 | 2 | 373.4 | 6.2 | 114.5 | 14.1 |
| 2 2 −2 | 2.9113 | 30.68 | 2 | 439.4 | 8.6 | 62.4 | 4.2 |
| −1 5 1 | 2.9100 | 30.70 | 2 | 439.5 | 8.6 | 62.2 | 4.1 |
| −1 1 6 | 2.8394 | 31.48 | 2 | 1221.7 | 62.9 | 312.4 | 99.6 |
| 2 2 1 | 2.8167 | 31.74 | 2 | 1429.4 | 84.6 | 314.7 | 99.6 |
| 1 −5 2 | 2.8159 | 31.75 | 2 | 1435.8 | 85.3 | 315.5 | 100.0 |
| 2 2 −3 | 2.7993 | 31.94 | 2 | 889.6 | 32.3 | 185.2 | 34.1 |
| −1 5 2 | 2.7980 | 31.96 | 2 | 901.3 | 33.1 | 187.5 | 34.9 |
| −2 2 4 | 2.7682 | 32.31 | 2 | 350.4 | 4.9 | 44.2 | 1.9 |
| 2 −2 3 | 2.7321 | 32.75 | 2 | 468.7 | 8.5 | 89.5 | 7.6 |
| 2 2 2 | 2.6626 | 33.63 | 2 | 165.8 | 1.0 | 78.3 | 5.5 |
| 1 −5 3 | 2.6621 | 33.64 | 2 | 163.4 | 1.0 | 78.4 | 5.5 |
| 2 2 −4 | 2.6407 | 33.92 | 2 | 371.8 | 5.0 | 61.6 | 3.4 |
| −1 5 3 | 2.6394 | 33.94 | 2 | 382.9 | 5.3 | 63.9 | 3.6 |
| 1 −1 6 | 2.6217 | 34.17 | 2 | 486.0 | 8.3 | 109.8 | 10.6 |
| −2 2 5 | 2.5429 | 35.27 | 2 | 763.7 | 19.2 | 162.9 | 22.0 |
| 1 3 −6 | 2.5354 | 35.37 | 2 | 304.4 | 3.0 | 37.7 | 1.2 |
| 0 4 5 | 2.5345 | 35.39 | 2 | 301.1 | 3.0 | 36.9 | 1.1 |
| 2 −2 4 | 2.5070 | 35.79 | 2 | 431.5 | 5.9 | 76.7 | 4.7 |
| 2 2 3 | 2.4828 | 36.15 | 2 | 151.2 | 0.7 | 59.6 | 2.8 |
| 1 −5 4 | 2.4825 | 36.15 | 2 | 164.9 | 0.8 | 62.0 | 3.0 |
| −1 1 7 | 2.4823 | 36.16 | 2 | 411.5 | 5.3 | 123.5 | 12.1 |
| 0 4 −6 | 2.4586 | 36.52 | 2 | 618.7 | 11.7 | 122.0 | 11.5 |
| 1 3 5 | 2.4583 | 36.52 | 2 | 604.6 | 11.1 | 118.9 | 11.0 |
| 1 3 −7 | 2.2844 | 39.41 | 2 | 789.6 | 16.1 | 172.4 | 20.1 |
| 0 4 6 | 2.2837 | 39.43 | 2 | 789.7 | 16.1 | 173.0 | 20.2 |
| 0 0 8 | 2.2523 | 40.00 | 2 | 682.2 | 11.6 | 144.4 | 13.7 |
| 0 4 −7 | 2.2180 | 40.64 | 2 | 542.0 | 7.1 | 109.3 | 7.6 |
| 1 3 6 | 2.2176 | 40.65 | 2 | 522.8 | 6.6 | 105.4 | 7.1 |
| 3 1 −1 | 2.1868 | 41.25 | 2 | 399.4 | 3.7 | 102.1 | 6.5 |
| 2 −6 0 | 2.1860 | 41.27 | 2 | 395.5 | 3.6 | 102.0 | 6.5 |
| −3 3 1 | 2.1686 | 41.61 | 2 | 395.6 | 3.6 | 82.6 | 4.2 |
| 3 1 −3 | 2.1387 | 42.22 | 2 | 498.5 | 5.5 | 100.1 | 6.0 |
| −2 6 2 | 2.1378 | 42.24 | 2 | 509.9 | 5.7 | 101.9 | 6.2 |
| 2 2 5 | 2.1174 | 42.67 | 2 | 607.7 | 8.0 | 134.9 | 10.7 |
| 1 −5 6 | 2.1174 | 42.67 | 2 | 618.3 | 8.3 | 136.7 | 11.0 |
| 3 1 1 | 2.1119 | 42.78 | 2 | 610.8 | 8.0 | 135.4 | 10.7 |
| 2 −6 2 | 2.1112 | 42.80 | 2 | 624.8 | 8.4 | 137.7 | 11.1 |
| −3 3 3 | 2.1009 | 43.02 | 2 | 349.6 | 2.6 | 77.9 | 3.5 |
| 2 2 −7 | 2.0955 | 43.14 | 2 | 512.3 | 5.5 | 104.1 | 6.2 |
| 2 −2 6 | 2.0949 | 43.15 | 2 | 284.1 | 1.7 | 77.7 | 3.5 |
| −1 5 6 | 2.0946 | 43.15 | 2 | 526.0 | 5.8 | 107.4 | 6.6 |
| 1 −1 8 | 2.0615 | 43.88 | 2 | 402.1 | 3.3 | 82.1 | 3.8 |
| 3 −3 2 | 2.0499 | 44.14 | 2 | 254.8 | 1.3 | 82.8 | 3.8 |
| 1 7 −1 | 2.0179 | 44.88 | 2 | 1541.2 | 45.8 | 378.6 | 77.0 |
| 0 4 −8 | 2.0109 | 45.05 | 2 | 568.4 | 6.2 | 185.1 | 18.3 |
| 1 3 7 | 2.0106 | 45.05 | 2 | 570.1 | 6.2 | 186.1 | 18.5 |
| 3 1 −5 | 1.9889 | 45.57 | 2 | 885.1 | 14.6 | 243.7 | 31.1 |
| −2 6 4 | 1.9880 | 45.59 | 2 | 878.0 | 14.3 | 242.9 | 30.8 |
| −1 1 9 | 1.9715 | 46.00 | 2 | 565.3 | 5.8 | 124.8 | 8.0 |
| 3 −3 3 | 1.9660 | 46.14 | 2 | 1179.0 | 25.2 | 298.3 | 45.6 |
| 3 1 3 | 1.9463 | 46.63 | 2 | 553.0 | 5.4 | 137.3 | 9.5 |
| 2 −6 4 | 1.9460 | 46.64 | 2 | 544.0 | 5.2 | 135.5 | 9.2 |
| −3 3 5 | 1.9422 | 46.73 | 2 | 755.8 | 10.0 | 179.0 | 16.0 |
| 2 6 −1 | 1.9266 | 47.13 | 2 | 470.8 | 3.8 | 97.2 | 4.7 |
| 0 8 −1 | 1.9262 | 47.15 | 2 | 487.0 | 4.1 | 100.3 | 5.0 |
| 3 1 −6 | 1.8928 | 48.03 | 2 | 505.8 | 4.2 | 170.4 | 13.9 |
| −2 6 5 | 1.8920 | 48.05 | 2 | 518.4 | 4.4 | 173.5 | 14.4 |
| 3 1 4 | 1.8471 | 49.29 | 2 | 259.2 | 1.0 | 91.4 | 3.8 |
| 2 −6 5 | 1.8469 | 49.30 | 2 | 250.8 | 1.0 | 89.5 | 3.7 |
| −3 3 6 | 1.8455 | 49.34 | 2 | 450.1 | 3.1 | 103.6 | 4.9 |
| 1 7 −5 | 1.8417 | 49.45 | 2 | 504.6 | 3.9 | 109.4 | 5.4 |
| 1 7 3 | 1.8414 | 49.46 | 2 | 508.1 | 4.0 | 110.9 | 5.6 |
| 0 4 −9 | 1.8335 | 49.68 | 2 | 760.2 | 8.8 | 215.6 | 21.0 |
| 1 3 8 | 1.8333 | 49.69 | 2 | 772.1 | 9.1 | 218.0 | 21.4 |
| −2 2 9 | 1.7879 | 51.04 | 2 | 584.5 | 4.9 | 136.9 | 8.1 |
| 3 −3 5 | 1.7713 | 51.56 | 2 | 164.6 | 0.4 | 77.9 | 2.6 |
| 4 0 −1 | 1.6868 | 54.34 | 2 | 494.1 | 3.0 | 132.5 | 6.8 |
| 3 −7 0 | 1.6863 | 54.36 | 2 | 508.1 | 3.2 | 136.1 | 7.2 |
| 0 8 −6 | 1.6774 | 54.67 | 2 | 757.8 | 7.1 | 177.8 | 12.2 |
| 2 6 4 | 1.6774 | 54.68 | 2 | 769.8 | 7.3 | 181.3 | 12.7 |
| 2 2 −10 | 1.6495 | 55.68 | 2 | 680.9 | 5.5 | 163.3 | 10.0 |
| −1 5 9 | 1.6490 | 55.70 | 2 | 684.5 | 5.5 | 164.6 | 10.2 |
| −3 3 8 | 1.6459 | 55.81 | 2 | 550.4 | 3.6 | 119.0 | 5.3 |
| 2 6 −7 | 1.6451 | 55.84 | 2 | 873.9 | 9.0 | 271.5 | 27.5 |
| 0 8 5 | 1.6445 | 55.86 | 2 | 865.8 | 8.8 | 271.3 | 27.5 |
| 3 1 6 | 1.6444 | 55.86 | 2 | 516.2 | 3.1 | 108.9 | 4.4 |
| 2 −6 7 | 1.6443 | 55.87 | 2 | 514.0 | 3.1 | 107.5 | 4.3 |
| 0 0 11 | 1.6381 | 56.10 | 2 | 645.9 | 4.8 | 165.2 | 10.1 |
| −1 1 11 | 1.6289 | 56.45 | 2 | 257.7 | 0.8 | 84.5 | 2.6 |
| 2 −2 9 | 1.6283 | 56.47 | 2 | 546.8 | 3.4 | 197.9 | 14.4 |
| −4 4 1 | 1.6265 | 56.54 | 2 | 535.2 | 3.3 | 134.6 | 6.6 |
| 1 −9 4 | 1.6230 | 56.67 | 2 | 378.5 | 1.6 | 85.8 | 2.7 |
| 4 0 −5 | 1.6054 | 57.35 | 2 | 307.1 | 1.0 | 101.1 | 3.7 |
| −3 7 4 | 1.6048 | 57.37 | 2 | 298.8 | 1.0 | 99.2 | 3.5 |
| −4 4 3 | 1.6047 | 57.38 | 2 | 833.4 | 7.7 | 238.9 | 20.4 |
| 0 8 −7 | 1.5991 | 57.59 | 2 | 346.9 | 1.3 | 94.0 | 3.1 |
| 2 6 5 | 1.5990 | 57.60 | 2 | 369.6 | 1.5 | 98.6 | 3.5 |
| 4 −4 1 | 1.5966 | 57.69 | 2 | 652.1 | 4.6 | 178.6 | 11.3 |
| 3 1 −9 | 1.5910 | 57.92 | 2 | 286.5 | 0.9 | 98.8 | 3.4 |
| −2 6 8 | 1.5905 | 57.94 | 2 | 284.0 | 0.9 | 99.1 | 3.5 |
| 3 5 −6 | 1.5810 | 58.31 | 2 | 569.0 | 3.4 | 142.7 | 7.1 |
| −1 9 4 | 1.5803 | 58.34 | 2 | 575.4 | 3.5 | 144.1 | 7.2 |
| −4 4 4 | 1.5757 | 58.53 | 2 | 322.3 | 1.1 | 132.6 | 6.1 |
| 3 −3 7 | 1.5745 | 58.58 | 2 | 616.2 | 4.0 | 166.2 | 9.6 |
| 2 6 −8 | 1.5661 | 58.93 | 2 | 283.9 | 0.8 | 104.6 | 3.8 |
| 0 8 6 | 1.5655 | 58.95 | 2 | 309.4 | 1.0 | 110.4 | 4.2 |
| 1 −5 10 | 1.5457 | 59.78 | 2 | 616.3 | 3.8 | 159.1 | 8.5 |
| 2 2 9 | 1.5456 | 59.79 | 2 | 614.1 | 3.8 | 159.4 | 8.5 |
| 2 −2 10 | 1.5088 | 61.40 | 2 | 684.0 | 4.4 | 197.6 | 12.6 |
| 1 7 −9 | 1.5031 | 61.66 | 2 | 517.6 | 2.5 | 126.2 | 5.1 |
| 1 7 7 | 1.5027 | 61.67 | 2 | 519.7 | 2.5 | 127.7 | 5.2 |
| 4 0 −8 | 1.4432 | 64.52 | 2 | 461.5 | 1.8 | 123.4 | 4.6 |
| −3 7 7 | 1.4428 | 64.54 | 2 | 468.6 | 1.9 | 125.0 | 4.7 |
| 1 −5 11 | 1.4391 | 64.72 | 2 | 429.4 | 1.6 | 103.9 | 3.2 |
| 2 2 10 | 1.4391 | 64.73 | 2 | 419.8 | 1.5 | 102.4 | 3.1 |
| 1 −1 12 | 1.4302 | 65.17 | 2 | 479.3 | 1.9 | 126.5 | 4.7 |
| −2 2 12 | 1.4197 | 65.72 | 2 | 463.0 | 1.8 | 177.8 | 9.2 |
| 2 6 −10 | 1.4104 | 66.21 | 2 | 462.6 | 1.7 | 117.5 | 4.0 |
| 0 8 8 | 1.4099 | 66.23 | 2 | 450.4 | 1.6 | 114.8 | 3.8 |
| 4 4 2 | 1.4083 | 66.32 | 2 | 890.0 | 6.3 | 259.1 | 19.4 |
| 2 −10 4 | 1.4079 | 66.34 | 2 | 913.5 | 6.7 | 264.3 | 20.2 |
| 4 4 −6 | 1.3997 | 66.78 | 2 | 566.0 | 2.5 | 153.3 | 6.7 |
| −2 10 4 | 1.3990 | 66.82 | 2 | 600.2 | 2.8 | 162.1 | 7.5 |
| −3 3 11 | 1.3754 | 68.12 | 2 | 384.0 | 1.1 | 126.4 | 4.4 |
| 3 1 9 | 1.3722 | 68.30 | 2 | 452.6 | 1.5 | 128.1 | 4.6 |
| 2 −6 10 | 1.3722 | 68.30 | 2 | 465.1 | 1.6 | 130.6 | 4.7 |

### Limits

As a test, six supercells were drawn from the harmonic phonons' own distribution of displacements, with zero-point motion. This is the rms force that the harmonic constants miss in them, as a share of the whole, at the first of 100, 300 and 600 K where it passes 40%. The test's supercell is smaller than the phonons', and has harmonic constants of its own. A large share need not shift an element's mean frequency much.

| T (K) | All atoms of ordering F1-156 | Br | Gd | Ho | Sc | Sn |
| --- | --- | --- | --- | --- | --- | --- |
| 600 | 38% | 37% | 39% | 37% | 36% | 47% |

| T (K) | All atoms of ordering F1-1 | Sc | Br | Sn | Gd | Ho |
| --- | --- | --- | --- | --- | --- | --- |
| 600 | 37% | 35% | 37% | 45% | 35% | 33% |

Texture, absorption, anomalous scattering and diffuse scattering are left out. Each ordering is periodic, so lines that come only from its order would be weaker, broader or absent in a disordered sample. The neutron pattern is the nuclei's alone, with no magnetic lines. Neutrons are strongly absorbed by natural Gd, and that absorption is left out. For Sn in ordering F1-156 47% of the rms force isn't harmonic at 600 K, so that element's motion is rough from there. For Sn in ordering F1-1 45% of the rms force isn't harmonic at 600 K, so that element's motion is rough from there. No separate long-range electric term is added to the phonons, so the splitting of longitudinal from transverse optical modes is missing at Γ and rough near it.

DFT did not finish relaxing ordering F1-156, so its peaks' angles, and their shifts in the learned potential's cell, are for a cell that isn't at DFT's minimum.

## Local structure and the atoms' vibrations of polymorph F1

The phonons here are calculated in the learned interatomic potential that was used for the structure search.

Total scattering and X-ray absorption fine structure see distances between atoms, blurred by vibration. Neighbours tend to move together, so the blur is less than their separate motions would give. For two atoms joined by the unit vector d, the mean square relative displacement is σ² = d·U₁·d + d·U₂·d − 2⟨(d·u₁)(d·u₂)⟩, where U is an atom's own mean square displacement and the last term is summed over all the phonons with their phases.

Polymorph F1 is an ensemble of orderings. This covers ordering F1-156 (P1, 60 atoms) and ordering F1-1 (P-1, 60 atoms), which stand for 53% and 44% of its weight at 300 K, each for itself and for any uncalculated orderings that are assigned to it.

### Ordering F1-156

The phonons are the learned potential's, from a supercell of 1320 atoms and a mesh of 12×6×4 wave vectors. Distances are those of its static structure, with no thermal expansion.

#### Near contacts

Each row is a set of contacts that symmetry makes equal, in the first shell of its two elements. Two elements are listed if their shortest distance is within 1.25 times the larger of their nearest-neighbour distances. A shell ends at the widest gap in their distances that begins within 1.35 times the shortest. σ² is in Å². The last column is the share of the two atoms' separate motion at 300 K that their moving together removes.

| Pair | Length (Å) | In the primitive cell | σ² at 20 K | σ² at 100 K | σ² at 200 K | σ² at 300 K | σ² at 450 K | σ² at 600 K | Correlation |
| --- | --- | --- | --- | --- | --- | --- | --- | --- | --- |
| Sc–Br | 2.612 | 1 | 0.0026 | 0.0030 | 0.0042 | 0.0058 | 0.0083 | 0.0109 | 77% |
| Sc–Br | 2.612 | 1 | 0.0026 | 0.0030 | 0.0042 | 0.0058 | 0.0083 | 0.0109 | 77% |
| Sc–Br | 2.614 | 1 | 0.0026 | 0.0030 | 0.0043 | 0.0059 | 0.0084 | 0.0111 | 77% |
| Sc–Br | 2.617 | 1 | 0.0026 | 0.0031 | 0.0044 | 0.0061 | 0.0087 | 0.0114 | 76% |
| Sc–Br | 2.634 | 1 | 0.0028 | 0.0032 | 0.0048 | 0.0066 | 0.0095 | 0.0125 | 73% |
| Sc–Br | 2.638 | 1 | 0.0028 | 0.0033 | 0.0048 | 0.0066 | 0.0095 | 0.0125 | 73% |
| Sc–Br | 2.640 | 1 | 0.0027 | 0.0031 | 0.0045 | 0.0061 | 0.0088 | 0.0116 | 81% |
| Sc–Br | 2.644 | 1 | 0.0027 | 0.0032 | 0.0046 | 0.0064 | 0.0092 | 0.0121 | 80% |
| Sc–Br | 2.646 | 1 | 0.0028 | 0.0034 | 0.0050 | 0.0069 | 0.0100 | 0.0131 | 72% |
| Sc–Br | 2.647 | 1 | 0.0028 | 0.0033 | 0.0049 | 0.0068 | 0.0099 | 0.0130 | 72% |
| Sc–Br | 2.650 | 1 | 0.0028 | 0.0033 | 0.0048 | 0.0066 | 0.0096 | 0.0126 | 80% |
| Sc–Br | 2.650 | 1 | 0.0028 | 0.0033 | 0.0049 | 0.0068 | 0.0098 | 0.0129 | 80% |
| Sc–Br | 2.651 | 1 | 0.0027 | 0.0032 | 0.0046 | 0.0064 | 0.0092 | 0.0122 | 80% |
| Sc–Br | 2.653 | 1 | 0.0027 | 0.0032 | 0.0047 | 0.0065 | 0.0094 | 0.0123 | 80% |
| Sc–Br | 2.653 | 1 | 0.0028 | 0.0033 | 0.0049 | 0.0067 | 0.0097 | 0.0128 | 80% |
| Sc–Br | 2.654 | 1 | 0.0028 | 0.0033 | 0.0049 | 0.0067 | 0.0097 | 0.0128 | 79% |
| Sc–Br | 2.655 | 1 | 0.0028 | 0.0033 | 0.0048 | 0.0067 | 0.0097 | 0.0127 | 79% |
| Sc–Br | 2.659 | 1 | 0.0029 | 0.0034 | 0.0050 | 0.0069 | 0.0100 | 0.0132 | 79% |
| Sc–Br | 2.665 | 1 | 0.0028 | 0.0033 | 0.0050 | 0.0069 | 0.0100 | 0.0131 | 79% |
| Sc–Br | 2.670 | 1 | 0.0029 | 0.0034 | 0.0051 | 0.0071 | 0.0103 | 0.0135 | 78% |
| Sc–Br | 2.671 | 1 | 0.0029 | 0.0034 | 0.0051 | 0.0071 | 0.0103 | 0.0136 | 78% |
| Sc–Br | 2.673 | 1 | 0.0029 | 0.0034 | 0.0051 | 0.0071 | 0.0103 | 0.0135 | 78% |
| Sc–Br | 2.673 | 1 | 0.0029 | 0.0035 | 0.0052 | 0.0072 | 0.0104 | 0.0137 | 78% |
| Sc–Br | 2.677 | 1 | 0.0029 | 0.0035 | 0.0053 | 0.0074 | 0.0107 | 0.0140 | 77% |
| Sn–Br | 2.811 | 1 | 0.0027 | 0.0039 | 0.0067 | 0.0097 | 0.0144 | 0.0191 | 76% |
| Sn–Br | 2.814 | 1 | 0.0027 | 0.0040 | 0.0068 | 0.0099 | 0.0146 | 0.0194 | 75% |
| Sn–Br | 2.815 | 1 | 0.0027 | 0.0040 | 0.0068 | 0.0098 | 0.0145 | 0.0192 | 76% |
| Sn–Br | 2.816 | 1 | 0.0027 | 0.0040 | 0.0067 | 0.0098 | 0.0144 | 0.0191 | 73% |
| Sn–Br | 2.820 | 1 | 0.0027 | 0.0040 | 0.0069 | 0.0100 | 0.0148 | 0.0196 | 75% |
| Sn–Br | 2.821 | 1 | 0.0027 | 0.0040 | 0.0068 | 0.0099 | 0.0146 | 0.0193 | 73% |
| Sn–Br | 2.827 | 1 | 0.0028 | 0.0041 | 0.0071 | 0.0103 | 0.0153 | 0.0202 | 74% |
| Sn–Br | 2.828 | 1 | 0.0028 | 0.0041 | 0.0071 | 0.0103 | 0.0152 | 0.0202 | 72% |
| Sn–Br | 2.828 | 1 | 0.0028 | 0.0042 | 0.0072 | 0.0105 | 0.0155 | 0.0206 | 74% |
| Sn–Br | 2.832 | 1 | 0.0028 | 0.0042 | 0.0071 | 0.0104 | 0.0153 | 0.0203 | 72% |
| Sn–Br | 2.842 | 1 | 0.0029 | 0.0044 | 0.0076 | 0.0111 | 0.0165 | 0.0218 | 74% |
| Sn–Br | 2.845 | 1 | 0.0029 | 0.0045 | 0.0078 | 0.0113 | 0.0167 | 0.0222 | 73% |
| Sn–Br | 3.060 | 1 | 0.0037 | 0.0067 | 0.0123 | 0.0180 | 0.0268 | 0.0357 | 56% |
| Sn–Br | 3.068 | 1 | 0.0037 | 0.0069 | 0.0126 | 0.0186 | 0.0277 | 0.0368 | 54% |
| Sn–Br | 3.068 | 1 | 0.0037 | 0.0066 | 0.0121 | 0.0178 | 0.0264 | 0.0351 | 56% |
| Sn–Br | 3.075 | 1 | 0.0037 | 0.0068 | 0.0124 | 0.0183 | 0.0271 | 0.0361 | 54% |
| Sn–Br | 3.100 | 1 | 0.0038 | 0.0070 | 0.0128 | 0.0189 | 0.0281 | 0.0373 | 53% |
| Sn–Br | 3.101 | 1 | 0.0038 | 0.0071 | 0.0129 | 0.0191 | 0.0284 | 0.0377 | 53% |
| Sn–Br | 3.112 | 1 | 0.0038 | 0.0071 | 0.0130 | 0.0191 | 0.0285 | 0.0378 | 53% |
| Sn–Br | 3.113 | 1 | 0.0038 | 0.0071 | 0.0131 | 0.0193 | 0.0287 | 0.0381 | 52% |
| Sn–Br | 3.324 | 1 | 0.0041 | 0.0079 | 0.0146 | 0.0216 | 0.0322 | 0.0428 | 44% |
| Sn–Br | 3.347 | 1 | 0.0042 | 0.0083 | 0.0153 | 0.0226 | 0.0337 | 0.0448 | 44% |
| Sn–Br | 3.354 | 1 | 0.0042 | 0.0085 | 0.0157 | 0.0232 | 0.0346 | 0.0460 | 42% |
| Sn–Br | 3.367 | 1 | 0.0043 | 0.0087 | 0.0162 | 0.0240 | 0.0358 | 0.0476 | 42% |
| Sn–Br | 3.368 | 1 | 0.0042 | 0.0085 | 0.0158 | 0.0233 | 0.0348 | 0.0463 | 42% |
| Sn–Br | 3.369 | 1 | 0.0043 | 0.0087 | 0.0161 | 0.0238 | 0.0354 | 0.0471 | 43% |
| Sn–Br | 3.388 | 1 | 0.0043 | 0.0085 | 0.0158 | 0.0234 | 0.0349 | 0.0464 | 42% |
| Sn–Br | 3.389 | 1 | 0.0042 | 0.0085 | 0.0157 | 0.0233 | 0.0347 | 0.0461 | 41% |
| Gd–Br | 2.783 | 1 | 0.0019 | 0.0025 | 0.0041 | 0.0058 | 0.0085 | 0.0112 | 76% |
| Gd–Br | 2.787 | 1 | 0.0019 | 0.0024 | 0.0038 | 0.0055 | 0.0080 | 0.0105 | 78% |
| Gd–Br | 2.817 | 1 | 0.0021 | 0.0028 | 0.0046 | 0.0066 | 0.0098 | 0.0129 | 81% |
| Gd–Br | 2.817 | 1 | 0.0021 | 0.0028 | 0.0045 | 0.0065 | 0.0096 | 0.0127 | 82% |
| Gd–Br | 2.818 | 1 | 0.0021 | 0.0029 | 0.0047 | 0.0067 | 0.0099 | 0.0130 | 81% |
| Gd–Br | 2.819 | 1 | 0.0021 | 0.0028 | 0.0046 | 0.0066 | 0.0097 | 0.0129 | 81% |
| Gd–Br | 2.822 | 1 | 0.0021 | 0.0028 | 0.0046 | 0.0067 | 0.0098 | 0.0129 | 81% |
| Gd–Br | 2.827 | 1 | 0.0022 | 0.0029 | 0.0048 | 0.0069 | 0.0101 | 0.0134 | 81% |
| Gd–Br | 2.843 | 1 | 0.0022 | 0.0029 | 0.0048 | 0.0069 | 0.0101 | 0.0134 | 83% |
| Gd–Br | 2.847 | 1 | 0.0022 | 0.0029 | 0.0047 | 0.0068 | 0.0100 | 0.0132 | 83% |
| Gd–Br | 2.847 | 1 | 0.0022 | 0.0029 | 0.0048 | 0.0069 | 0.0101 | 0.0134 | 83% |
| Gd–Br | 2.855 | 1 | 0.0022 | 0.0030 | 0.0049 | 0.0070 | 0.0103 | 0.0136 | 83% |
| Gd–Br | 2.878 | 1 | 0.0023 | 0.0032 | 0.0054 | 0.0078 | 0.0115 | 0.0152 | 76% |
| Gd–Br | 2.879 | 1 | 0.0023 | 0.0032 | 0.0053 | 0.0077 | 0.0113 | 0.0149 | 75% |
| Gd–Br | 2.885 | 1 | 0.0023 | 0.0033 | 0.0056 | 0.0080 | 0.0119 | 0.0157 | 76% |
| Gd–Br | 2.891 | 1 | 0.0023 | 0.0033 | 0.0056 | 0.0081 | 0.0120 | 0.0159 | 75% |
| Gd–Br | 2.901 | 1 | 0.0024 | 0.0034 | 0.0057 | 0.0083 | 0.0122 | 0.0162 | 74% |
| Gd–Br | 2.907 | 1 | 0.0024 | 0.0035 | 0.0060 | 0.0087 | 0.0128 | 0.0170 | 74% |
| Gd–Br | 2.968 | 1 | 0.0026 | 0.0040 | 0.0070 | 0.0101 | 0.0150 | 0.0199 | 69% |
| Gd–Br | 2.978 | 1 | 0.0027 | 0.0041 | 0.0071 | 0.0104 | 0.0154 | 0.0204 | 69% |
| Gd–Br | 2.979 | 1 | 0.0027 | 0.0043 | 0.0076 | 0.0110 | 0.0164 | 0.0217 | 64% |
| Gd–Br | 2.980 | 1 | 0.0027 | 0.0042 | 0.0074 | 0.0108 | 0.0159 | 0.0211 | 67% |
| Gd–Br | 2.980 | 1 | 0.0027 | 0.0042 | 0.0074 | 0.0107 | 0.0159 | 0.0211 | 67% |
| Gd–Br | 2.990 | 1 | 0.0028 | 0.0047 | 0.0082 | 0.0120 | 0.0179 | 0.0237 | 62% |
| Gd–Br | 2.994 | 1 | 0.0027 | 0.0043 | 0.0076 | 0.0111 | 0.0164 | 0.0218 | 66% |
| Gd–Br | 2.998 | 1 | 0.0029 | 0.0049 | 0.0087 | 0.0127 | 0.0188 | 0.0250 | 61% |
| Gd–Br | 2.998 | 1 | 0.0028 | 0.0044 | 0.0077 | 0.0112 | 0.0166 | 0.0221 | 65% |
| Ho–Br | 2.757 | 1 | 0.0019 | 0.0025 | 0.0039 | 0.0056 | 0.0081 | 0.0108 | 78% |
| Ho–Br | 2.758 | 1 | 0.0019 | 0.0025 | 0.0039 | 0.0056 | 0.0082 | 0.0108 | 79% |
| Ho–Br | 2.759 | 1 | 0.0020 | 0.0025 | 0.0040 | 0.0056 | 0.0083 | 0.0109 | 78% |
| Ho–Br | 2.760 | 1 | 0.0020 | 0.0027 | 0.0043 | 0.0062 | 0.0091 | 0.0120 | 75% |
| Ho–Br | 2.762 | 1 | 0.0020 | 0.0027 | 0.0043 | 0.0062 | 0.0090 | 0.0120 | 75% |
| Ho–Br | 2.767 | 1 | 0.0020 | 0.0027 | 0.0044 | 0.0063 | 0.0093 | 0.0123 | 74% |
| Ho–Br | 2.774 | 1 | 0.0020 | 0.0025 | 0.0040 | 0.0058 | 0.0084 | 0.0112 | 84% |
| Ho–Br | 2.775 | 1 | 0.0020 | 0.0025 | 0.0040 | 0.0057 | 0.0083 | 0.0110 | 84% |
| Ho–Br | 2.779 | 1 | 0.0020 | 0.0026 | 0.0042 | 0.0060 | 0.0087 | 0.0115 | 84% |
| Ho–Br | 2.779 | 1 | 0.0021 | 0.0027 | 0.0045 | 0.0064 | 0.0094 | 0.0125 | 81% |
| Ho–Br | 2.782 | 1 | 0.0020 | 0.0026 | 0.0041 | 0.0059 | 0.0087 | 0.0115 | 84% |
| Ho–Br | 2.782 | 1 | 0.0020 | 0.0026 | 0.0041 | 0.0059 | 0.0086 | 0.0114 | 84% |
| Ho–Br | 2.782 | 1 | 0.0020 | 0.0026 | 0.0042 | 0.0059 | 0.0087 | 0.0115 | 84% |
| Ho–Br | 2.782 | 1 | 0.0020 | 0.0026 | 0.0041 | 0.0058 | 0.0086 | 0.0113 | 83% |
| Ho–Br | 2.783 | 1 | 0.0020 | 0.0026 | 0.0042 | 0.0060 | 0.0089 | 0.0117 | 83% |
| Ho–Br | 2.785 | 1 | 0.0021 | 0.0028 | 0.0047 | 0.0067 | 0.0099 | 0.0131 | 81% |
| Ho–Br | 2.787 | 1 | 0.0020 | 0.0027 | 0.0043 | 0.0061 | 0.0090 | 0.0119 | 83% |
| Ho–Br | 2.789 | 1 | 0.0020 | 0.0026 | 0.0042 | 0.0061 | 0.0089 | 0.0117 | 84% |
| Ho–Br | 2.789 | 1 | 0.0020 | 0.0026 | 0.0042 | 0.0061 | 0.0089 | 0.0117 | 83% |
| Ho–Br | 2.793 | 1 | 0.0021 | 0.0027 | 0.0043 | 0.0062 | 0.0091 | 0.0121 | 83% |
| Ho–Br | 2.846 | 1 | 0.0023 | 0.0032 | 0.0055 | 0.0079 | 0.0116 | 0.0154 | 75% |
| Ho–Br | 2.848 | 1 | 0.0023 | 0.0033 | 0.0056 | 0.0081 | 0.0119 | 0.0158 | 75% |
| Ho–Br | 2.946 | 1 | 0.0028 | 0.0044 | 0.0078 | 0.0114 | 0.0169 | 0.0224 | 66% |
| Ho–Br | 2.961 | 1 | 0.0030 | 0.0051 | 0.0092 | 0.0134 | 0.0199 | 0.0265 | 59% |
| Ho–Br | 2.989 | 1 | 0.0030 | 0.0051 | 0.0092 | 0.0135 | 0.0200 | 0.0266 | 60% |

Where a shell is narrow, a measurement sees its thermal σ² and the static variance of its lengths added together. By kind, and split at any gap of over 0.2 Å, these are:

| Pair | Contacts in the primitive cell | Mean length (Å) | Static variance (Å²) | Thermal σ² at 20 K (Å²) | At 300 K | Range of lengths (Å) | Range of σ² at 300 K |
| --- | --- | --- | --- | --- | --- | --- | --- |
| Sc–Br | 24 | 2.648 | 0.0004 | 0.0028 | 0.0066 | 2.612 to 2.677 | 0.0058 to 0.0074 |
| Sn–Br from 2.81 Å | 12 | 2.825 | 0.0001 | 0.0028 | 0.0102 | 2.811 to 2.845 | 0.0097 to 0.0113 |
| Sn–Br from 3.06 Å | 8 | 3.087 | 0.0004 | 0.0038 | 0.0186 | 3.060 to 3.113 | 0.0178 to 0.0193 |
| Sn–Br from 3.32 Å | 8 | 3.363 | 0.0004 | 0.0042 | 0.0232 | 3.324 to 3.389 | 0.0216 to 0.0240 |
| Gd–Br | 27 | 2.892 | 0.0052 | 0.0024 | 0.0084 | 2.783 to 2.998 | 0.0055 to 0.0127 |
| Ho–Br | 25 | 2.805 | 0.0040 | 0.0021 | 0.0070 | 2.757 to 2.989 | 0.0056 to 0.0135 |

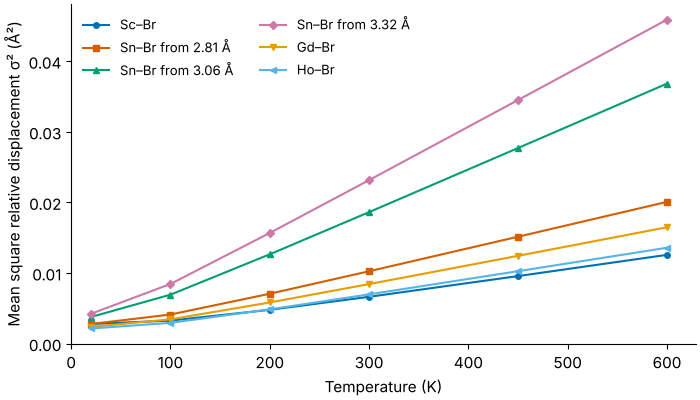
The mean σ² of each kind of near contact in ordering F1-156. A stiff bond has a small value that rises slowly.

#### Pair distribution

Every pair within 13.5 Å adds a Gaussian of variance σ² at its distance. With ρᵢⱼ(r) the pairs of two elements per Å and per atom, each counted from both of its atoms, ρ the atoms per Å³ and w an element's weight, G(r) = Σ wᵢ·wⱼ·ρᵢⱼ(r)/(⟨w⟩²·r) − 4πr·ρ. Here ρ = 1/30.391. For X-rays w is taken as the atomic number, and for neutrons it is the natural element's scattering length in pymatgen's table. At 300 K, in 1/Å²:

| r (Å) | X-rays | neutrons |
| --- | --- | --- |
| 1.20 | −0.50 | −0.50 |
| 1.30 | −0.54 | −0.54 |
| 1.40 | −0.58 | −0.58 |
| 1.50 | −0.62 | −0.62 |
| 1.60 | −0.66 | −0.66 |
| 1.70 | −0.70 | −0.70 |
| 1.80 | −0.74 | −0.74 |
| 1.90 | −0.79 | −0.79 |
| 2.00 | −0.83 | −0.83 |
| 2.10 | −0.87 | −0.87 |
| 2.20 | −0.91 | −0.91 |
| 2.30 | −0.95 | −0.95 |
| 2.40 | −0.98 | −0.96 |
| 2.50 | −0.87 | −0.51 |
| 2.60 | −0.22 | 1.13 |
| 2.70 | 1.44 | 2.10 |
| 2.80 | 2.98 | 1.91 |
| 2.90 | 1.69 | 0.67 |
| 3.00 | 0.24 | −0.30 |
| 3.10 | −0.50 | −0.77 |
| 3.20 | −0.86 | −0.99 |
| 3.30 | −0.89 | −0.97 |
| 3.40 | −0.66 | −0.69 |
| 3.50 | −0.18 | −0.12 |
| 3.60 | 0.56 | 0.73 |
| 3.70 | 1.30 | 1.57 |
| 3.80 | 1.67 | 2.02 |
| 3.90 | 1.69 | 2.00 |
| 4.00 | 1.40 | 1.48 |
| 4.10 | 0.62 | 0.53 |
| 4.20 | −0.36 | −0.39 |
| 4.30 | −0.94 | −0.94 |
| 4.40 | −1.08 | −1.10 |
| 4.50 | −0.91 | −0.94 |
| 4.60 | −0.57 | −0.61 |
| 4.70 | −0.28 | −0.32 |
| 4.80 | −0.18 | −0.25 |
| 4.90 | −0.28 | −0.40 |
| 5.00 | −0.50 | −0.66 |
| 5.10 | −0.74 | −0.89 |
| 5.20 | −0.83 | −0.93 |
| 5.30 | −0.79 | −0.82 |
| 5.40 | −0.73 | −0.70 |
| 5.50 | −0.65 | −0.63 |
| 5.60 | −0.69 | −0.69 |
| 5.70 | −0.82 | −0.78 |
| 5.80 | −0.78 | −0.66 |
| 5.90 | −0.47 | −0.23 |
| 6.00 | 0.08 | 0.40 |
| 6.10 | 0.65 | 0.97 |
| 6.20 | 1.07 | 1.25 |
| 6.30 | 1.38 | 1.31 |
| 6.40 | 1.70 | 1.43 |
| 6.50 | 2.00 | 1.71 |
| 6.60 | 2.12 | 1.99 |
| 6.70 | 1.90 | 1.96 |
| 6.80 | 1.31 | 1.46 |
| 6.90 | 0.50 | 0.62 |
| 7.00 | −0.26 | −0.22 |
| 7.10 | −0.76 | −0.79 |
| 7.20 | −0.94 | −1.04 |
| 7.30 | −0.90 | −1.05 |
| 7.40 | −0.86 | −1.01 |
| 7.50 | −0.97 | −1.07 |
| 7.60 | −1.19 | −1.24 |
| 7.70 | −1.36 | −1.35 |
| 7.80 | −1.31 | −1.27 |
| 7.90 | −1.00 | −0.96 |
| 8.00 | −0.57 | −0.52 |

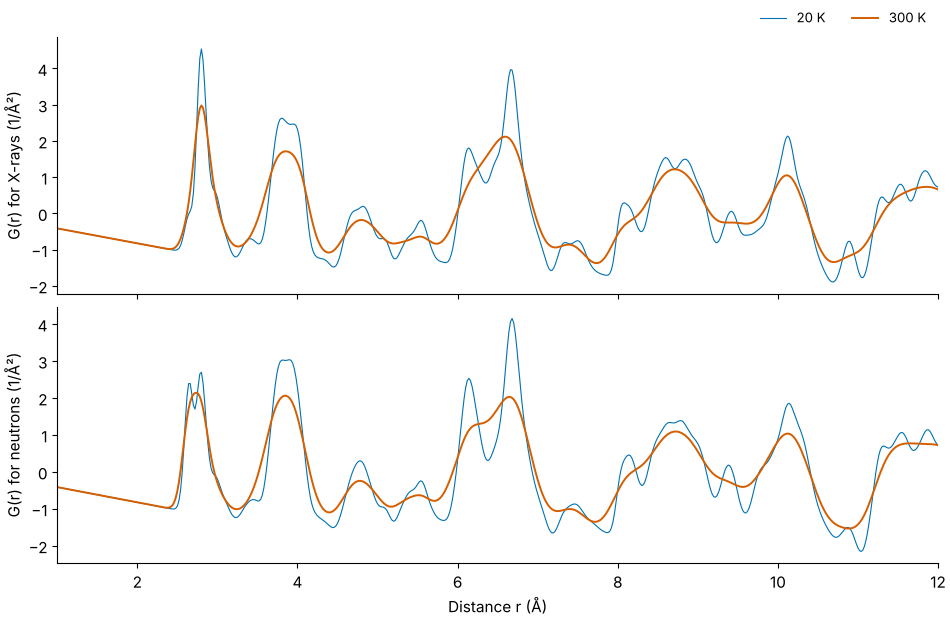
The reduced pair distribution function of ordering F1-156 at 20 and 300 K, weighted for X-rays and for neutrons. The peaks' widths come from harmonic vibration alone, with no instrument's blur.

#### Kinetic energies and isotopes

An atom's kinetic energy K is half of its share of every mode's energy, and its mean force constant is its mass times its mean square angular frequency. K exceeds the classical 3kT/2 by an amount that, when hot, goes as the force constant over the mass, so among one element's sites the stiffest draws the heavy isotopes most. Modes too soft to count elsewhere are given their classical energy here. For a nominal isotope one unit heavier than the element's mean mass m, whether or not it has one, ln β = (K/kT − 3/2)/(m + 1), to first order in the mass. For the first site below at 300 K that is (42.492/25.852 − 1.5)/(44.96 + 1) = 3.13×10⁻³. Between two phases at equilibrium the difference of their 1000 ln β is the vibrational part of the fractionation, per thousand. In the heaviest elements the nucleus's size matters more.

| Element | Atoms | Nearest neighbour (Å) | K at 20 K (meV) | K at 300 K | K at 600 K | Force constant (N/m) | 1000 ln β at 300 K | At 600 K |
| --- | --- | --- | --- | --- | --- | --- | --- | --- |
| Sc | 1 | 2.612 | 19.877 | 42.492 | 79.446 | 136 | 3.13 | 0.80 |
| Sc | 1 | 2.612 | 19.723 | 42.460 | 79.431 | 134 | 3.10 | 0.79 |
| Sc | 1 | 2.614 | 20.367 | 42.655 | 79.530 | 142 | 3.26 | 0.83 |
| Sc | 1 | 2.617 | 19.844 | 42.475 | 79.438 | 135 | 3.11 | 0.79 |
| Br | 1 | 2.612 | 10.264 | 39.829 | 78.086 | 67 | 0.50 | 0.13 |
| Br | 1 | 2.650 | 9.793 | 39.781 | 78.061 | 64 | 0.48 | 0.12 |
| Br | 1 | 2.758 | 10.019 | 39.760 | 78.050 | 63 | 0.47 | 0.12 |
| Br | 1 | 2.779 | 10.202 | 39.831 | 78.086 | 67 | 0.50 | 0.13 |
| Br | 1 | 2.815 | 9.947 | 39.753 | 78.046 | 62 | 0.47 | 0.12 |
| Br | 1 | 2.878 | 10.613 | 39.832 | 78.086 | 67 | 0.50 | 0.13 |
| Br | 1 | 2.673 | 10.130 | 39.841 | 78.092 | 68 | 0.51 | 0.13 |
| Br | 1 | 2.653 | 10.458 | 39.904 | 78.123 | 72 | 0.54 | 0.14 |
| Br | 1 | 2.634 | 8.671 | 39.659 | 78.000 | 56 | 0.42 | 0.11 |
| Br | 1 | 2.885 | 10.561 | 39.820 | 78.080 | 66 | 0.50 | 0.13 |
| Br | 1 | 2.811 | 9.845 | 39.739 | 78.039 | 61 | 0.46 | 0.12 |
| Br | 1 | 2.612 | 10.295 | 39.836 | 78.089 | 68 | 0.51 | 0.13 |
| Br | 1 | 2.654 | 10.222 | 39.871 | 78.108 | 70 | 0.52 | 0.13 |
| Br | 1 | 2.757 | 10.103 | 39.774 | 78.057 | 64 | 0.48 | 0.12 |
| Br | 1 | 2.782 | 10.013 | 39.810 | 78.075 | 66 | 0.49 | 0.12 |
| Br | 1 | 2.817 | 9.585 | 39.687 | 78.013 | 58 | 0.43 | 0.11 |
| Br | 1 | 2.816 | 10.391 | 39.799 | 78.069 | 65 | 0.49 | 0.12 |
| Br | 1 | 2.671 | 10.258 | 39.873 | 78.108 | 70 | 0.52 | 0.13 |
| Br | 1 | 2.789 | 10.094 | 39.814 | 78.077 | 66 | 0.50 | 0.12 |
| Br | 1 | 2.638 | 8.651 | 39.660 | 78.001 | 57 | 0.42 | 0.11 |
| Br | 1 | 2.821 | 10.364 | 39.791 | 78.065 | 65 | 0.48 | 0.12 |
| Br | 1 | 2.818 | 9.441 | 39.668 | 78.004 | 57 | 0.43 | 0.11 |
| Br | 1 | 2.787 | 10.056 | 39.774 | 78.057 | 64 | 0.48 | 0.12 |
| Br | 1 | 2.655 | 10.010 | 39.842 | 78.092 | 68 | 0.51 | 0.13 |
| Br | 1 | 2.614 | 10.137 | 39.803 | 78.072 | 66 | 0.49 | 0.12 |
| Br | 1 | 2.644 | 10.328 | 39.886 | 78.115 | 71 | 0.53 | 0.13 |
| Br | 1 | 2.779 | 9.953 | 39.762 | 78.051 | 63 | 0.47 | 0.12 |
| Br | 1 | 2.879 | 10.612 | 39.831 | 78.085 | 67 | 0.50 | 0.13 |
| Br | 1 | 2.670 | 9.869 | 39.776 | 78.058 | 64 | 0.48 | 0.12 |
| Br | 1 | 2.787 | 10.170 | 39.831 | 78.086 | 67 | 0.50 | 0.13 |
| Br | 1 | 2.647 | 8.676 | 39.671 | 78.007 | 57 | 0.43 | 0.11 |
| Br | 1 | 2.848 | 10.802 | 39.870 | 78.105 | 70 | 0.52 | 0.13 |
| Br | 1 | 2.814 | 9.970 | 39.755 | 78.047 | 62 | 0.47 | 0.12 |
| Br | 1 | 2.617 | 10.147 | 39.801 | 78.071 | 65 | 0.49 | 0.12 |
| Br | 1 | 2.650 | 10.016 | 39.807 | 78.074 | 66 | 0.49 | 0.12 |
| Br | 1 | 2.759 | 10.051 | 39.763 | 78.052 | 63 | 0.47 | 0.12 |
| Br | 1 | 2.640 | 10.224 | 39.881 | 78.112 | 71 | 0.53 | 0.13 |
| Br | 1 | 2.785 | 9.757 | 39.720 | 78.030 | 60 | 0.45 | 0.11 |
| Br | 1 | 2.828 | 10.406 | 39.801 | 78.070 | 65 | 0.49 | 0.12 |
| Br | 1 | 2.653 | 10.067 | 39.829 | 78.085 | 67 | 0.50 | 0.13 |
| Br | 1 | 2.651 | 10.353 | 39.886 | 78.114 | 71 | 0.53 | 0.13 |
| Br | 1 | 2.646 | 8.651 | 39.658 | 78.000 | 56 | 0.42 | 0.11 |
| Br | 1 | 2.832 | 10.474 | 39.814 | 78.077 | 66 | 0.50 | 0.12 |
| Br | 1 | 2.827 | 9.482 | 39.675 | 78.007 | 57 | 0.43 | 0.11 |
| Sn | 1 | 2.816 | 8.227 | 39.489 | 77.914 | 67 | 0.23 | 0.06 |
| Sn | 1 | 2.811 | 8.268 | 39.495 | 77.916 | 68 | 0.23 | 0.06 |
| Sn | 1 | 2.815 | 8.256 | 39.497 | 77.918 | 68 | 0.23 | 0.06 |
| Sn | 1 | 2.814 | 8.270 | 39.497 | 77.917 | 68 | 0.23 | 0.06 |
| Gd | 1 | 2.817 | 9.465 | 39.744 | 78.043 | 122 | 0.24 | 0.06 |
| Gd | 1 | 2.822 | 9.536 | 39.751 | 78.046 | 122 | 0.24 | 0.06 |
| Gd | 1 | 2.818 | 9.616 | 39.765 | 78.053 | 124 | 0.24 | 0.06 |
| Gd | 1 | 2.783 | 9.712 | 39.831 | 78.087 | 133 | 0.26 | 0.06 |
| Ho | 1 | 2.758 | 10.003 | 39.874 | 78.109 | 145 | 0.26 | 0.06 |
| Ho | 1 | 2.757 | 9.979 | 39.878 | 78.111 | 145 | 0.26 | 0.06 |
| Ho | 1 | 2.779 | 9.170 | 39.687 | 78.013 | 120 | 0.21 | 0.05 |
| Ho | 1 | 2.759 | 9.959 | 39.872 | 78.108 | 145 | 0.26 | 0.06 |

### Ordering F1-1

The phonons are the learned potential's, from a supercell of 1320 atoms and a mesh of 12×6×4 wave vectors. Distances are those of its static structure, with no thermal expansion.

#### Near contacts

Each row is a set of contacts that symmetry makes equal, in the first shell of its two elements. Two elements are listed if their shortest distance is within 1.25 times the larger of their nearest-neighbour distances. A shell ends at the widest gap in their distances that begins within 1.35 times the shortest. σ² is in Å². The last column is the share of the two atoms' separate motion at 300 K that their moving together removes.

| Pair | Length (Å) | In the primitive cell | σ² at 20 K | σ² at 100 K | σ² at 200 K | σ² at 300 K | σ² at 450 K | σ² at 600 K | Correlation |
| --- | --- | --- | --- | --- | --- | --- | --- | --- | --- |
| Sc–Br | 2.615 | 2 | 0.0026 | 0.0030 | 0.0043 | 0.0058 | 0.0084 | 0.0110 | 77% |
| Sc–Br | 2.615 | 2 | 0.0026 | 0.0030 | 0.0043 | 0.0059 | 0.0084 | 0.0111 | 77% |
| Sc–Br | 2.636 | 2 | 0.0028 | 0.0033 | 0.0048 | 0.0066 | 0.0095 | 0.0125 | 73% |
| Sc–Br | 2.645 | 2 | 0.0027 | 0.0032 | 0.0046 | 0.0064 | 0.0092 | 0.0121 | 80% |
| Sc–Br | 2.647 | 2 | 0.0028 | 0.0033 | 0.0050 | 0.0069 | 0.0099 | 0.0131 | 72% |
| Sc–Br | 2.647 | 2 | 0.0027 | 0.0032 | 0.0046 | 0.0064 | 0.0092 | 0.0121 | 80% |
| Sc–Br | 2.649 | 2 | 0.0028 | 0.0032 | 0.0047 | 0.0065 | 0.0094 | 0.0123 | 80% |
| Sc–Br | 2.650 | 2 | 0.0028 | 0.0032 | 0.0047 | 0.0066 | 0.0095 | 0.0124 | 80% |
| Sc–Br | 2.658 | 2 | 0.0028 | 0.0033 | 0.0048 | 0.0066 | 0.0096 | 0.0126 | 79% |
| Sc–Br | 2.659 | 2 | 0.0028 | 0.0033 | 0.0048 | 0.0067 | 0.0096 | 0.0127 | 80% |
| Sc–Br | 2.664 | 2 | 0.0028 | 0.0033 | 0.0049 | 0.0068 | 0.0099 | 0.0130 | 79% |
| Sc–Br | 2.667 | 2 | 0.0028 | 0.0034 | 0.0050 | 0.0069 | 0.0100 | 0.0131 | 79% |
| Sn–Br | 2.804 | 2 | 0.0027 | 0.0039 | 0.0066 | 0.0095 | 0.0141 | 0.0187 | 77% |
| Sn–Br | 2.809 | 2 | 0.0027 | 0.0039 | 0.0067 | 0.0097 | 0.0144 | 0.0191 | 77% |
| Sn–Br | 2.819 | 2 | 0.0027 | 0.0040 | 0.0068 | 0.0099 | 0.0145 | 0.0193 | 73% |
| Sn–Br | 2.831 | 2 | 0.0028 | 0.0042 | 0.0072 | 0.0104 | 0.0154 | 0.0205 | 72% |
| Sn–Br | 2.833 | 2 | 0.0028 | 0.0042 | 0.0072 | 0.0105 | 0.0154 | 0.0205 | 73% |
| Sn–Br | 2.839 | 2 | 0.0028 | 0.0043 | 0.0074 | 0.0107 | 0.0158 | 0.0210 | 73% |
| Sn–Br | 3.050 | 2 | 0.0036 | 0.0065 | 0.0118 | 0.0173 | 0.0258 | 0.0342 | 57% |
| Sn–Br | 3.050 | 2 | 0.0036 | 0.0064 | 0.0116 | 0.0170 | 0.0253 | 0.0336 | 57% |
| Sn–Br | 3.121 | 2 | 0.0039 | 0.0071 | 0.0131 | 0.0193 | 0.0286 | 0.0381 | 53% |
| Sn–Br | 3.134 | 2 | 0.0040 | 0.0075 | 0.0138 | 0.0203 | 0.0303 | 0.0403 | 52% |
| Sn–Br | 3.338 | 2 | 0.0042 | 0.0084 | 0.0156 | 0.0230 | 0.0343 | 0.0456 | 44% |
| Sn–Br | 3.359 | 2 | 0.0042 | 0.0083 | 0.0155 | 0.0229 | 0.0341 | 0.0453 | 43% |
| Sn–Br | 3.392 | 2 | 0.0043 | 0.0087 | 0.0161 | 0.0238 | 0.0355 | 0.0472 | 43% |
| Sn–Br | 3.412 | 2 | 0.0043 | 0.0088 | 0.0164 | 0.0242 | 0.0360 | 0.0479 | 40% |
| Sn–Br | 3.769 | 2 | 0.0062 | 0.0163 | 0.0314 | 0.0468 | 0.0700 | 0.0932 | 7% |
| Sn–Br | 3.778 | 2 | 0.0062 | 0.0164 | 0.0316 | 0.0470 | 0.0703 | 0.0936 | 7% |
| Gd–Br | 2.813 | 2 | 0.0021 | 0.0028 | 0.0045 | 0.0065 | 0.0095 | 0.0126 | 81% |
| Gd–Br | 2.819 | 2 | 0.0021 | 0.0028 | 0.0046 | 0.0066 | 0.0097 | 0.0129 | 81% |
| Gd–Br | 2.823 | 2 | 0.0021 | 0.0029 | 0.0047 | 0.0068 | 0.0099 | 0.0131 | 81% |
| Gd–Br | 2.831 | 2 | 0.0022 | 0.0030 | 0.0049 | 0.0070 | 0.0103 | 0.0136 | 81% |
| Gd–Br | 2.875 | 2 | 0.0023 | 0.0032 | 0.0053 | 0.0077 | 0.0113 | 0.0149 | 76% |
| Gd–Br | 2.883 | 2 | 0.0023 | 0.0032 | 0.0054 | 0.0078 | 0.0115 | 0.0153 | 76% |
| Gd–Br | 2.896 | 2 | 0.0024 | 0.0034 | 0.0058 | 0.0083 | 0.0123 | 0.0163 | 75% |
| Gd–Br | 2.900 | 2 | 0.0024 | 0.0034 | 0.0058 | 0.0084 | 0.0124 | 0.0165 | 74% |
| Gd–Br | 2.974 | 2 | 0.0027 | 0.0041 | 0.0072 | 0.0104 | 0.0154 | 0.0205 | 68% |
| Gd–Br | 2.980 | 2 | 0.0026 | 0.0041 | 0.0071 | 0.0104 | 0.0154 | 0.0204 | 68% |
| Gd–Br | 2.980 | 2 | 0.0027 | 0.0042 | 0.0074 | 0.0107 | 0.0159 | 0.0211 | 67% |
| Gd–Br | 2.983 | 2 | 0.0027 | 0.0042 | 0.0073 | 0.0106 | 0.0157 | 0.0208 | 67% |
| Gd–Br | 2.985 | 2 | 0.0028 | 0.0045 | 0.0080 | 0.0117 | 0.0174 | 0.0231 | 62% |
| Gd–Br | 2.986 | 2 | 0.0028 | 0.0045 | 0.0079 | 0.0116 | 0.0172 | 0.0228 | 62% |
| Ho–Br | 2.754 | 2 | 0.0019 | 0.0024 | 0.0038 | 0.0055 | 0.0080 | 0.0105 | 78% |
| Ho–Br | 2.754 | 2 | 0.0019 | 0.0024 | 0.0039 | 0.0055 | 0.0080 | 0.0106 | 79% |
| Ho–Br | 2.755 | 2 | 0.0019 | 0.0026 | 0.0042 | 0.0060 | 0.0087 | 0.0115 | 75% |
| Ho–Br | 2.761 | 2 | 0.0020 | 0.0026 | 0.0043 | 0.0061 | 0.0089 | 0.0118 | 75% |
| Ho–Br | 2.788 | 2 | 0.0020 | 0.0026 | 0.0042 | 0.0060 | 0.0089 | 0.0117 | 83% |
| Ho–Br | 2.788 | 2 | 0.0021 | 0.0027 | 0.0043 | 0.0062 | 0.0091 | 0.0120 | 83% |
| Ho–Br | 2.792 | 2 | 0.0021 | 0.0027 | 0.0044 | 0.0063 | 0.0093 | 0.0123 | 83% |
| Ho–Br | 2.793 | 2 | 0.0021 | 0.0027 | 0.0043 | 0.0062 | 0.0091 | 0.0120 | 83% |
| Ho–Br | 2.795 | 2 | 0.0021 | 0.0027 | 0.0044 | 0.0063 | 0.0093 | 0.0123 | 82% |
| Ho–Br | 2.797 | 2 | 0.0021 | 0.0027 | 0.0044 | 0.0063 | 0.0092 | 0.0121 | 82% |
| Ho–Br | 2.799 | 2 | 0.0021 | 0.0027 | 0.0044 | 0.0063 | 0.0093 | 0.0123 | 83% |
| Ho–Br | 2.801 | 2 | 0.0021 | 0.0028 | 0.0045 | 0.0065 | 0.0095 | 0.0126 | 83% |

Where a shell is narrow, a measurement sees its thermal σ² and the static variance of its lengths added together. By kind, and split at any gap of over 0.2 Å, these are:

| Pair | Contacts in the primitive cell | Mean length (Å) | Static variance (Å²) | Thermal σ² at 20 K (Å²) | At 300 K | Range of lengths (Å) | Range of σ² at 300 K |
| --- | --- | --- | --- | --- | --- | --- | --- |
| Sc–Br | 24 | 2.646 | 0.0003 | 0.0028 | 0.0065 | 2.615 to 2.667 | 0.0058 to 0.0069 |
| Sn–Br from 2.80 Å | 12 | 2.822 | 0.0002 | 0.0028 | 0.0101 | 2.804 to 2.839 | 0.0095 to 0.0107 |
| Sn–Br from 3.05 Å | 8 | 3.089 | 0.0015 | 0.0038 | 0.0185 | 3.050 to 3.134 | 0.0170 to 0.0203 |
| Sn–Br from 3.34 Å | 8 | 3.375 | 0.0008 | 0.0043 | 0.0235 | 3.338 to 3.412 | 0.0229 to 0.0242 |
| Sn–Br from 3.77 Å | 4 | 3.774 | 0.0000 | 0.0062 | 0.0469 | 3.769 to 3.778 | 0.0468 to 0.0470 |
| Gd–Br | 28 | 2.909 | 0.0046 | 0.0024 | 0.0089 | 2.813 to 2.986 | 0.0065 to 0.0117 |
| Ho–Br | 24 | 2.781 | 0.0003 | 0.0020 | 0.0061 | 2.754 to 2.801 | 0.0055 to 0.0065 |

#### Pair distribution

Every pair within 13.5 Å adds a Gaussian of variance σ² at its distance. With ρᵢⱼ(r) the pairs of two elements per Å and per atom, each counted from both of its atoms, ρ the atoms per Å³ and w an element's weight, G(r) = Σ wᵢ·wⱼ·ρᵢⱼ(r)/(⟨w⟩²·r) − 4πr·ρ. Here ρ = 1/30.353. For X-rays w is taken as the atomic number, and for neutrons it is the natural element's scattering length in pymatgen's table. At 300 K, in 1/Å²:

| r (Å) | X-rays | neutrons |
| --- | --- | --- |
| 1.20 | −0.50 | −0.50 |
| 1.30 | −0.54 | −0.54 |
| 1.40 | −0.58 | −0.58 |
| 1.50 | −0.62 | −0.62 |
| 1.60 | −0.66 | −0.66 |
| 1.70 | −0.70 | −0.70 |
| 1.80 | −0.75 | −0.75 |
| 1.90 | −0.79 | −0.79 |
| 2.00 | −0.83 | −0.83 |
| 2.10 | −0.87 | −0.87 |
| 2.20 | −0.91 | −0.91 |
| 2.30 | −0.95 | −0.95 |
| 2.40 | −0.99 | −0.97 |
| 2.50 | −0.87 | −0.51 |
| 2.60 | −0.19 | 1.18 |
| 2.70 | 1.45 | 2.11 |
| 2.80 | 2.94 | 1.87 |
| 2.90 | 1.66 | 0.64 |
| 3.00 | 0.25 | −0.31 |
| 3.10 | −0.52 | −0.79 |
| 3.20 | −0.89 | −1.01 |
| 3.30 | −0.91 | −0.99 |
| 3.40 | −0.68 | −0.72 |
| 3.50 | −0.19 | −0.14 |
| 3.60 | 0.59 | 0.76 |
| 3.70 | 1.36 | 1.66 |
| 3.80 | 1.73 | 2.13 |
| 3.90 | 1.69 | 2.01 |
| 4.00 | 1.33 | 1.42 |
| 4.10 | 0.61 | 0.52 |
| 4.20 | −0.32 | −0.40 |
| 4.30 | −0.94 | −0.95 |
| 4.40 | −1.10 | −1.11 |
| 4.50 | −0.94 | −0.95 |
| 4.60 | −0.59 | −0.62 |
| 4.70 | −0.28 | −0.35 |
| 4.80 | −0.16 | −0.28 |
| 4.90 | −0.25 | −0.39 |
| 5.00 | −0.51 | −0.64 |
| 5.10 | −0.77 | −0.88 |
| 5.20 | −0.84 | −0.93 |
| 5.30 | −0.78 | −0.81 |
| 5.40 | −0.73 | −0.70 |
| 5.50 | −0.66 | −0.65 |
| 5.60 | −0.69 | −0.69 |
| 5.70 | −0.83 | −0.78 |
| 5.80 | −0.79 | −0.65 |
| 5.90 | −0.47 | −0.17 |
| 6.00 | 0.07 | 0.47 |
| 6.10 | 0.63 | 0.98 |
| 6.20 | 1.06 | 1.21 |
| 6.30 | 1.40 | 1.31 |
| 6.40 | 1.75 | 1.48 |
| 6.50 | 2.07 | 1.75 |
| 6.60 | 2.15 | 1.97 |
| 6.70 | 1.87 | 1.90 |
| 6.80 | 1.26 | 1.41 |
| 6.90 | 0.48 | 0.61 |
| 7.00 | −0.25 | −0.20 |
| 7.10 | −0.76 | −0.79 |
| 7.20 | −0.97 | −1.08 |
| 7.30 | −0.94 | −1.10 |
| 7.40 | −0.89 | −1.04 |
| 7.50 | −0.98 | −1.09 |
| 7.60 | −1.19 | −1.23 |
| 7.70 | −1.36 | −1.34 |
| 7.80 | −1.33 | −1.26 |
| 7.90 | −0.99 | −0.94 |
| 8.00 | −0.52 | −0.49 |

#### Kinetic energies and isotopes

An atom's kinetic energy K is half of its share of every mode's energy, and its mean force constant is its mass times its mean square angular frequency. K exceeds the classical 3kT/2 by an amount that, when hot, goes as the force constant over the mass, so among one element's sites the stiffest draws the heavy isotopes most. Modes too soft to count elsewhere are given their classical energy here. For a nominal isotope one unit heavier than the element's mean mass m, whether or not it has one, ln β = (K/kT − 3/2)/(m + 1), to first order in the mass. For the first site below at 300 K that is (42.544/25.852 − 1.5)/(44.96 + 1) = 3.17×10⁻³. Between two phases at equilibrium the difference of their 1000 ln β is the vibrational part of the fractionation, per thousand. In the heaviest elements the nucleus's size matters more.

| Element | Atoms | Nearest neighbour (Å) | K at 20 K (meV) | K at 300 K | K at 600 K | Force constant (N/m) | 1000 ln β at 300 K | At 600 K |
| --- | --- | --- | --- | --- | --- | --- | --- | --- |
| Sc | 2 | 2.615 | 20.015 | 42.544 | 79.474 | 138 | 3.17 | 0.81 |
| Sc | 2 | 2.615 | 20.088 | 42.572 | 79.488 | 139 | 3.19 | 0.81 |
| Br | 2 | 2.615 | 10.184 | 39.814 | 78.078 | 66 | 0.50 | 0.12 |
| Br | 2 | 2.649 | 10.104 | 39.844 | 78.093 | 68 | 0.51 | 0.13 |
| Br | 2 | 2.754 | 10.147 | 39.784 | 78.062 | 64 | 0.48 | 0.12 |
| Br | 2 | 2.647 | 10.035 | 39.830 | 78.086 | 67 | 0.50 | 0.13 |
| Br | 2 | 2.813 | 9.724 | 39.715 | 78.027 | 60 | 0.45 | 0.11 |
| Br | 2 | 2.875 | 10.758 | 39.860 | 78.100 | 69 | 0.52 | 0.13 |
| Br | 2 | 2.659 | 10.204 | 39.845 | 78.093 | 68 | 0.51 | 0.13 |
| Br | 2 | 2.667 | 10.156 | 39.833 | 78.088 | 68 | 0.50 | 0.13 |
| Br | 2 | 2.647 | 8.671 | 39.664 | 78.003 | 57 | 0.42 | 0.11 |
| Br | 2 | 2.831 | 10.256 | 39.771 | 78.055 | 63 | 0.47 | 0.12 |
| Br | 2 | 2.804 | 9.688 | 39.711 | 78.025 | 60 | 0.45 | 0.11 |
| Br | 2 | 2.615 | 10.302 | 39.833 | 78.088 | 68 | 0.50 | 0.13 |
| Br | 2 | 2.645 | 10.300 | 39.899 | 78.122 | 72 | 0.54 | 0.14 |
| Br | 2 | 2.754 | 10.014 | 39.762 | 78.051 | 63 | 0.47 | 0.12 |
| Br | 2 | 2.788 | 10.071 | 39.799 | 78.070 | 65 | 0.49 | 0.12 |
| Br | 2 | 2.809 | 9.824 | 39.731 | 78.035 | 61 | 0.46 | 0.11 |
| Br | 2 | 2.819 | 10.345 | 39.793 | 78.066 | 65 | 0.49 | 0.12 |
| Br | 2 | 2.658 | 10.356 | 39.904 | 78.124 | 72 | 0.54 | 0.14 |
| Br | 2 | 2.795 | 10.005 | 39.797 | 78.069 | 65 | 0.49 | 0.12 |
| Br | 2 | 2.636 | 8.713 | 39.670 | 78.006 | 57 | 0.43 | 0.11 |
| Br | 2 | 2.883 | 10.670 | 39.839 | 78.090 | 68 | 0.51 | 0.13 |
| Br | 2 | 2.819 | 9.628 | 39.702 | 78.021 | 59 | 0.44 | 0.11 |
| Sn | 2 | 2.804 | 8.272 | 39.497 | 77.918 | 68 | 0.23 | 0.06 |
| Sn | 2 | 2.809 | 8.312 | 39.504 | 77.921 | 69 | 0.23 | 0.06 |
| Gd | 2 | 2.813 | 9.539 | 39.756 | 78.049 | 123 | 0.24 | 0.06 |
| Gd | 2 | 2.819 | 9.539 | 39.751 | 78.046 | 122 | 0.24 | 0.06 |
| Ho | 2 | 2.754 | 9.875 | 39.851 | 78.097 | 142 | 0.25 | 0.06 |
| Ho | 2 | 2.754 | 9.912 | 39.858 | 78.101 | 143 | 0.25 | 0.06 |

### Limits

As a test, six supercells were drawn from the harmonic phonons' own distribution of displacements, with zero-point motion. This is the rms force that the harmonic constants miss in them, as a share of the whole, at the first of 100, 300 and 600 K where it passes 40%. The test's supercell is smaller than the phonons', and has harmonic constants of its own. A large share need not shift an element's mean frequency much.

| T (K) | All atoms of ordering F1-156 | Br | Gd | Ho | Sc | Sn |
| --- | --- | --- | --- | --- | --- | --- |
| 600 | 38% | 37% | 39% | 37% | 36% | 47% |

| T (K) | All atoms of ordering F1-1 | Sc | Br | Sn | Gd | Ho |
| --- | --- | --- | --- | --- | --- | --- |
| 600 | 37% | 35% | 37% | 45% | 35% | 33% |

The motion is harmonic, so the peaks are symmetric. These values have no error bar of their own. The potential has no spins, so magnetic order, its heat capacity and its coupling to the lattice are left out. For Sn in ordering F1-156 47% of the rms force isn't harmonic at 600 K, so that element's motion is rough from there. For Sn in ordering F1-1 45% of the rms force isn't harmonic at 600 K, so that element's motion is rough from there. No separate long-range electric term is added to the phonons, so the splitting of longitudinal from transverse optical modes is missing at Γ and rough near it. Neutrons are strongly absorbed by natural Gd, and that absorption is left out.

## Optical properties of GdHoScSnBr11 in polymorph F1

Values are weighted means over 2 orderings of this polymorph, ordering F1-156 (P1) (53%) and ordering F1-1 (P-1) (44%), which together stand for 97% of its weight at 300 K. Each one's share includes the orderings that it stands for, which have no DFT of their own.

### Ordering F1-156 (P1)

#### Set-up

The cell has 60 atoms, and these vectors in Å, which fix the axes x, y and z and all fractional coordinates: a₁ = (6.7347, -0.0098, 0.0086); a₂ = (-1.9208, 15.3489, -0.0207); a₃ = (-2.5432, -1.2978, 17.9101). The 4f electrons of Ho are kept in the core, so their levels, moments and transitions are left out. The ground state is that of r²SCAN+rVV10 in VASP, at 600 eV on a 3×1×1 mesh, with 516 valence electrons. A Hubbard U − J of 5.2 eV on the f shell of Gd is added, as calculated in VASP for this composition, from linear response, and the structure is kept as it was relaxed, without a U and with the relaxation's own spins. The spins are parallel, as in the relaxation, which need not be the lowest order.

```
       N       E                     dE             d eps       ncg     rms          rms(c)
DAV:   1     0.665466515949E+04    0.66547E+04   -0.20379E+05  4965   0.448E+03
DAV:   2     0.126969728292E+04   -0.53850E+04   -0.49056E+04  5520   0.134E+03
DAV:   3    -0.676397124914E+03   -0.19461E+04   -0.18294E+04  5505   0.480E+02
DAV:   4    -0.113590118892E+04   -0.45950E+03   -0.44525E+03  5430   0.268E+02
DAV:   5    -0.121422997015E+04   -0.78329E+02   -0.77235E+02  5520   0.114E+02
DAV:   6    -0.122832650718E+04   -0.14097E+02   -0.13900E+02  5520   0.613E+01    0.216E+02
DAV:   7    -0.112312398055E+04    0.10520E+03   -0.79511E+01  4980   0.682E+01    0.111E+02
DAV:   8    -0.112473324612E+04   -0.16093E+01   -0.31333E+01  5400   0.185E+01    0.109E+02
DAV:   9    -0.112449829581E+04    0.23495E+00   -0.70252E+00  5490   0.109E+01    0.989E+01
DAV:  10    -0.112330587313E+04    0.11924E+01   -0.95704E+00  5310   0.106E+01    0.226E+01
DAV:  11    -0.112411541588E+04   -0.80954E+00   -0.48096E+00  5520   0.669E+00    0.257E+01
DAV:  12    -0.112420762365E+04   -0.92208E-01   -0.10855E+00  5445   0.531E+00    0.681E+00
DAV:  13    -0.112416966094E+04    0.37963E-01   -0.31763E-01  5400   0.227E+00    0.288E+00
DAV:  14    -0.112417324975E+04   -0.35888E-02   -0.17878E-01  5490   0.147E+00    0.292E+00
DAV:  15    -0.112417971129E+04   -0.64615E-02   -0.84153E-02  5520   0.993E-01    0.247E+00
DAV:  16    -0.112418433727E+04   -0.46260E-02   -0.48203E-02  5460   0.738E-01    0.229E+00
DAV:  17    -0.112418785494E+04   -0.35177E-02   -0.35290E-02  5475   0.690E-01    0.151E+00
DAV:  18    -0.112419059874E+04   -0.27438E-02   -0.26269E-02  5520   0.505E-01    0.110E+00
DAV:  19    -0.112419210068E+04   -0.15019E-02   -0.15371E-02  5505   0.437E-01    0.150E-01
DAV:  20    -0.112419301417E+04   -0.91349E-03   -0.94904E-03  5520   0.293E-01    0.209E-01
DAV:  21    -0.112419363191E+04   -0.61773E-03   -0.65055E-03  5505   0.274E-01    0.242E-01
DAV:  22    -0.112419402972E+04   -0.39782E-03   -0.43589E-03  5520   0.203E-01    0.176E-01
DAV:  23    -0.112419430419E+04   -0.27447E-03   -0.29811E-03  5520   0.182E-01    0.976E-02
DAV:  24    -0.112419448606E+04   -0.18187E-03   -0.19750E-03  5415   0.135E-01    0.218E-02
DAV:  25    -0.112419461692E+04   -0.13086E-03   -0.13610E-03  5355   0.117E-01    0.442E-02
DAV:  26    -0.112419470678E+04   -0.89861E-04   -0.91638E-04  5175   0.897E-02    0.369E-02
DAV:  27    -0.112419476449E+04   -0.57711E-04   -0.60632E-04  4425   0.765E-02    0.425E-02
DAV:  28    -0.112419480308E+04   -0.38587E-04   -0.38781E-04  3675   0.634E-02    0.325E-02
DAV:  29    -0.112419482651E+04   -0.23426E-04   -0.24592E-04  3315   0.502E-02    0.246E-02
DAV:  30    -0.112419484307E+04   -0.16565E-04   -0.15397E-04  3030   0.402E-02
   1 F= -.11241948E+04 E0= -.11241948E+04  d E =-.286574E-26  mag=    28.0000
```

Its density was then held while many empty bands were found on other meshes. ε₂ is the sum of the squared dipoles of all the vertical transitions at each energy, broadened by Gaussians of 0.1 eV, since tetrahedra need too much memory in so large a cell. This treats electrons and holes as independent, so it has no excitons, no local fields and no transitions that need a phonon. These are the optical run's main settings.

```
ENCUT = 600
NBANDS = 773
ISMEAR = 0
SIGMA = 0.1
ISPIN = 2
LDAU = True
LDAUL = -1 -1 -1 3 -1
LDAUU = 0.0 0.0 0.0 5.2 0.0
METAGGA = R2SCAN
LUSE_VDW = True
BPARAM = 11.95
CPARAM = 0.0093
ICHARG = 11
LOPTICS = True
OMEGAMAX = 120
NEDOS = 12001
CSHIFT = 1e-06
```

#### Convergence

On the 2×1×1 mesh VASP's real part begins with the static tensor:

```
  frequency dependent      REAL DIELECTRIC FUNCTION (independent particle, no local field effects) density-density
     E(ev)        X           Y           Z
    0.000000    4.357629    4.720858    4.565300
```

On the 3×2×1 mesh VASP's real part begins with the static tensor:

```
  frequency dependent      REAL DIELECTRIC FUNCTION (independent particle, no local field effects) density-density
     E(ev)        X           Y           Z
    0.000000    4.342596    4.707568    4.566321
```

| Mesh | Distinct points | Bands | Complete to (eV) | Least direct gap (eV) | ε₁(0) along x | Along y | Along z | Mean |
| --- | --- | --- | --- | --- | --- | --- | --- | --- |
| 2×1×1 | 2 | 780 | 22.63 | 2.043 | 4.357 | 4.720 | 4.565 | 4.547 |
| 3×2×1 | 4 | 780 | 22.6 | 2.043 | 4.342 | 4.707 | 4.566 | 4.538 |

A run is complete up to its top band's lowest level, measured from the valence top. VASP rounds the number of bands up to suit its processors, so two meshes can have unlike numbers. The finer mesh is the one used from here on. As a check, the static limit was also summed directly from the dipoles at the mesh's points, as ε = 1 + (8π e²/V) Σ w r²/ΔE, where r² is the squared dipole as a mean over x, y and z, with e² = 14.400 eV Å, V = 1851.21 Å³ and w each point's weight with its spins. That gives 4.538, against 4.539 from VASP. Up to 20 eV, where both runs are complete, this sum is 4.444 on the coarser mesh and 4.435 on the finer. The table shows how this sum and the oscillator strengths build up with the transitions' energy.

| Up to (eV) | ε₁(0) so far | Electrons' worth of strength |
| --- | --- | --- |
| 3 | 1.023 | 0.22 |
| 4 | 1.214 | 3.82 |
| 5 | 1.776 | 19.42 |
| 6 | 2.447 | 46.61 |
| 7 | 2.851 | 69.23 |
| 8 | 3.149 | 91.62 |
| 9 | 3.374 | 113.38 |
| 10 | 3.591 | 139.71 |
| 12 | 3.976 | 201.98 |
| 14 | 4.226 | 258.02 |
| 16 | 4.336 | 290.51 |
| 18 | 4.394 | 313.04 |
| 20 | 4.435 | 332.78 |
| 22 | 4.458 | 346.09 |
| 24 | 4.470 | 354.76 |
| 26 | 4.484 | 366.06 |
| 28 | 4.497 | 378.96 |
| 30 | 4.511 | 395.10 |
| all | 4.538 | 437.42 |

A complete set of bands would give about the cell's 516 electrons, so 79 are missing, all in transitions above 22.6 eV. One electron's strength at the energy ΔE adds (4π e² ħ²/mV)/ΔE² = 0.74 eV²/ΔE² to the static permittivity. So the permittivity here is too low, by at most 79 × 0.74/22.6² = 0.11, and by less as far as those transitions lie higher.

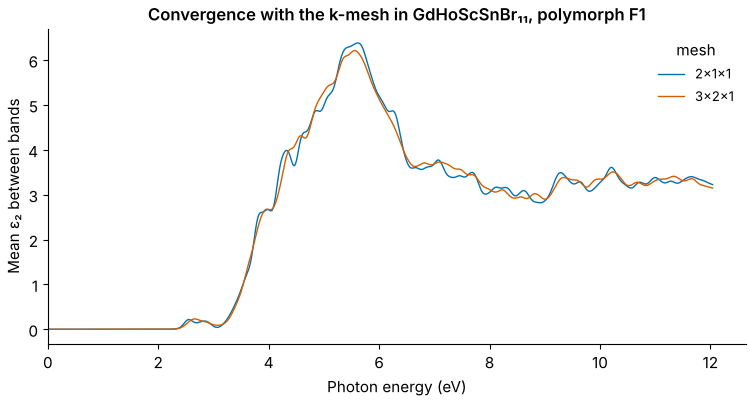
Ordering F1-156 (P1). The mean ε₂ of transitions between bands on each k-mesh, as calculated, with no shift and no further smoothing.

#### The gap

The band edges were sought on the finer mesh and in a further run at the held density, at Γ and at the points where the band edges lay without a U. These are VASP's levels in eV round the gap, where the edges and the least direct gap lie.

```
 spin component 1
 k-point     1 :       0.0000    0.0000    0.0000
  band No.  band energies     occupation
    271       1.0685      1.00000
    272       1.1157      1.00000
    273       3.1592      0.00000
    274       3.3155      0.00000
 spin component 1
 k-point     4 :       0.3333    0.5000    0.0000
  band No.  band energies     occupation
    271       0.9354      1.00000
    272       0.9599      1.00000
    273       3.1024      0.00000
    274       3.3382      0.00000
```

So r²SCAN+rVV10+U has the valence top at Γ, spin 1 and the conduction bottom at (0.333, 0.5, 0), spin 1, and its gap is 3.1024 − 1.1157 = 1.987 eV. The least direct gap is 2.043 eV, at Γ, spin 1.

A semilocal functional tends to make gaps too narrow, so the levels were calculated again in the hybrid HSE06, with no U. A gap needs fewer k-points than a spectrum does. It was run at 500 eV on a 2×1×1 mesh, with the points where the band edges lay without a U added at no weight where the mesh lacks them. r²SCAN+U was run first with the same settings and no rVV10, to give the starting orbitals and a gap to compare with.

```
 spin component 1
 k-point     1 :       0.0000    0.0000    0.0000
  band No.  band energies     occupation
    271       1.0740      1.00000
    272       1.1208      1.00000
    273       3.1741      0.00000
    274       3.3300      0.00000
 k-point     2 :       0.5000    0.0000    0.0000
  band No.  band energies     occupation
    271       0.8216      1.00000
    272       0.8427      1.00000
    273       3.2365      0.00000
    274       3.3597      0.00000
 spin component 2
 k-point     1 :       0.0000    0.0000    0.0000
  band No.  band energies     occupation
    243       1.0585      1.00000
    244       1.1065      1.00000
    245       3.2148      0.00000
    246       3.3573      0.00000
 k-point     2 :       0.5000    0.0000    0.0000
  band No.  band energies     occupation
    243       0.8187      1.00000
    244       0.8462      1.00000
    245       3.2272      0.00000
    246       3.3804      0.00000
```

Its gap is 3.1741 − 1.1208 = 2.053 eV, and its least direct gap among these few points 2.053 eV. The hybrid then took these settings and cycles.

```
ENCUT = 500
NBANDS = 330
ISPIN = 2
GGA = PE
LHFCALC = True
HFSCREEN = 0.20787
PRECFOCK = Fast
```

```
       N       E                     dE             d eps       ncg     rms          rms(c)
DAV:   1    -0.377398904945E+03   -0.37740E+03   -0.13705E+01  4320   0.132E+01    0.875E+01
DAV:   2    -0.377545225073E+03   -0.14632E+00   -0.13553E+00  5280   0.495E+00    0.626E+01
DAV:   3    -0.377541646987E+03    0.35781E-02   -0.12930E-01  4980   0.140E+00    0.446E+01
DAV:   4    -0.377541081396E+03    0.56559E-03   -0.36594E-02  4230   0.667E-01    0.327E+01
DAV:   5    -0.377541013535E+03    0.67861E-04   -0.14654E-02  2820   0.436E-01    0.243E+01
DAV:   6    -0.377541071423E+03   -0.57887E-04   -0.96461E-03  2595   0.447E-01    0.182E+01
DAV:   7    -0.377541274937E+03   -0.20351E-03   -0.68659E-03  2460   0.485E-01    0.135E+01
DAV:   8    -0.377541597129E+03   -0.32219E-03   -0.58524E-03  2460   0.492E-01
   1 F= -.37754160E+03 E0= -.37754160E+03  d E =-.697230E-28  mag=    28.0000
```

These are its levels at every point that was run.

```
 spin component 1
 k-point     1 :       0.0000    0.0000    0.0000
  band No.  band energies     occupation
    271       0.7807      1.00000
    272       0.8354      1.00000
    273       3.6575      0.00000
    274       3.8147      0.00000
 k-point     2 :       0.5000    0.0000    0.0000
  band No.  band energies     occupation
    271       0.5244      1.00000
    272       0.5471      1.00000
    273       3.7408      0.00000
    274       3.8406      0.00000
 spin component 2
 k-point     1 :       0.0000    0.0000    0.0000
  band No.  band energies     occupation
    243       0.7634      1.00000
    244       0.8197      1.00000
    245       3.7077      0.00000
    246       3.8483      0.00000
 k-point     2 :       0.5000    0.0000    0.0000
  band No.  band energies     occupation
    243       0.5179      1.00000
    244       0.5467      1.00000
    245       3.7215      0.00000
    246       3.8764      0.00000
```

The valence top lies at Γ in spin 1 and the conduction bottom at Γ in spin 1, so the gap is 3.6575 − 0.8354 = 2.822 eV. Among these points the least direct gap is 2.822 eV, at Γ. At the same settings the hybrid thus changes the gap by +0.769 eV. Those settings, with no rVV10, a lower cutoff and fewer points, take the gap from r²SCAN+rVV10+U's 1.987 to 2.053 eV, which no error bar here covers. Against the gap of the spectrum's own bands, HSE06's lies 2.8221 − 1.9867 = 0.8354 eV higher. Moving all their empty levels up by that puts their least direct gap at 2.043 + 0.835 = 2.88 eV.

These are the gaps within each spin, from the levels of those two runs.

| Spin | r²SCAN+U (eV) | HSE06 (eV) | Change |
| --- | --- | --- | --- |
| 1 | 2.053 | 2.822 | +0.769 |
| 2 | 2.108 | 2.888 | +0.780 |

For an error bar both were run again on a 1×1×1 mesh. First r²SCAN+U, then HSE06:

```
 spin component 1
 k-point     1 :       0.0000    0.0000    0.0000
  band No.  band energies     occupation
    271       1.0618      1.00000
    272       1.1089      1.00000
    273       3.1771      0.00000
    274       3.3311      0.00000
```

```
 spin component 1
 k-point     1 :       0.0000    0.0000    0.0000
  band No.  band energies     occupation
    271       0.7562      1.00000
    272       0.8107      1.00000
    273       3.6655      0.00000
    274       3.8160      0.00000
```

Here the gaps are 3.1771 − 1.1089 = 2.068 eV and 3.6655 − 0.8107 = 2.855 eV, so the hybrid's change is +0.787 eV. HSE06's gaps on the two meshes differ by |2.8221 − 2.8548| = 0.0327 eV.

Heavy atoms' orbitals make up part of the band edges, but the run with spin–orbit coupling gave no result, because it ran out of time.

#### Which transitions are allowed

A transition's oscillator strength along an axis is f = ΔE |r|² / (ħ²/2m), with r the dipole between its two states, read from VASP's file WAVEDER. It is added up over degenerate levels, for one spin. ħ²/2m is 3.810 eV Å². Here and below, physical constants are CODATA's. V1 is the highest filled band and C1 the lowest empty one. Here a transition counts as allowed if f reaches 0.05 along some axis, as forbidden if it stays under 0.001, and as weak in between. These are the lowest at the points of the further run, among those from at most the 11 highest filled bands to at most the 7 lowest empty ones, with r²SCAN+rVV10+U's own energies.

At Γ:

| ΔE (eV) | Spin | From | To | r² along x, y, z (Å²) | f along x | f along y | f along z | Kind |
| --- | --- | --- | --- | --- | --- | --- | --- | --- |
| 2.043 | 1 | V1 (Br p 74% and Sn s 21%) | C1 (Sc d 86%) | 0.0000, 0.0000, 0.0002 | 0.0000 | 0.0000 | 0.0001 | forbidden |
| 2.091 | 1 | V2 (Br p 76% and Sn s 20%) | C1 (Sc d 86%) | 0.0002, 0.0008, 0.0000 | 0.0001 | 0.0004 | 0.0000 | forbidden |
| 2.099 | 2 | V1 (Br p 74% and Sn s 21%) | C1 (Sc d 88%) | 0.0000, 0.0000, 0.0002 | 0.0000 | 0.0000 | 0.0001 | forbidden |
| 2.148 | 2 | V2 (Br p 76% and Sn s 20%) | C1 (Sc d 88%) | 0.0002, 0.0012, 0.0000 | 0.0001 | 0.0006 | 0.0000 | forbidden |
| 2.200 | 1 | V1 (Br p 74% and Sn s 21%) | C2 (Sc d 83%) | 0.0000, 0.0009, 0.0002 | 0.0000 | 0.0005 | 0.0001 | forbidden |
| 2.242 | 2 | V1 (Br p 74% and Sn s 21%) | C2 (Sc d 85%) | 0.0000, 0.0012, 0.0012 | 0.0000 | 0.0007 | 0.0007 | forbidden |
| 2.247 | 1 | V2 (Br p 76% and Sn s 20%) | C2 (Sc d 83%) | 0.0000, 0.0003, 0.0003 | 0.0000 | 0.0002 | 0.0002 | forbidden |
| 2.290 | 2 | V2 (Br p 76% and Sn s 20%) | C2 (Sc d 85%) | 0.0000, 0.0003, 0.0008 | 0.0000 | 0.0002 | 0.0005 | forbidden |
| 2.299 | 1 | V1 (Br p 74% and Sn s 21%) | C3 (Sc d 76% and Ho d 12%) | 0.0001, 0.0015, 0.0010 | 0.0000 | 0.0009 | 0.0006 | forbidden |
| 2.313 | 2 | V1 (Br p 74% and Sn s 21%) | C3 (Sc d 76% and Ho d 12%) | 0.0001, 0.0013, 0.0013 | 0.0000 | 0.0008 | 0.0008 | forbidden |
| 2.346 | 1 | V2 (Br p 76% and Sn s 20%) | C3 (Sc d 76% and Ho d 12%) | 0.0003, 0.0024, 0.0015 | 0.0002 | 0.0015 | 0.0009 | weak |
| 2.361 | 2 | V2 (Br p 76% and Sn s 20%) | C3 (Sc d 76% and Ho d 12%) | 0.0003, 0.0026, 0.0013 | 0.0002 | 0.0016 | 0.0008 | weak |

At (0.5, 0, 0):

| ΔE (eV) | Spin | From | To | r² along x, y, z (Å²) | f along x | f along y | f along z | Kind |
| --- | --- | --- | --- | --- | --- | --- | --- | --- |
| 2.374 | 2 | V1 (Br p 71% and Sn s 23%) | C1 (Sc d 87%) | 0.0000, 0.0000, 0.0022 | 0.0000 | 0.0000 | 0.0013 | weak |
| 2.387 | 1 | V1 (Br p 71% and Sn s 23%) | C1 (Sc d 88%) | 0.0000, 0.0000, 0.0026 | 0.0000 | 0.0000 | 0.0016 | weak |
| 2.401 | 2 | V2 (Br p 70% and Sn s 23%) | C1 (Sc d 87%) | 0.0001, 0.0000, 0.0000 | 0.0000 | 0.0000 | 0.0000 | forbidden |
| 2.408 | 1 | V2 (Br p 71% and Sn s 23%) | C1 (Sc d 88%) | 0.0001, 0.0001, 0.0001 | 0.0000 | 0.0001 | 0.0001 | forbidden |
| 2.479 | 2 | V3 (Br p 72% and Sn s 22%) | C1 (Sc d 87%) | 0.0000, 0.0000, 0.0000 | 0.0000 | 0.0000 | 0.0000 | forbidden |
| 2.482 | 1 | V3 (Br p 72% and Sn s 22%) | C1 (Sc d 88%) | 0.0000, 0.0001, 0.0000 | 0.0000 | 0.0001 | 0.0000 | forbidden |
| 2.503 | 2 | V4 (Br p 72% and Sn s 22%) | C1 (Sc d 87%) | 0.0001, 0.0011, 0.0001 | 0.0001 | 0.0007 | 0.0000 | forbidden |
| 2.504 | 1 | V4 (Br p 72% and Sn s 22%) | C1 (Sc d 88%) | 0.0002, 0.0015, 0.0000 | 0.0001 | 0.0010 | 0.0000 | weak |
| 2.508 | 1 | V1 (Br p 71% and Sn s 23%) | C2 (Sc d 79%) | 0.0014, 0.0018, 0.0004 | 0.0009 | 0.0012 | 0.0003 | weak |
| 2.526 | 1 | V1 (Br p 71% and Sn s 23%) | C3 (Sc d 85%) | 0.0042, 0.0060, 0.0003 | 0.0028 | 0.0040 | 0.0002 | weak |
| 2.528 | 2 | V1 (Br p 71% and Sn s 23%) | C2 (Sc d 86%) | 0.0049, 0.0096, 0.0005 | 0.0033 | 0.0064 | 0.0003 | weak |
| 2.529 | 1 | V2 (Br p 71% and Sn s 23%) | C2 (Sc d 79%) | 0.0000, 0.0000, 0.0025 | 0.0000 | 0.0000 | 0.0016 | weak |

The lowest transition, at Γ, goes from Br p 74% and Sn s 21% to Sc d 86%. It is forbidden. None of the transitions listed is allowed.

#### The spectrum

These are rows of VASP's imaginary part, every 0.1 eV and then every 0.5, on the 3×2×1 mesh, from just under the gap, before any shift.

```
  frequency dependent IMAGINARY DIELECTRIC FUNCTION (independent particle, no local field effects) density-density
     E(ev)      X         Y         Z
    1.800000    0.000000    0.000000    0.000000
    1.900000    0.000002    0.000007    0.000008
    2.000000    0.000036    0.000167    0.000089
    2.100000    0.000176    0.000852    0.000564
    2.200000    0.000286    0.001976    0.002295
    2.300000    0.000931    0.006553    0.008393
    2.400000    0.004763    0.023069    0.061951
    2.500000    0.016964    0.064562    0.250730
    2.600000    0.036772    0.115416    0.468414
    2.700000    0.049208    0.112936    0.505911
    2.800000    0.048901    0.096787    0.389654
    2.900000    0.036994    0.111121    0.309027
    3.000000    0.023716    0.089716    0.196843
    3.100000    0.043463    0.085841    0.134212
    3.200000    0.088796    0.160504    0.148239
    3.300000    0.143110    0.365459    0.314651
    3.400000    0.242436    0.586555    0.726674
    3.500000    0.369451    0.749769    1.380015
    3.600000    0.625734    1.070919    2.189244
    3.700000    1.062534    1.475033    2.706895
    3.800000    1.536000    1.859275    3.343004
    3.900000    1.788837    2.286206    3.719796
    4.000000    1.867543    2.738598    3.401260
    4.100000    2.105189    3.070791    3.037847
    4.200000    2.707595    3.685788    3.081401
    4.300000    3.593826    4.271175    3.375036
    4.400000    4.055234    4.470038    3.534128
    4.500000    4.026866    4.729207    3.758981
    4.600000    4.025205    4.976989    3.906095
    4.700000    3.872646    4.856527    4.207867
    4.800000    3.851741    5.804836    4.590705
    4.900000    3.976474    6.565027    4.658168
    5.000000    4.186944    7.014027    4.694852
    5.100000    4.187969    7.279466    4.842255
    5.200000    4.294503    7.060766    5.258437
    5.300000    4.713052    7.170687    5.816536
    5.400000    4.917228    7.251211    6.094379
    5.500000    5.082281    7.197243    6.242639
    5.600000    5.345074    6.917414    6.273448
    5.700000    5.462537    6.481544    6.099804
    5.800000    5.314913    6.036953    5.794322
    5.900000    5.312936    5.319913    5.545884
    6.000000    5.499106    4.654948    5.226979
    6.100000    5.436905    4.372359    4.927862
    6.200000    5.070564    4.325935    4.696501
    6.300000    4.675075    4.289565    4.323684
    6.400000    4.300050    4.093552    3.949585
    6.500000    3.996941    3.646308    3.858519
    6.600000    3.704270    3.543738    3.687676
    6.700000    3.694773    3.625339    3.608000
    6.800000    3.806374    3.766260    3.541459
    6.900000    3.649832    3.923544    3.429538
    7.000000    3.556559    4.061593    3.438290
    7.100000    3.591726    3.933815    3.661617
    7.200000    3.658775    3.783158    3.664966
    7.300000    3.623146    3.990159    3.282241
    7.400000    3.564522    4.123909    3.030001
    7.500000    3.496971    4.231372    2.892324
    7.600000    3.478963    4.124396    2.729278
    7.700000    3.565220    4.033928    2.753626
    7.800000    3.438067    3.777273    2.733340
    7.900000    3.327576    3.585310    2.604987
    8.000000    3.348835    3.447802    2.541286
    8.100000    3.393716    3.225675    2.558913
    8.200000    3.412352    3.248006    2.645225
    8.300000    3.249882    3.246354    2.665045
    8.400000    3.083961    3.147048    2.575849
    8.500000    3.103727    3.161356    2.543508
    8.600000    3.093133    3.158013    2.567131
    8.700000    2.976548    3.081308    2.710165
    8.800000    3.014556    3.062771    2.982533
    8.900000    3.000297    2.936520    3.008800
    9.000000    2.996246    2.789046    2.882734
    9.100000    3.186321    2.894441    2.878904
    9.200000    3.452586    3.029787    3.114618
    9.300000    3.651494    3.028668    3.406299
    9.400000    3.672327    2.982849    3.447482
    9.500000    3.560417    3.090967    3.347444
    9.600000    3.400150    3.289331    3.242462
    9.700000    3.377337    3.199322    3.033567
    9.800000    3.563673    3.024661    2.989436
    9.900000    3.684723    3.082512    3.201738
   10.000000    3.533863    3.130560    3.370476
   10.100000    3.389705    3.312216    3.446222
   10.200000    3.434616    3.495889    3.552631
   10.300000    3.565354    3.416568    3.450987
   10.400000    3.507762    3.214997    3.287955
   10.500000    3.371814    3.073153    3.161357
   10.600000    3.447440    3.107874    3.140273
   10.700000    3.535644    3.186399    3.085018
   10.800000    3.433845    3.143287    3.056426
   10.900000    3.330957    3.165472    3.187691
   11.000000    3.343502    3.306954    3.277687
   11.100000    3.418140    3.348220    3.276418
   11.200000    3.436995    3.343329    3.276885
   11.300000    3.533970    3.350148    3.332591
   11.400000    3.556311    3.261029    3.334682
   11.500000    3.483564    3.109849    3.333011
   11.600000    3.521115    3.045766    3.429930
   11.700000    3.453661    2.999015    3.563790
   11.800000    3.208952    2.980155    3.525354
   11.900000    3.121453    3.049580    3.407018
   12.000000    3.090501    3.061187    3.337812
   12.500000    2.850530    2.709273    2.938709
   13.000000    2.612049    2.413650    2.854439
   13.500000    2.198676    2.114127    2.277063
   14.000000    1.861034    1.781049    1.906818
   14.500000    1.538803    1.436231    1.538112
   15.000000    1.188494    1.186627    1.297083
   15.500000    1.052913    0.998227    1.052218
   16.000000    0.936929    0.882771    0.849405
   16.500000    0.853449    0.812137    0.806200
   17.000000    0.833974    0.771962    0.751572
   17.500000    0.710378    0.706542    0.727533
   18.000000    0.657023    0.715295    0.677360
   18.500000    0.654815    0.709295    0.677555
   19.000000    0.618655    0.648902    0.649332
   19.500000    0.492246    0.550779    0.535254
   20.000000    0.462129    0.510106    0.445644
   20.500000    0.458788    0.389281    0.428861
   21.000000    0.396035    0.350550    0.380230
   21.500000    0.342830    0.300277    0.317012
   22.000000    0.274294    0.252367    0.292432
   22.500000    0.250779    0.248426    0.263966
```

Every transition under 30 eV was moved up by the 0.835 eV that brings the gap to HSE06's, with its dipole kept, and ε₁ was found again. That takes the mean static permittivity from 4.54 to 4.15, with principal values from 3.93 to 4.33.

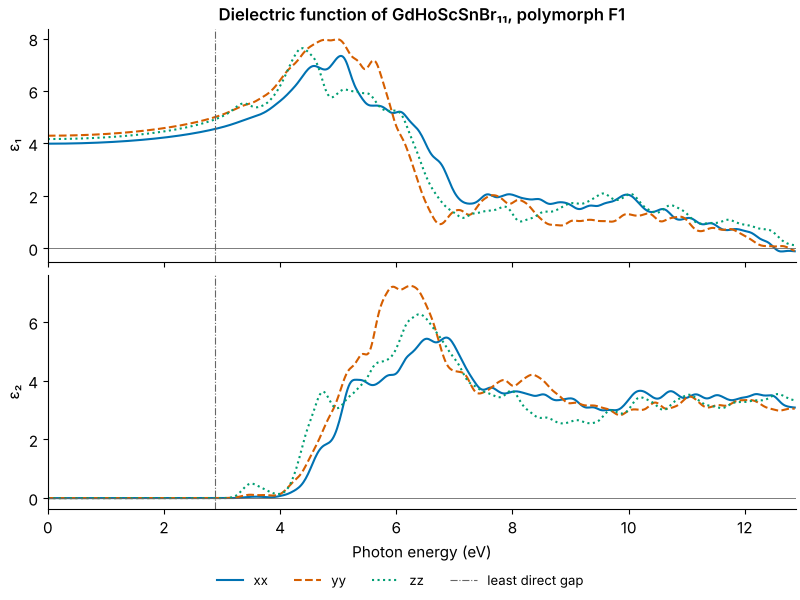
Ordering F1-156 (P1). The real (top) and imaginary (bottom) diagonal parts of the dielectric tensor from independent transitions in r²SCAN+rVV10+U, moved up by 0.84 eV to HSE06's gap, smoothed by 0.05 eV.

The table gives the tensor that results, in the axes above, each value as a mean over 0.02 eV. The complex index is n + ik = √ε, the absorption coefficient is α = 4πk/λ, and the reflectance face on is |(√ε − 1)/(√ε + 1)|². In the table n, k and α are those of the mean of the tensor's diagonal, and R is the mean over its three principal polarisations.

| Energy (eV) | ε₁ xx | ε₁ yy | ε₁ zz | ε₁ xy | ε₁ xz | ε₁ yz | ε₂ xx | ε₂ yy | ε₂ zz | ε₂ xy | ε₂ xz | ε₂ yz | n | k | α (1/µm) | R (%) |
| --- | --- | --- | --- | --- | --- | --- | --- | --- | --- | --- | --- | --- | --- | --- | --- | --- |
| 0.0 | 3.99 | 4.30 | 4.17 | 0.11 | -0.07 | 0.02 | 0.00 | 0.00 | 0.00 | 0.00 | 0.00 | 0.00 | 2.038 | 0.000 | 0.00 | 11.7 |
| 0.5 | 4.00 | 4.31 | 4.18 | 0.11 | -0.07 | 0.02 | 0.00 | 0.00 | 0.00 | 0.00 | 0.00 | 0.00 | 2.041 | 0.000 | 0.00 | 11.7 |
| 1.0 | 4.05 | 4.36 | 4.23 | 0.11 | -0.08 | 0.02 | 0.00 | 0.00 | 0.00 | 0.00 | 0.00 | 0.00 | 2.053 | 0.000 | 0.00 | 11.9 |
| 1.5 | 4.12 | 4.45 | 4.32 | 0.12 | -0.08 | 0.02 | 0.00 | 0.00 | 0.00 | 0.00 | 0.00 | 0.00 | 2.073 | 0.000 | 0.00 | 12.2 |
| 1.9 | 4.20 | 4.55 | 4.43 | 0.12 | -0.09 | 0.02 | 0.00 | 0.00 | 0.00 | 0.00 | 0.00 | 0.00 | 2.096 | 0.000 | 0.00 | 12.5 |
| 2.0 | 4.22 | 4.58 | 4.46 | 0.13 | -0.09 | 0.02 | 0.00 | 0.00 | 0.00 | 0.00 | 0.00 | 0.00 | 2.103 | 0.000 | 0.00 | 12.6 |
| 2.1 | 4.25 | 4.62 | 4.49 | 0.13 | -0.09 | 0.02 | 0.00 | 0.00 | 0.00 | 0.00 | 0.00 | 0.00 | 2.111 | 0.000 | 0.00 | 12.7 |
| 2.2 | 4.28 | 4.66 | 4.53 | 0.13 | -0.09 | 0.02 | 0.00 | 0.00 | 0.00 | 0.00 | 0.00 | 0.00 | 2.119 | 0.000 | 0.00 | 12.9 |
| 2.3 | 4.31 | 4.70 | 4.57 | 0.13 | -0.10 | 0.02 | 0.00 | 0.00 | 0.00 | 0.00 | 0.00 | 0.00 | 2.128 | 0.000 | 0.00 | 13.0 |
| 2.4 | 4.35 | 4.74 | 4.62 | 0.14 | -0.10 | 0.02 | 0.00 | 0.00 | 0.00 | 0.00 | 0.00 | 0.00 | 2.137 | 0.000 | 0.00 | 13.1 |
| 2.5 | 4.38 | 4.79 | 4.67 | 0.14 | -0.10 | 0.02 | 0.00 | 0.00 | 0.00 | 0.00 | 0.00 | 0.00 | 2.148 | 0.000 | 0.00 | 13.3 |
| 2.6 | 4.42 | 4.84 | 4.73 | 0.14 | -0.11 | 0.02 | 0.00 | 0.00 | 0.00 | 0.00 | 0.00 | 0.00 | 2.159 | 0.000 | 0.00 | 13.5 |
| 2.7 | 4.47 | 4.89 | 4.79 | 0.15 | -0.11 | 0.02 | 0.00 | 0.00 | 0.00 | 0.00 | 0.00 | 0.00 | 2.171 | 0.000 | 0.00 | 13.6 |
| 2.8 | 4.51 | 4.95 | 4.86 | 0.15 | -0.11 | 0.02 | 0.00 | 0.00 | 0.00 | 0.00 | 0.00 | 0.00 | 2.185 | 0.000 | 0.00 | 13.8 |
| 2.9 | 4.56 | 5.02 | 4.94 | 0.16 | -0.12 | 0.02 | 0.00 | 0.00 | 0.00 | 0.00 | 0.00 | 0.00 | 2.200 | 0.000 | 0.00 | 14.0 |
| 3.0 | 4.62 | 5.09 | 5.03 | 0.16 | -0.12 | 0.03 | 0.00 | 0.00 | 0.00 | 0.00 | 0.00 | 0.00 | 2.217 | 0.000 | 0.01 | 14.3 |
| 3.1 | 4.68 | 5.18 | 5.14 | 0.17 | -0.13 | 0.03 | 0.00 | 0.00 | 0.00 | 0.00 | 0.00 | 0.00 | 2.236 | 0.001 | 0.02 | 14.6 |
| 3.2 | 4.75 | 5.28 | 5.31 | 0.18 | -0.14 | 0.03 | 0.00 | 0.02 | 0.03 | 0.00 | 0.00 | 0.01 | 2.261 | 0.004 | 0.12 | 14.9 |
| 3.3 | 4.83 | 5.39 | 5.50 | 0.19 | -0.15 | 0.02 | 0.01 | 0.05 | 0.17 | 0.00 | -0.02 | 0.01 | 2.289 | 0.016 | 0.54 | 15.3 |
| 3.4 | 4.91 | 5.48 | 5.55 | 0.20 | -0.14 | 0.02 | 0.03 | 0.10 | 0.40 | 0.01 | -0.01 | 0.00 | 2.305 | 0.038 | 1.32 | 15.6 |
| 3.5 | 4.98 | 5.53 | 5.42 | 0.21 | -0.15 | 0.04 | 0.05 | 0.12 | 0.52 | 0.03 | 0.00 | 0.00 | 2.305 | 0.050 | 1.77 | 15.6 |
| 3.6 | 5.06 | 5.63 | 5.36 | 0.20 | -0.16 | 0.02 | 0.05 | 0.10 | 0.43 | 0.04 | -0.01 | 0.03 | 2.314 | 0.042 | 1.52 | 15.7 |
| 3.7 | 5.15 | 5.77 | 5.44 | 0.20 | -0.16 | 0.00 | 0.04 | 0.11 | 0.34 | 0.03 | 0.01 | 0.01 | 2.336 | 0.035 | 1.32 | 16.0 |
| 3.8 | 5.27 | 5.91 | 5.58 | 0.21 | -0.19 | 0.01 | 0.03 | 0.10 | 0.23 | 0.02 | 0.01 | -0.02 | 2.364 | 0.025 | 0.96 | 16.4 |
| 3.9 | 5.44 | 6.12 | 5.84 | 0.23 | -0.21 | 0.03 | 0.03 | 0.08 | 0.15 | 0.01 | 0.00 | -0.02 | 2.409 | 0.018 | 0.73 | 17.1 |
| 4.0 | 5.62 | 6.41 | 6.18 | 0.26 | -0.22 | 0.03 | 0.07 | 0.12 | 0.13 | 0.02 | 0.00 | -0.01 | 2.464 | 0.022 | 0.91 | 17.8 |
| 4.1 | 5.81 | 6.72 | 6.64 | 0.29 | -0.24 | 0.03 | 0.12 | 0.28 | 0.23 | 0.04 | 0.03 | 0.00 | 2.528 | 0.042 | 1.73 | 18.7 |
| 4.2 | 6.04 | 6.94 | 7.15 | 0.30 | -0.31 | 0.02 | 0.20 | 0.51 | 0.56 | 0.09 | 0.06 | -0.01 | 2.592 | 0.082 | 3.49 | 19.6 |
| 4.3 | 6.29 | 7.15 | 7.55 | 0.26 | -0.45 | 0.00 | 0.32 | 0.68 | 1.13 | 0.11 | 0.07 | -0.03 | 2.648 | 0.134 | 5.84 | 20.5 |
| 4.4 | 6.61 | 7.46 | 7.68 | 0.25 | -0.64 | 0.02 | 0.52 | 0.94 | 1.92 | 0.10 | -0.05 | -0.12 | 2.701 | 0.208 | 9.29 | 21.3 |
| 4.5 | 6.90 | 7.68 | 7.43 | 0.22 | -0.78 | 0.19 | 0.89 | 1.34 | 2.54 | 0.05 | -0.35 | -0.12 | 2.724 | 0.291 | 13.29 | 21.9 |
| 4.6 | 6.98 | 7.81 | 7.26 | 0.33 | -0.58 | 0.20 | 1.38 | 1.72 | 3.10 | -0.07 | -0.76 | 0.08 | 2.737 | 0.377 | 17.60 | 22.5 |
| 4.7 | 6.86 | 7.94 | 6.64 | 0.53 | -0.18 | 0.08 | 1.72 | 2.12 | 3.66 | 0.06 | -0.89 | 0.02 | 2.713 | 0.461 | 21.98 | 22.7 |
| 4.8 | 6.79 | 7.96 | 5.88 | 0.47 | 0.26 | 0.21 | 1.85 | 2.61 | 3.57 | 0.25 | -0.72 | 0.02 | 2.670 | 0.501 | 24.38 | 22.4 |
| 4.9 | 7.03 | 7.92 | 5.72 | 0.38 | 0.32 | 0.19 | 1.96 | 2.95 | 3.13 | 0.22 | -0.20 | 0.18 | 2.672 | 0.502 | 24.93 | 22.3 |
| 5.0 | 7.33 | 8.01 | 5.94 | 0.47 | -0.09 | 0.05 | 2.46 | 3.44 | 3.03 | 0.21 | 0.02 | 0.21 | 2.719 | 0.547 | 27.73 | 23.0 |
| 5.1 | 7.35 | 7.83 | 6.10 | 0.51 | -0.43 | 0.03 | 3.28 | 4.07 | 3.26 | 0.34 | -0.28 | 0.11 | 2.740 | 0.645 | 33.34 | 23.8 |
| 5.2 | 6.73 | 7.38 | 5.99 | 0.44 | -0.22 | 0.13 | 3.99 | 4.45 | 3.49 | 0.40 | -0.64 | 0.11 | 2.692 | 0.739 | 38.96 | 23.9 |
| 5.3 | 6.09 | 7.24 | 6.00 | 0.50 | 0.01 | 0.11 | 4.04 | 4.56 | 3.64 | 0.35 | -0.61 | 0.33 | 2.652 | 0.769 | 41.30 | 23.8 |
| 5.4 | 5.75 | 6.94 | 5.91 | 0.68 | 0.10 | -0.15 | 4.04 | 5.00 | 3.87 | 0.58 | -0.60 | 0.32 | 2.622 | 0.821 | 44.92 | 23.9 |
| 5.5 | 5.46 | 6.79 | 5.94 | 0.55 | 0.28 | -0.18 | 3.92 | 4.79 | 4.07 | 0.89 | -0.57 | 0.18 | 2.596 | 0.821 | 45.75 | 23.6 |
| 5.6 | 5.44 | 7.29 | 5.77 | 0.30 | 0.41 | -0.25 | 3.83 | 5.36 | 4.51 | 1.10 | -0.37 | 0.19 | 2.631 | 0.868 | 49.29 | 24.4 |
| 5.7 | 5.45 | 6.89 | 5.40 | -0.07 | 0.36 | -0.43 | 3.93 | 6.40 | 4.65 | 1.16 | -0.13 | -0.03 | 2.613 | 0.956 | 55.21 | 25.0 |
| 5.8 | 5.37 | 6.13 | 5.26 | -0.49 | 0.13 | -0.22 | 4.12 | 6.87 | 4.67 | 0.93 | -0.03 | -0.34 | 2.572 | 1.015 | 59.66 | 25.3 |
| 5.9 | 5.15 | 5.41 | 5.23 | -0.45 | -0.04 | 0.05 | 4.22 | 7.23 | 4.77 | 0.42 | -0.13 | -0.29 | 2.531 | 1.068 | 63.86 | 25.5 |
| 6.0 | 5.18 | 4.59 | 5.27 | -0.10 | -0.10 | 0.13 | 4.20 | 7.16 | 5.07 | 0.39 | -0.32 | -0.22 | 2.495 | 1.098 | 66.79 | 25.7 |
| 6.1 | 5.23 | 4.24 | 5.11 | -0.09 | 0.01 | 0.29 | 4.56 | 7.09 | 5.61 | 0.62 | -0.47 | -0.14 | 2.489 | 1.155 | 71.43 | 26.4 |
| 6.2 | 4.93 | 3.71 | 4.53 | -0.19 | 0.15 | 0.35 | 4.87 | 7.25 | 6.06 | 0.65 | -0.56 | 0.05 | 2.436 | 1.243 | 78.14 | 27.2 |
| 6.3 | 4.70 | 3.06 | 4.01 | -0.29 | 0.38 | 0.31 | 5.00 | 7.23 | 6.17 | 0.71 | -0.55 | 0.30 | 2.367 | 1.295 | 82.69 | 27.5 |
| 6.4 | 4.47 | 2.36 | 3.41 | -0.43 | 0.53 | 0.00 | 5.26 | 7.06 | 6.31 | 0.71 | -0.33 | 0.41 | 2.291 | 1.355 | 87.92 | 28.1 |
| 6.5 | 4.02 | 1.77 | 2.80 | -0.64 | 0.45 | -0.17 | 5.47 | 6.64 | 6.17 | 0.66 | -0.13 | 0.20 | 2.190 | 1.391 | 91.61 | 28.2 |
| 6.6 | 3.56 | 1.32 | 2.32 | -0.81 | 0.33 | -0.10 | 5.38 | 6.21 | 5.90 | 0.44 | -0.13 | 0.06 | 2.087 | 1.397 | 93.48 | 27.9 |
| 6.7 | 3.39 | 0.93 | 2.01 | -0.82 | 0.36 | -0.02 | 5.27 | 5.59 | 5.63 | 0.16 | -0.18 | 0.07 | 1.999 | 1.374 | 93.33 | 27.4 |
| 6.8 | 3.16 | 0.91 | 1.70 | -0.70 | 0.43 | -0.04 | 5.45 | 4.87 | 5.35 | 0.00 | -0.10 | 0.12 | 1.935 | 1.349 | 93.00 | 26.6 |
| 6.9 | 2.62 | 1.22 | 1.49 | -0.63 | 0.40 | -0.07 | 5.49 | 4.42 | 5.03 | -0.13 | 0.04 | 0.07 | 1.879 | 1.325 | 92.67 | 25.6 |
| 7.0 | 2.11 | 1.44 | 1.37 | -0.41 | 0.24 | -0.02 | 5.21 | 4.33 | 4.76 | -0.25 | 0.08 | 0.08 | 1.828 | 1.305 | 92.58 | 24.7 |
| 7.1 | 1.83 | 1.49 | 1.17 | -0.27 | 0.15 | -0.05 | 4.81 | 4.30 | 4.48 | -0.13 | -0.04 | 0.10 | 1.770 | 1.280 | 92.14 | 24.1 |
| 7.2 | 1.71 | 1.31 | 1.17 | -0.29 | 0.27 | -0.07 | 4.43 | 4.23 | 4.05 | -0.14 | -0.15 | 0.08 | 1.711 | 1.238 | 90.33 | 23.1 |
| 7.3 | 1.70 | 1.27 | 1.33 | -0.14 | 0.38 | -0.04 | 4.10 | 3.78 | 3.87 | -0.19 | 0.02 | 0.06 | 1.674 | 1.170 | 86.57 | 21.5 |
| 7.4 | 1.77 | 1.62 | 1.34 | -0.04 | 0.19 | -0.03 | 3.80 | 3.54 | 3.76 | -0.02 | 0.12 | 0.10 | 1.673 | 1.105 | 82.91 | 20.1 |
| 7.5 | 2.01 | 1.87 | 1.41 | -0.17 | 0.09 | -0.05 | 3.66 | 3.60 | 3.63 | 0.09 | -0.04 | 0.14 | 1.703 | 1.066 | 81.01 | 19.4 |
| 7.6 | 2.08 | 2.01 | 1.43 | -0.21 | 0.20 | -0.14 | 3.79 | 3.70 | 3.57 | -0.03 | -0.17 | 0.17 | 1.727 | 1.067 | 82.23 | 19.6 |
| 7.7 | 1.93 | 2.03 | 1.45 | -0.12 | 0.34 | -0.22 | 3.73 | 3.88 | 3.47 | 0.00 | -0.11 | 0.08 | 1.720 | 1.074 | 83.80 | 19.7 |
| 7.8 | 1.97 | 1.94 | 1.56 | -0.18 | 0.36 | -0.20 | 3.58 | 4.01 | 3.42 | 0.05 | -0.04 | 0.00 | 1.720 | 1.066 | 84.28 | 19.5 |
| 7.9 | 2.06 | 1.70 | 1.62 | -0.21 | 0.40 | -0.16 | 3.56 | 4.03 | 3.57 | -0.03 | 0.04 | -0.06 | 1.721 | 1.081 | 86.55 | 19.9 |
| 8.0 | 2.05 | 1.71 | 1.32 | -0.11 | 0.36 | -0.07 | 3.64 | 3.78 | 3.71 | -0.08 | 0.17 | -0.08 | 1.699 | 1.092 | 88.51 | 20.0 |
| 8.1 | 1.96 | 1.88 | 1.00 | -0.02 | 0.20 | -0.01 | 3.64 | 3.91 | 3.42 | 0.00 | 0.22 | -0.01 | 1.675 | 1.092 | 89.66 | 20.0 |
| 8.2 | 1.90 | 1.78 | 1.05 | -0.06 | 0.11 | -0.05 | 3.58 | 4.07 | 3.09 | 0.09 | 0.08 | 0.06 | 1.656 | 1.081 | 89.84 | 19.6 |
| 8.3 | 1.86 | 1.60 | 1.13 | -0.11 | 0.21 | -0.13 | 3.53 | 4.21 | 2.95 | 0.12 | -0.01 | 0.04 | 1.645 | 1.084 | 91.18 | 19.5 |
| 8.4 | 1.88 | 1.30 | 1.21 | -0.19 | 0.30 | -0.12 | 3.46 | 4.19 | 2.77 | 0.12 | 0.04 | -0.04 | 1.618 | 1.074 | 91.45 | 19.2 |
| 8.5 | 1.87 | 1.10 | 1.39 | -0.19 | 0.31 | -0.05 | 3.55 | 4.07 | 2.72 | 0.06 | 0.12 | -0.03 | 1.611 | 1.069 | 92.13 | 19.1 |
| 8.6 | 1.69 | 0.92 | 1.40 | -0.20 | 0.28 | -0.05 | 3.50 | 3.87 | 2.76 | 0.06 | 0.19 | 0.03 | 1.576 | 1.072 | 93.40 | 19.1 |
| 8.7 | 1.70 | 0.89 | 1.40 | -0.25 | 0.20 | -0.10 | 3.34 | 3.64 | 2.65 | 0.06 | 0.22 | 0.06 | 1.550 | 1.036 | 91.32 | 18.3 |
| 8.8 | 1.77 | 0.87 | 1.50 | -0.25 | 0.17 | -0.19 | 3.34 | 3.52 | 2.56 | -0.07 | 0.19 | 0.03 | 1.551 | 1.011 | 90.20 | 17.8 |
| 8.9 | 1.75 | 0.88 | 1.64 | -0.11 | 0.14 | -0.21 | 3.37 | 3.30 | 2.54 | -0.08 | 0.19 | -0.10 | 1.550 | 0.990 | 89.32 | 17.3 |
| 9.0 | 1.67 | 1.06 | 1.73 | -0.11 | 0.17 | -0.07 | 3.42 | 3.21 | 2.61 | 0.05 | 0.14 | -0.16 | 1.566 | 0.983 | 89.67 | 17.1 |
| 9.1 | 1.50 | 1.05 | 1.72 | -0.20 | 0.20 | -0.01 | 3.34 | 3.27 | 2.67 | -0.01 | 0.22 | -0.07 | 1.554 | 0.996 | 91.86 | 17.4 |
| 9.2 | 1.50 | 1.04 | 1.68 | -0.15 | 0.14 | -0.05 | 3.13 | 3.17 | 2.62 | -0.03 | 0.25 | 0.00 | 1.533 | 0.970 | 90.41 | 16.7 |
| 9.3 | 1.63 | 1.09 | 1.78 | -0.15 | 0.10 | -0.11 | 3.07 | 3.15 | 2.54 | -0.04 | 0.28 | -0.03 | 1.547 | 0.945 | 89.04 | 16.3 |
| 9.4 | 1.62 | 1.08 | 1.90 | -0.12 | -0.01 | -0.11 | 3.12 | 3.17 | 2.56 | -0.03 | 0.26 | -0.06 | 1.559 | 0.946 | 90.12 | 16.4 |
| 9.5 | 1.62 | 1.03 | 2.06 | -0.13 | -0.03 | -0.11 | 3.00 | 3.11 | 2.64 | -0.04 | 0.12 | -0.10 | 1.562 | 0.933 | 89.82 | 16.3 |
| 9.6 | 1.74 | 1.05 | 2.11 | -0.08 | 0.09 | -0.05 | 3.00 | 3.06 | 2.90 | -0.05 | 0.08 | -0.12 | 1.587 | 0.941 | 91.59 | 16.5 |
| 9.7 | 1.76 | 1.00 | 1.91 | -0.05 | 0.17 | -0.06 | 3.01 | 2.99 | 3.02 | 0.05 | 0.16 | -0.07 | 1.572 | 0.956 | 94.01 | 16.7 |
| 9.8 | 1.87 | 1.07 | 1.82 | -0.18 | 0.15 | -0.10 | 2.99 | 2.83 | 2.92 | 0.10 | 0.26 | -0.09 | 1.566 | 0.931 | 92.45 | 16.1 |
| 9.9 | 2.03 | 1.28 | 1.91 | -0.24 | 0.05 | -0.10 | 3.11 | 2.83 | 2.86 | 0.01 | 0.33 | -0.15 | 1.605 | 0.914 | 91.74 | 15.9 |
| 10.0 | 2.06 | 1.31 | 2.09 | -0.24 | -0.05 | -0.05 | 3.35 | 3.00 | 2.99 | -0.06 | 0.29 | -0.19 | 1.648 | 0.945 | 95.82 | 16.8 |
| 10.1 | 1.92 | 1.25 | 2.04 | -0.18 | -0.11 | 0.01 | 3.61 | 3.03 | 3.33 | -0.16 | 0.25 | -0.20 | 1.655 | 1.003 | 102.68 | 17.9 |
| 10.2 | 1.66 | 1.24 | 1.74 | -0.05 | -0.15 | 0.03 | 3.67 | 3.00 | 3.46 | -0.12 | 0.15 | -0.20 | 1.621 | 1.042 | 107.73 | 18.5 |
| 10.3 | 1.44 | 1.34 | 1.52 | -0.06 | -0.07 | 0.12 | 3.61 | 3.03 | 3.38 | -0.01 | 0.06 | -0.22 | 1.592 | 1.049 | 109.51 | 18.5 |
| 10.4 | 1.36 | 1.31 | 1.41 | -0.13 | 0.01 | 0.22 | 3.45 | 3.24 | 3.29 | 0.01 | 0.09 | -0.11 | 1.574 | 1.057 | 111.38 | 18.7 |
| 10.5 | 1.44 | 1.06 | 1.33 | -0.18 | 0.02 | 0.19 | 3.36 | 3.27 | 3.12 | -0.01 | 0.14 | 0.02 | 1.544 | 1.052 | 112.01 | 18.6 |
| 10.6 | 1.53 | 1.02 | 1.49 | -0.22 | 0.01 | 0.09 | 3.49 | 3.05 | 2.97 | -0.08 | 0.17 | 0.07 | 1.547 | 1.024 | 110.06 | 18.0 |
| 10.7 | 1.36 | 1.15 | 1.67 | -0.20 | -0.02 | 0.01 | 3.67 | 3.05 | 3.12 | -0.18 | 0.19 | 0.05 | 1.574 | 1.042 | 112.96 | 18.4 |
| 10.8 | 1.12 | 1.18 | 1.60 | -0.04 | -0.05 | -0.01 | 3.60 | 3.11 | 3.32 | -0.22 | 0.22 | -0.03 | 1.564 | 1.070 | 117.13 | 19.0 |
| 10.9 | 1.08 | 1.23 | 1.49 | 0.01 | -0.14 | 0.06 | 3.43 | 3.24 | 3.41 | -0.10 | 0.20 | -0.05 | 1.558 | 1.078 | 119.13 | 19.2 |
| 11.0 | 1.16 | 1.10 | 1.34 | -0.02 | -0.17 | 0.10 | 3.40 | 3.46 | 3.53 | -0.06 | 0.11 | 0.02 | 1.560 | 1.110 | 123.72 | 19.9 |
| 11.1 | 1.15 | 0.80 | 1.07 | -0.05 | -0.11 | 0.02 | 3.53 | 3.46 | 3.51 | -0.03 | 0.03 | 0.09 | 1.524 | 1.148 | 129.12 | 20.7 |
| 11.2 | 0.96 | 0.64 | 0.94 | -0.07 | -0.01 | -0.07 | 3.54 | 3.28 | 3.34 | -0.06 | 0.07 | 0.04 | 1.473 | 1.150 | 130.50 | 20.8 |
| 11.3 | 0.90 | 0.67 | 0.93 | -0.03 | -0.03 | -0.09 | 3.40 | 3.11 | 3.20 | -0.05 | 0.16 | -0.06 | 1.444 | 1.120 | 128.22 | 20.1 |
| 11.4 | 0.98 | 0.78 | 0.97 | -0.07 | -0.08 | -0.02 | 3.40 | 3.08 | 3.15 | 0.00 | 0.18 | -0.13 | 1.458 | 1.102 | 127.31 | 19.6 |
| 11.5 | 0.89 | 0.77 | 0.96 | -0.11 | -0.16 | 0.09 | 3.53 | 3.17 | 3.12 | -0.03 | 0.21 | -0.13 | 1.460 | 1.121 | 130.68 | 20.1 |
| 11.6 | 0.72 | 0.69 | 1.01 | -0.13 | -0.25 | 0.14 | 3.48 | 3.17 | 3.05 | -0.07 | 0.13 | -0.04 | 1.438 | 1.123 | 132.02 | 20.2 |
| 11.7 | 0.68 | 0.73 | 1.11 | -0.09 | -0.23 | 0.09 | 3.36 | 3.14 | 3.13 | -0.13 | 0.03 | 0.03 | 1.442 | 1.113 | 132.02 | 20.0 |
| 11.8 | 0.73 | 0.73 | 1.04 | -0.04 | -0.19 | 0.05 | 3.33 | 3.27 | 3.26 | -0.10 | 0.00 | 0.03 | 1.454 | 1.130 | 135.16 | 20.4 |
| 11.9 | 0.73 | 0.59 | 0.94 | -0.04 | -0.17 | 0.06 | 3.40 | 3.34 | 3.28 | -0.09 | -0.01 | 0.02 | 1.445 | 1.156 | 139.38 | 21.0 |
| 12.0 | 0.65 | 0.47 | 0.90 | -0.01 | -0.16 | 0.05 | 3.43 | 3.33 | 3.27 | -0.09 | -0.05 | 0.08 | 1.430 | 1.170 | 142.35 | 21.4 |
| 12.1 | 0.62 | 0.35 | 0.86 | -0.01 | -0.11 | -0.03 | 3.48 | 3.35 | 3.31 | -0.02 | -0.06 | 0.10 | 1.423 | 1.189 | 145.79 | 21.9 |
| 12.2 | 0.46 | 0.19 | 0.78 | -0.09 | -0.10 | -0.09 | 3.57 | 3.30 | 3.34 | 0.00 | -0.07 | 0.01 | 1.398 | 1.217 | 150.46 | 22.8 |
| 12.3 | 0.31 | 0.08 | 0.73 | -0.14 | -0.05 | -0.05 | 3.50 | 3.16 | 3.33 | -0.06 | -0.06 | -0.05 | 1.365 | 1.219 | 152.02 | 23.0 |
| 12.4 | 0.25 | 0.09 | 0.72 | -0.11 | -0.02 | -0.03 | 3.50 | 3.06 | 3.39 | -0.15 | -0.02 | -0.05 | 1.358 | 1.221 | 153.46 | 23.1 |
| 12.5 | 0.03 | 0.07 | 0.62 | -0.01 | -0.04 | -0.01 | 3.51 | 3.02 | 3.53 | -0.17 | 0.02 | -0.09 | 1.342 | 1.250 | 158.36 | 24.0 |
| 12.6 | -0.14 | 0.08 | 0.37 | 0.03 | -0.07 | 0.06 | 3.29 | 2.97 | 3.56 | -0.09 | 0.05 | -0.08 | 1.300 | 1.258 | 160.68 | 24.4 |
| 12.7 | -0.10 | 0.08 | 0.21 | -0.02 | -0.14 | 0.05 | 3.14 | 3.03 | 3.45 | -0.06 | 0.03 | -0.04 | 1.278 | 1.254 | 161.44 | 24.4 |
| 12.8 | -0.10 | -0.04 | 0.14 | -0.04 | -0.15 | 0.06 | 3.10 | 3.06 | 3.35 | -0.09 | -0.07 | -0.06 | 1.259 | 1.259 | 163.35 | 24.8 |
| 13.0 | -0.15 | -0.27 | -0.04 | 0.01 | -0.05 | 0.09 | 3.00 | 2.89 | 3.30 | -0.05 | -0.05 | 0.05 | 1.207 | 1.269 | 167.17 | 25.6 |
| 13.5 | -0.42 | -0.41 | -0.30 | 0.05 | 0.00 | 0.05 | 2.78 | 2.57 | 2.91 | 0.03 | -0.05 | 0.00 | 1.097 | 1.256 | 171.87 | 26.6 |
| 14.0 | -0.61 | -0.59 | -0.72 | -0.02 | 0.04 | -0.05 | 2.60 | 2.22 | 2.66 | -0.13 | -0.10 | 0.04 | 0.983 | 1.269 | 180.06 | 29.1 |
| 14.5 | -0.73 | -0.65 | -0.76 | 0.07 | 0.00 | 0.02 | 2.04 | 1.99 | 2.14 | -0.03 | -0.01 | -0.04 | 0.856 | 1.203 | 176.85 | 30.0 |
| 15.0 | -0.75 | -0.72 | -0.79 | 0.02 | 0.05 | -0.02 | 1.74 | 1.70 | 1.76 | 0.00 | 0.00 | 0.08 | 0.754 | 1.149 | 174.70 | 31.4 |
| 15.5 | -0.76 | -0.64 | -0.72 | -0.01 | 0.00 | -0.02 | 1.40 | 1.39 | 1.45 | -0.02 | -0.04 | -0.04 | 0.660 | 1.070 | 168.05 | 32.3 |
| 16.0 | -0.54 | -0.58 | -0.65 | 0.01 | 0.04 | 0.00 | 1.18 | 1.08 | 1.25 | -0.03 | -0.05 | 0.01 | 0.601 | 0.974 | 157.88 | 31.6 |
| 16.5 | -0.42 | -0.40 | -0.51 | 0.04 | -0.01 | -0.01 | 0.98 | 0.92 | 0.95 | -0.01 | 0.00 | 0.01 | 0.551 | 0.864 | 144.48 | 30.1 |
| 17.0 | -0.29 | -0.25 | -0.28 | -0.01 | -0.01 | -0.02 | 0.90 | 0.85 | 0.86 | -0.02 | 0.01 | -0.01 | 0.565 | 0.770 | 132.73 | 25.7 |
| 17.5 | -0.20 | -0.15 | -0.19 | 0.00 | 0.03 | 0.01 | 0.84 | 0.80 | 0.76 | -0.02 | 0.01 | -0.01 | 0.565 | 0.708 | 125.50 | 23.4 |
| 18.0 | -0.16 | -0.10 | -0.06 | 0.04 | -0.03 | 0.00 | 0.80 | 0.79 | 0.79 | 0.02 | 0.00 | 0.02 | 0.590 | 0.675 | 123.15 | 21.0 |
| 18.5 | -0.08 | 0.00 | -0.07 | 0.01 | 0.01 | -0.01 | 0.68 | 0.68 | 0.69 | 0.01 | -0.01 | -0.04 | 0.565 | 0.607 | 113.85 | 19.8 |
| 19.0 | 0.00 | 0.04 | 0.02 | 0.00 | 0.00 | 0.03 | 0.65 | 0.71 | 0.68 | 0.04 | 0.00 | 0.02 | 0.593 | 0.575 | 110.69 | 17.4 |
| 19.5 | 0.01 | 0.02 | 0.03 | 0.01 | 0.00 | -0.01 | 0.65 | 0.70 | 0.67 | 0.00 | -0.01 | 0.01 | 0.590 | 0.574 | 113.42 | 17.4 |
| 20.0 | 0.01 | 0.01 | 0.00 | 0.00 | 0.01 | -0.02 | 0.58 | 0.63 | 0.61 | 0.02 | -0.01 | 0.01 | 0.553 | 0.548 | 111.13 | 18.4 |
| 20.5 | 0.10 | 0.02 | 0.03 | -0.02 | 0.00 | 0.01 | 0.50 | 0.54 | 0.51 | 0.01 | -0.01 | 0.00 | 0.532 | 0.483 | 100.25 | 17.5 |
| 21.0 | 0.14 | 0.02 | 0.10 | -0.02 | 0.00 | 0.00 | 0.46 | 0.45 | 0.44 | -0.01 | -0.01 | 0.00 | 0.522 | 0.430 | 91.59 | 16.7 |
| 21.5 | 0.13 | 0.11 | 0.14 | -0.01 | 0.01 | 0.00 | 0.46 | 0.38 | 0.42 | -0.01 | 0.00 | -0.01 | 0.532 | 0.393 | 85.72 | 15.0 |
| 22.0 | 0.16 | 0.15 | 0.17 | 0.00 | 0.01 | 0.00 | 0.38 | 0.33 | 0.37 | -0.02 | -0.01 | 0.01 | 0.525 | 0.344 | 76.77 | 14.1 |
| 22.5 | 0.19 | 0.20 | 0.23 | 0.01 | 0.01 | 0.00 | 0.31 | 0.28 | 0.31 | 0.00 | -0.01 | 0.00 | 0.535 | 0.279 | 63.73 | 12.1 |
| 23.0 | 0.26 | 0.27 | 0.28 | -0.01 | 0.01 | 0.00 | 0.26 | 0.25 | 0.29 | 0.00 | 0.00 | 0.00 | 0.571 | 0.233 | 54.32 | 9.5 |

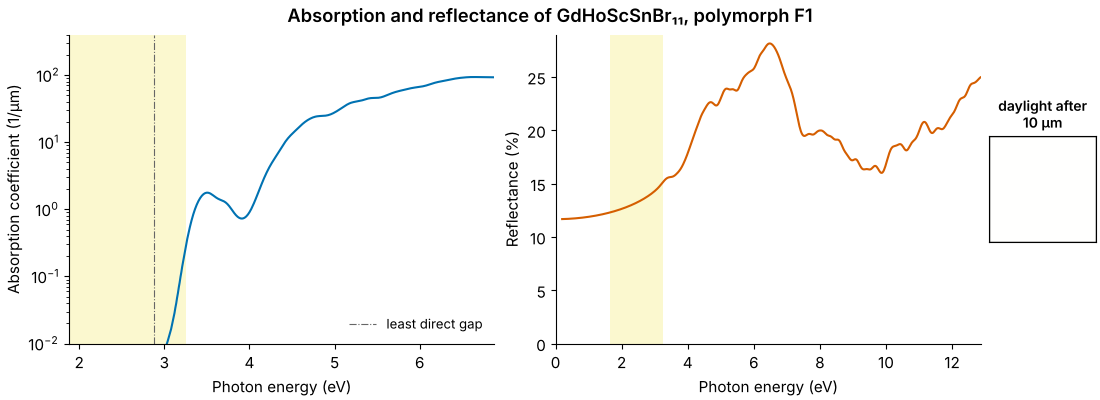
Ordering F1-156 (P1). The absorption coefficient of the mean permittivity (left), and the reflectance face on as a mean over polarisations, smoothed by 0.05 eV (middle), moved up by 0.84 eV to HSE06's gap. Yellow marks the visible range. The square is the colour of daylight after 10 µm of the crystal, with no loss to reflection.

Daylight that has passed 10 µm of the crystal has the CIELAB coordinates L* 100, a* 0, b* 0, which is colourless. With no shift it has L* 88, a* 10, b* 138, which is yellow. Daylight and the eye are the CIE's standards, D65 and the observer of 1931. Excitons, which are left out, absorb below the gap, and so could colour it.

These are the most prominent peaks of the mean ε₂ between bands below 13 eV, after smoothing by 0.1 eV. The shares are those of the transitions within 0.25 eV of each, by the shells on which they start and end.

| Energy (eV) | ε₂ | Largest shares |
| --- | --- | --- |
| 6.36 | 6.13 | Br p → Ho d 22%, Br p → Sc d 19% and Br p → Gd d 12% |

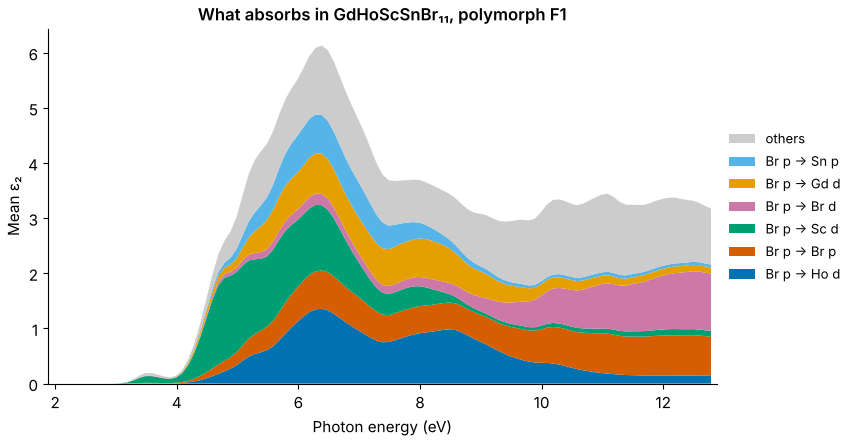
Ordering F1-156 (P1). The mean ε₂, moved up by 0.84 eV to HSE06's gap, smoothed by 0.1 eV and split by the shells on which its transitions start and end. The shares are those at the coarser mesh's points, by the states' weights in the atoms' spheres.

#### Energy loss and films

A fast electron loses energy in proportion to −Im(1/ε), which peaks at a plasmon, where ε₁ passes through zero. A peak at which ε₁ stays far from zero comes from transitions between bands, and the main plasmon can lie above the range shown. Local fields, which are left out, move such peaks, and transitions above 30 eV count here only by their static part. The curve is highest near the end of its range, and isn't reliable there, since local fields can damp such a rise strongly and the calculated bands are running out.

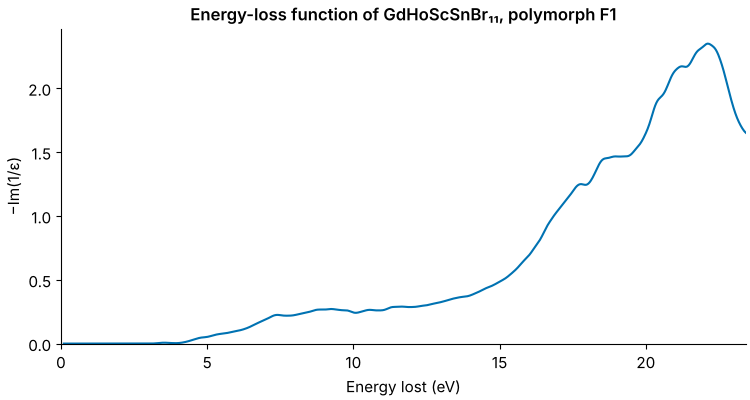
Ordering F1-156 (P1). The loss function of the mean permittivity, as fast electrons would see it at small angles, moved up by 0.84 eV to HSE06's gap, smoothed by 0.1 eV.

| Peak (eV) | −Im(1/ε) | ε₁ there | ε₂ there |
| --- | --- | --- | --- |
| 22.12 | 2.35 | 0.17 | 0.34 |

A free-standing film of thickness d passes the share |(1 − r²) e^(iδ) / (1 − r² e^(2iδ))|² of the light, with r = (√ε − 1)/(√ε + 1) and δ = 2π √ε d/λ. The table gives it in %, for the mean permittivity.

| Wavelength (nm) | 50 nm | 200 nm | 1000 nm |
| --- | --- | --- | --- |
| 193 | 0.8 | 0.0 | 0.0 |
| 248 | 16.5 | 0.2 | 0.0 |
| 355 | 55.3 | 42.2 | 12.9 |
| 405 | 56.4 | 78.2 | 98.2 |
| 486 | 59.1 | 76.5 | 88.8 |
| 589 | 64.7 | 60.9 | 85.4 |
| 656 | 68.2 | 72.3 | 63.4 |
| 1064 | 83.2 | 79.2 | 91.0 |
| 1550 | 91.0 | 62.4 | 66.9 |
| 2500 | 96.3 | 69.4 | 66.6 |

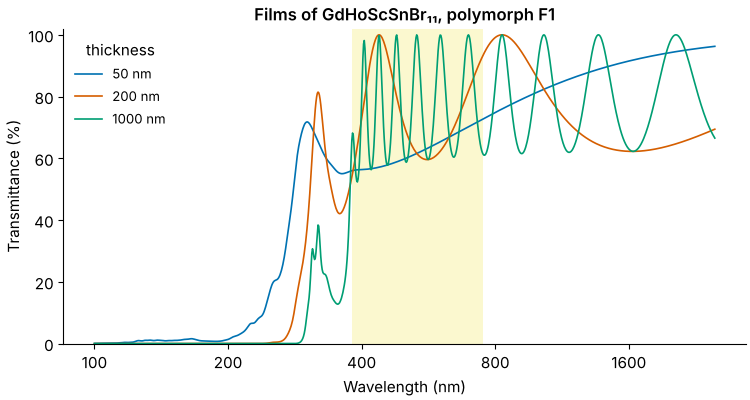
Ordering F1-156 (P1). The transmittance of free-standing films of fine grains, with their interference fringes, moved up by 0.84 eV to HSE06's gap. Yellow marks the visible range.

#### Refractive index

Under the gap the principal indices are the roots of the tensor's eigenvalues, and the birefringence is the greatest less the least. The lattice's part, which lowers the index in the infrared, is left out.

| Wavelength (nm) | Least | Middle | Greatest | Mean | Birefringence |
| --- | --- | --- | --- | --- | --- |
| 486 | 2.080 | 2.174 | 2.204 | 2.153 | 0.123 |
| 589 | 2.046 | 2.127 | 2.159 | 2.111 | 0.113 |
| 656 | 2.032 | 2.110 | 2.142 | 2.095 | 0.110 |
| 1064 | 2.001 | 2.070 | 2.103 | 2.058 | 0.102 |
| 1550 | 1.992 | 2.058 | 2.091 | 2.047 | 0.099 |
| 2500 | 1.987 | 2.051 | 2.085 | 2.041 | 0.098 |
| 5000 | 1.984 | 2.048 | 2.082 | 2.038 | 0.098 |

The Abbe number is (n₅₈₉ − 1)/(n₄₈₆ − n₆₅₆) = 1.1106/0.05799 = 19. Infrared phonons and excitons, which are missing, would both lower it.

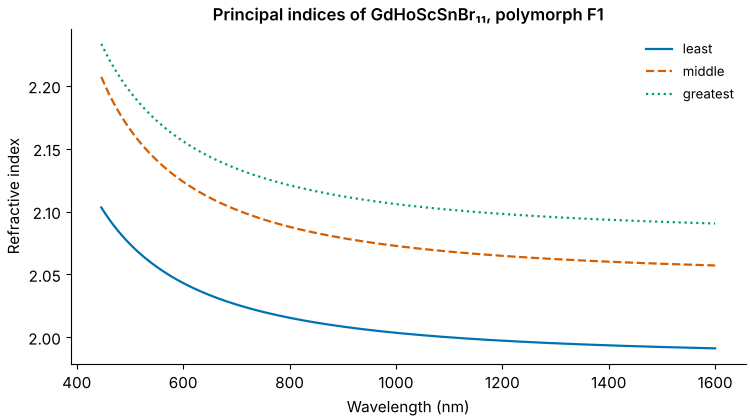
Ordering F1-156 (P1). The three principal refractive indices where the crystal doesn't absorb by direct transitions, moved up by 0.84 eV to HSE06's gap. The lattice's part is left out.

Up to 2.16 eV the mean permittivity fits Sellmeier's form n² = 2.1894 + 1.9629 λ²/(λ² − 0.04658), with λ in µm, and misses by 5.2e-05 as a root mean square. From it come the group index, n − λ dn/dλ, and the dispersion of the group velocity, λ³/(2πc²) d²n/dλ². The lattice's part, which turns the dispersion negative in the infrared, is left out.

| Wavelength (nm) | Index | Group index | Dispersion (fs²/mm) |
| --- | --- | --- | --- |
| 589 | 2.111 | 2.278 | 615 |
| 656 | 2.095 | 2.223 | 507 |
| 1064 | 2.058 | 2.101 | 253 |
| 1550 | 2.047 | 2.067 | 163 |
| 2500 | 2.041 | 2.049 | 97 |

#### As a solar absorber

A film of thickness d with a mirror behind it absorbs the share 1 − exp(−2αd) of each energy in the standard spectrum AM1.5G (ASTM G173, 1000 W/m²), which gives its short-circuit current J. Its dark current is taken as the emission of a perfect absorber with its gap of 2.8221 eV, without spin–orbit coupling, at 300 K: J₀ = 2πq (kT)³ (x² + 2x + 2) exp(−x)/(h³c²) = 1.29e-41 mA/cm², with q the electron's charge and x the gap over kT. So a weak edge lowers the current, and isn't allowed to raise the open-circuit voltage, V = kT ln(J/J₀ + 1)/q. The efficiency is the greatest power on the diode's curve, J × V × the fill factor, over the sunlight's. All the sunlight above the gap would give 2.9 mA/cm² and 6.8%, which is Shockley and Queisser's limit. Defects, reflection and transport are left out.

| Thickness (nm) | J (mA/cm²) | Share of the light above the gap (%) | V (V) | Fill factor | Efficiency (%) |
| --- | --- | --- | --- | --- | --- |
| 50 | 0.11 | 4 | 2.376 | 0.940 | 0.2 |
| 100 | 0.20 | 7 | 2.393 | 0.941 | 0.5 |
| 200 | 0.36 | 12 | 2.407 | 0.941 | 0.8 |
| 500 | 0.66 | 23 | 2.423 | 0.941 | 1.5 |
| 1000 | 0.89 | 30 | 2.431 | 0.942 | 2.0 |
| 2000 | 1.06 | 36 | 2.435 | 0.942 | 2.4 |
| 5000 | 1.24 | 42 | 2.439 | 0.942 | 2.8 |

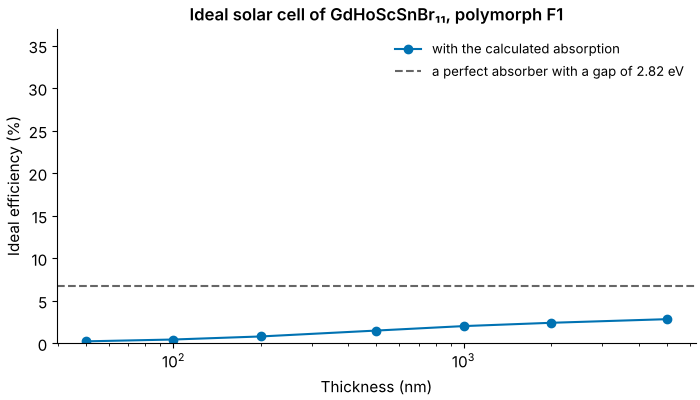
Ordering F1-156 (P1). An ideal solar cell's efficiency against the film's thickness, with two passes of the light and a perfect absorber's dark current.

#### Error bars

Each value was found again from the coarser mesh's spectrum, and with the gap raised by its own error bar. Its error bar is the root of the sum of the two changes' squares. That covers the sampling of the Brillouin zone alone, and not along a₃, where both meshes have the same count. The last column has each value with r²SCAN+rVV10+U's own gap, and so shows how much it hangs on the functional. Neither covers excitons, local fields or the lattice's motion.

|  | Finer mesh | Coarser mesh | Gap raised by its error bar | ± | With no shift |
| --- | --- | --- | --- | --- | --- |
| Mean electronic permittivity after the shift | 4.152 | 4.160 | 4.139 | 0.015 | 4.538 |
| Least principal permittivity | 3.934 | 3.945 | 3.922 | 0.016 | 4.273 |
| Greatest principal permittivity | 4.330 | 4.341 | 4.316 | 0.018 | 4.748 |
| Mean index at 589 nm | 2.1106 | 2.1128 | 2.1062 | 0.0050 | – |
| Birefringence at 589 nm without local fields | 0.1134 | 0.1135 | 0.1126 | 0.0008 | – |
| Abbe number | 19.2 | 19.1 | 19.5 | 0.3 | – |
| Energy at which absorption first reaches 1 per µm (eV) | 3.359 | 3.306 | 3.391 | 0.062 | 2.568 |
| Absorption 0.5 eV above the least direct gap (1/µm) | 1.16 | 1.60 | 1.17 | 0.44 | 0.86 |
| Absorption 1 eV above the least direct gap (1/µm) | 0.75 | 0.37 | 0.76 | 0.37 | 0.58 |
| Ideal solar efficiency of a 500 nm film (%) | 1.51 | 1.60 | 1.41 | 0.13 | 7.05 |
| Ideal solar efficiency of a 2 µm film (%) | 2.42 | 2.59 | 2.26 | 0.24 | 11.44 |
| Solar limit of a perfect absorber with the same gap (%) | 6.79 | 6.79 | 6.35 | 0.44 | 23.12 |
| Reflectance at 589 nm (%) | 12.75 | 12.78 | 12.68 | 0.07 | 14.80 |

The error bar of HSE06's gaps is the 0.0327 eV between its two meshes, and covers the mesh alone.

### Ordering F1-1 (P-1)

#### Set-up

The cell has 60 atoms, and these vectors in Å, which fix the axes x, y and z and all fractional coordinates: a₁ = (6.7427, -0.0102, 0.0060); a₂ = (-1.9307, 15.3339, -0.0073); a₃ = (-2.5142, -1.3145, 17.9117). The 4f electrons of Ho are kept in the core, so their levels, moments and transitions are left out. The ground state is that of r²SCAN+rVV10 in VASP, at 600 eV on a 3×1×1 mesh, with 516 valence electrons. A Hubbard U − J of 5.2 eV on the f shell of Gd is added, as calculated in VASP for this composition, from linear response, and the structure is kept as it was relaxed, without a U and with the relaxation's own spins. The spins are parallel, as in the relaxation, which need not be the lowest order.

```
       N       E                     dE             d eps       ncg     rms          rms(c)
DAV:   1     0.652113933113E+04    0.65211E+04   -0.20592E+05  5175   0.445E+03
DAV:   2     0.109840285361E+04   -0.54227E+04   -0.49582E+04  5505   0.131E+03
DAV:   3    -0.734660247947E+03   -0.18331E+04   -0.17195E+04  5520   0.466E+02
DAV:   4    -0.114956163084E+04   -0.41490E+03   -0.40152E+03  5460   0.249E+02
DAV:   5    -0.121648612640E+04   -0.66924E+02   -0.65943E+02  5520   0.106E+02
DAV:   6    -0.122884932219E+04   -0.12363E+02   -0.12190E+02  5520   0.571E+01    0.202E+02
DAV:   7    -0.112351005864E+04    0.10534E+03   -0.77342E+01  5025   0.652E+01    0.107E+02
DAV:   8    -0.112491162747E+04   -0.14016E+01   -0.29020E+01  5430   0.179E+01    0.107E+02
DAV:   9    -0.112495978661E+04   -0.48159E-01   -0.57534E+00  5490   0.102E+01    0.105E+02
DAV:  10    -0.112442735146E+04    0.53244E+00   -0.16488E+00  5445   0.564E+00    0.776E+01
DAV:  11    -0.112389940573E+04    0.52795E+00   -0.14375E+01  5070   0.140E+01    0.755E+01
DAV:  12    -0.112430765409E+04   -0.40825E+00   -0.43458E+00  5370   0.883E+00    0.183E+01
DAV:  13    -0.112440265290E+04   -0.94999E-01   -0.86533E-01  5445   0.374E+00    0.136E+01
DAV:  14    -0.112434089133E+04    0.61762E-01   -0.30243E-01  5310   0.240E+00    0.127E+01
DAV:  15    -0.112433912015E+04    0.17712E-02   -0.18604E-01  5445   0.145E+00    0.131E+01
DAV:  16    -0.112434223876E+04   -0.31186E-02   -0.84401E-02  5415   0.102E+00    0.989E+00
DAV:  17    -0.112434705903E+04   -0.48203E-02   -0.56704E-02  5505   0.854E-01    0.375E+00
DAV:  18    -0.112435071880E+04   -0.36598E-02   -0.32979E-02  5505   0.548E-01    0.695E-01
DAV:  19    -0.112435262685E+04   -0.19080E-02   -0.18148E-02  5520   0.438E-01    0.492E-01
DAV:  20    -0.112435308138E+04   -0.45454E-03   -0.12139E-02  5430   0.389E-01    0.509E-01
DAV:  21    -0.112435384754E+04   -0.76615E-03   -0.85446E-03  5520   0.285E-01    0.248E-01
DAV:  22    -0.112435434302E+04   -0.49548E-03   -0.54157E-03  5520   0.246E-01    0.288E-01
DAV:  23    -0.112435466211E+04   -0.31910E-03   -0.35681E-03  5520   0.177E-01    0.191E-01
DAV:  24    -0.112435489894E+04   -0.23682E-03   -0.24871E-03  5520   0.152E-01    0.627E-02
DAV:  25    -0.112435506252E+04   -0.16359E-03   -0.16840E-03  5460   0.121E-01    0.878E-02
DAV:  26    -0.112435517205E+04   -0.10952E-03   -0.11525E-03  5085   0.102E-01    0.733E-02
DAV:  27    -0.112435524729E+04   -0.75241E-04   -0.78623E-04  4845   0.825E-02    0.715E-02
DAV:  28    -0.112435529270E+04   -0.45413E-04   -0.50540E-04  4035   0.712E-02    0.289E-02
DAV:  29    -0.112435532259E+04   -0.29888E-04   -0.31943E-04  3540   0.546E-02    0.863E-03
DAV:  30    -0.112435534390E+04   -0.21314E-04   -0.20774E-04  3240   0.451E-02    0.669E-03
DAV:  31    -0.112435535697E+04   -0.13064E-04   -0.13434E-04  2955   0.378E-02
   1 F= -.11243554E+04 E0= -.11243554E+04  d E =-.495548E-11  mag=    28.0000
```

Its density was then held while many empty bands were found on other meshes. ε₂ is the sum of the squared dipoles of all the vertical transitions at each energy, broadened by Gaussians of 0.1 eV, since tetrahedra need too much memory in so large a cell. This treats electrons and holes as independent, so it has no excitons, no local fields and no transitions that need a phonon. These are the optical run's main settings.

```
ENCUT = 600
NBANDS = 773
ISMEAR = 0
SIGMA = 0.1
ISPIN = 2
LDAU = True
LDAUL = -1 -1 -1 3 -1
LDAUU = 0.0 0.0 0.0 5.2 0.0
METAGGA = R2SCAN
LUSE_VDW = True
BPARAM = 11.95
CPARAM = 0.0093
ICHARG = 11
LOPTICS = True
OMEGAMAX = 120
NEDOS = 12001
CSHIFT = 1e-06
```

#### Convergence

On the 2×1×1 mesh VASP's real part begins with the static tensor:

```
  frequency dependent      REAL DIELECTRIC FUNCTION (independent particle, no local field effects) density-density
     E(ev)        X           Y           Z
    0.000000    4.348014    4.712116    4.559729
```

On the 3×2×1 mesh VASP's real part begins with the static tensor:

```
  frequency dependent      REAL DIELECTRIC FUNCTION (independent particle, no local field effects) density-density
     E(ev)        X           Y           Z
    0.000000    4.334122    4.701495    4.563072
```

| Mesh | Distinct points | Bands | Complete to (eV) | Least direct gap (eV) | ε₁(0) along x | Along y | Along z | Mean |
| --- | --- | --- | --- | --- | --- | --- | --- | --- |
| 2×1×1 | 2 | 780 | 22.55 | 2.135 | 4.348 | 4.712 | 4.559 | 4.540 |
| 3×2×1 | 4 | 780 | 22.57 | 2.135 | 4.334 | 4.701 | 4.563 | 4.532 |

A run is complete up to its top band's lowest level, measured from the valence top. VASP rounds the number of bands up to suit its processors, so two meshes can have unlike numbers. The finer mesh is the one used from here on. As a check, the static limit was also summed directly from the dipoles at the mesh's points, as ε = 1 + (8π e²/V) Σ w r²/ΔE, where r² is the squared dipole as a mean over x, y and z, with e² = 14.400 eV Å, V = 1851.76 Å³ and w each point's weight with its spins. That gives 4.532, against 4.533 from VASP. Up to 20 eV, where both runs are complete, this sum is 4.436 on the coarser mesh and 4.429 on the finer. The table shows how this sum and the oscillator strengths build up with the transitions' energy.

| Up to (eV) | ε₁(0) so far | Electrons' worth of strength |
| --- | --- | --- |
| 3 | 1.022 | 0.22 |
| 4 | 1.204 | 3.64 |
| 5 | 1.762 | 19.09 |
| 6 | 2.450 | 46.95 |
| 7 | 2.847 | 69.27 |
| 8 | 3.139 | 91.24 |
| 9 | 3.365 | 113.00 |
| 10 | 3.584 | 139.54 |
| 12 | 3.970 | 202.09 |
| 14 | 4.220 | 257.96 |
| 16 | 4.330 | 290.56 |
| 18 | 4.389 | 313.06 |
| 20 | 4.429 | 332.71 |
| 22 | 4.452 | 346.03 |
| 24 | 4.464 | 354.72 |
| 26 | 4.477 | 365.61 |
| 28 | 4.491 | 378.71 |
| 30 | 4.505 | 394.75 |
| all | 4.532 | 437.42 |

A complete set of bands would give about the cell's 516 electrons, so 79 are missing, all in transitions above 22.57 eV. One electron's strength at the energy ΔE adds (4π e² ħ²/mV)/ΔE² = 0.74 eV²/ΔE² to the static permittivity. So the permittivity here is too low, by at most 79 × 0.74/22.57² = 0.11, and by less as far as those transitions lie higher.

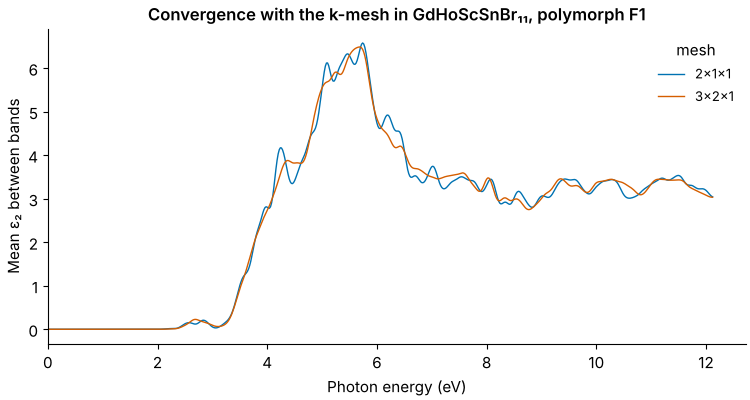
Ordering F1-1 (P-1). The mean ε₂ of transitions between bands on each k-mesh, as calculated, with no shift and no further smoothing.

#### The gap

The band edges were sought on the finer mesh and in a further run at the held density, at Γ and at the points where the band edges lay without a U. These are VASP's levels in eV round the gap, where the edges and the least direct gap lie.

```
 spin component 1
 k-point     1 :       0.0000    0.0000    0.0000
  band No.  band energies     occupation
    271       1.0799      1.00000
    272       1.0960      1.00000
    273       3.2305      0.00000
    274       3.2679      0.00000
 spin component 1
 k-point     4 :       0.3333    0.5000    0.0000
  band No.  band energies     occupation
    271       0.9353      1.00000
    272       0.9498      1.00000
    273       3.1712      0.00000
    274       3.2188      0.00000
```

So r²SCAN+rVV10+U has the valence top at Γ, spin 1 and the conduction bottom at (0.333, 0.5, 0), spin 1, and its gap is 3.1712 − 1.0960 = 2.075 eV. The least direct gap is 2.135 eV, at Γ, spin 1.

A semilocal functional tends to make gaps too narrow, so the levels were calculated again in the hybrid HSE06, with no U. A gap needs fewer k-points than a spectrum does. It was run at 500 eV on a 2×1×1 mesh, with the points where the band edges lay without a U added at no weight where the mesh lacks them. r²SCAN+U was run first with the same settings and no rVV10, to give the starting orbitals and a gap to compare with.

```
 spin component 1
 k-point     1 :       0.0000    0.0000    0.0000
  band No.  band energies     occupation
    271       1.0851      1.00000
    272       1.1010      1.00000
    273       3.2451      0.00000
    274       3.2810      0.00000
 k-point     2 :       0.5000    0.0000    0.0000
  band No.  band energies     occupation
    271       0.8022      1.00000
    272       0.8059      1.00000
    273       3.2491      0.00000
    274       3.2640      0.00000
 spin component 2
 k-point     1 :       0.0000    0.0000    0.0000
  band No.  band energies     occupation
    243       1.0635      1.00000
    244       1.0818      1.00000
    245       3.2455      0.00000
    246       3.2810      0.00000
 k-point     2 :       0.5000    0.0000    0.0000
  band No.  band energies     occupation
    243       0.7946      1.00000
    244       0.7997      1.00000
    245       3.2497      0.00000
    246       3.2649      0.00000
```

Its gap is 3.2451 − 1.1010 = 2.144 eV, and its least direct gap among these few points 2.144 eV. The hybrid then took these settings and cycles.

```
ENCUT = 500
NBANDS = 330
ISPIN = 2
GGA = PE
LHFCALC = True
HFSCREEN = 0.20787
PRECFOCK = Fast
```

```
       N       E                     dE             d eps       ncg     rms          rms(c)
DAV:   1    -0.377540961433E+03   -0.37754E+03   -0.13653E+01  4245   0.132E+01    0.877E+01
DAV:   2    -0.377689403825E+03   -0.14844E+00   -0.13814E+00  5280   0.494E+00    0.627E+01
DAV:   3    -0.377686299932E+03    0.31039E-02   -0.12936E-01  5025   0.141E+00    0.444E+01
DAV:   4    -0.377685937860E+03    0.36207E-03   -0.37544E-02  4305   0.678E-01    0.326E+01
DAV:   5    -0.377686072967E+03   -0.13511E-03   -0.16160E-02  2940   0.428E-01    0.240E+01
DAV:   6    -0.377686289358E+03   -0.21639E-03   -0.10708E-02  2685   0.437E-01    0.180E+01
DAV:   7    -0.377686574388E+03   -0.28503E-03   -0.70520E-03  2400   0.461E-01    0.135E+01
DAV:   8    -0.377686910672E+03   -0.33628E-03   -0.57428E-03  2400   0.483E-01
   1 F= -.37768691E+03 E0= -.37768691E+03  d E =-.126489E-11  mag=    28.0000
```

These are its levels at every point that was run.

```
 spin component 1
 k-point     1 :       0.0000    0.0000    0.0000
  band No.  band energies     occupation
    271       0.7937      1.00000
    272       0.8157      1.00000
    273       3.7230      0.00000
    274       3.7744      0.00000
 k-point     2 :       0.5000    0.0000    0.0000
  band No.  band energies     occupation
    271       0.4991      1.00000
    272       0.5036      1.00000
    273       3.7467      0.00000
    274       3.7661      0.00000
 spin component 2
 k-point     1 :       0.0000    0.0000    0.0000
  band No.  band energies     occupation
    243       0.7694      1.00000
    244       0.7946      1.00000
    245       3.7235      0.00000
    246       3.7744      0.00000
 k-point     2 :       0.5000    0.0000    0.0000
  band No.  band energies     occupation
    243       0.4889      1.00000
    244       0.4951      1.00000
    245       3.7476      0.00000
    246       3.7673      0.00000
```

The valence top lies at Γ in spin 1 and the conduction bottom at Γ in spin 1, so the gap is 3.7230 − 0.8157 = 2.907 eV. Among these points the least direct gap is 2.907 eV, at Γ. At the same settings the hybrid thus changes the gap by +0.763 eV. Those settings, with no rVV10, a lower cutoff and fewer points, take the gap from r²SCAN+rVV10+U's 2.075 to 2.144 eV, which no error bar here covers. Against the gap of the spectrum's own bands, HSE06's lies 2.9073 − 2.0752 = 0.8321 eV higher. Moving all their empty levels up by that puts their least direct gap at 2.135 + 0.832 = 2.97 eV.

These are the gaps within each spin, from the levels of those two runs.

| Spin | r²SCAN+U (eV) | HSE06 (eV) | Change |
| --- | --- | --- | --- |
| 1 | 2.144 | 2.907 | +0.763 |
| 2 | 2.163 | 2.929 | +0.766 |

For an error bar both were run again on a 1×1×1 mesh. First r²SCAN+U, then HSE06:

```
 spin component 1
 k-point     1 :       0.0000    0.0000    0.0000
  band No.  band energies     occupation
    271       1.0730      1.00000
    272       1.0921      1.00000
    273       3.2438      0.00000
    274       3.2793      0.00000
```

```
 spin component 1
 k-point     1 :       0.0000    0.0000    0.0000
  band No.  band energies     occupation
    271       0.7660      1.00000
    272       0.7935      1.00000
    273       3.7345      0.00000
    274       3.7863      0.00000
```

Here the gaps are 3.2438 − 1.0921 = 2.152 eV and 3.7345 − 0.7935 = 2.941 eV, so the hybrid's change is +0.789 eV. HSE06's gaps on the two meshes differ by |2.9073 − 2.9410| = 0.0337 eV.

Heavy atoms' orbitals make up part of the band edges, so r²SCAN+U was also run with spinors and spin–orbit coupling, self-consistently on a 2×1×1 mesh with the points where the band edges lay without a U added, and with the spins along z. These are the edges without the coupling, and then with it, where each level holds one electron.

```
 spin component 1
 k-point     1 :       0.0000    0.0000    0.0000
  band No.  band energies     occupation
    271       1.0855      1.00000
    272       1.1014      1.00000
    273       3.2447      0.00000
    274       3.2806      0.00000
```

```
 k-point     1 :       0.0000    0.0000    0.0000
  band No.  band energies     occupation
    513       1.0903      1.00000
    514       1.0984      1.00000
    515       1.1132      1.00000
    516       1.1188      1.00000
    517       3.2454      0.00000
    518       3.2457      0.00000
    519       3.2810      0.00000
    520       3.2811      0.00000
```

The gap goes from 3.2447 − 1.1014 = 2.143 eV to 3.2454 − 1.1188 = 2.127 eV, a change of -0.017 eV. Added to HSE06's gap, that gives 2.89 eV. The spectrum below leaves the coupling out.

#### Which transitions are allowed

A transition's oscillator strength along an axis is f = ΔE |r|² / (ħ²/2m), with r the dipole between its two states, read from VASP's file WAVEDER. It is added up over degenerate levels, for one spin. ħ²/2m is 3.810 eV Å². Here and below, physical constants are CODATA's. V1 is the highest filled band and C1 the lowest empty one. Here a transition counts as allowed if f reaches 0.05 along some axis, as forbidden if it stays under 0.001, and as weak in between. These are the lowest at the points of the further run, among those from at most the 11 highest filled bands to at most the 7 lowest empty ones, with r²SCAN+rVV10+U's own energies.

At Γ:

| ΔE (eV) | Spin | From | To | r² along x, y, z (Å²) | f along x | f along y | f along z | Kind |
| --- | --- | --- | --- | --- | --- | --- | --- | --- |
| 2.135 | 1 | V1 (Br p 74% and Sn s 21%) | C1 (Sc d 82%) | 0.0000, 0.0000, 0.0000 | 0.0000 | 0.0000 | 0.0000 | forbidden |
| 2.151 | 1 | V2 (Br p 76% and Sn s 20%) | C1 (Sc d 82%) | 0.0008, 0.0054, 0.0001 | 0.0005 | 0.0030 | 0.0000 | weak |
| 2.154 | 2 | V1 (Br p 74% and Sn s 21%) | C1 (Sc d 82%) | 0.0000, 0.0000, 0.0000 | 0.0000 | 0.0000 | 0.0000 | forbidden |
| 2.172 | 1 | V1 (Br p 74% and Sn s 21%) | C2 (Sc d 83%) | 0.0000, 0.0026, 0.0006 | 0.0000 | 0.0015 | 0.0003 | weak |
| 2.173 | 2 | V2 (Br p 76% and Sn s 20%) | C1 (Sc d 82%) | 0.0008, 0.0053, 0.0000 | 0.0004 | 0.0030 | 0.0000 | weak |
| 2.188 | 1 | V2 (Br p 76% and Sn s 20%) | C2 (Sc d 83%) | 0.0000, 0.0000, 0.0000 | 0.0000 | 0.0000 | 0.0000 | forbidden |
| 2.191 | 2 | V1 (Br p 74% and Sn s 21%) | C2 (Sc d 83%) | 0.0000, 0.0025, 0.0005 | 0.0000 | 0.0014 | 0.0003 | weak |
| 2.209 | 2 | V2 (Br p 76% and Sn s 20%) | C2 (Sc d 83%) | 0.0000, 0.0000, 0.0000 | 0.0000 | 0.0000 | 0.0000 | forbidden |
| 2.229 | 1 | V1 (Br p 74% and Sn s 21%) | C3 (Sc d 83%) | 0.0000, 0.0000, 0.0000 | 0.0000 | 0.0000 | 0.0000 | forbidden |
| 2.245 | 1 | V2 (Br p 76% and Sn s 20%) | C3 (Sc d 83%) | 0.0001, 0.0021, 0.0203 | 0.0000 | 0.0012 | 0.0120 | weak |
| 2.260 | 2 | V1 (Br p 74% and Sn s 21%) | C3 (Sc d 84%) | 0.0000, 0.0000, 0.0000 | 0.0000 | 0.0000 | 0.0000 | forbidden |
| 2.279 | 2 | V2 (Br p 76% and Sn s 20%) | C3 (Sc d 84%) | 0.0000, 0.0020, 0.0191 | 0.0000 | 0.0012 | 0.0114 | weak |

The lowest transition, at Γ, goes from Br p 74% and Sn s 21% to Sc d 82%. It is forbidden. None of the transitions listed is allowed.

#### The spectrum

These are rows of VASP's imaginary part, every 0.1 eV and then every 0.5, on the 3×2×1 mesh, from just under the gap, before any shift.

```
  frequency dependent IMAGINARY DIELECTRIC FUNCTION (independent particle, no local field effects) density-density
     E(ev)      X         Y         Z
    1.900000    0.000001    0.000004    0.000000
    2.000000    0.000038    0.000302    0.000037
    2.100000    0.000377    0.003114    0.001343
    2.200000    0.000823    0.006730    0.009929
    2.300000    0.001299    0.008480    0.021530
    2.400000    0.005527    0.014576    0.078988
    2.500000    0.019566    0.040464    0.216384
    2.600000    0.041784    0.088323    0.394541
    2.700000    0.054297    0.153361    0.469838
    2.800000    0.043146    0.150364    0.359569
    2.900000    0.032594    0.112789    0.291425
    3.000000    0.024768    0.072746    0.178621
    3.100000    0.030900    0.046943    0.109922
    3.200000    0.063842    0.098193    0.100744
    3.300000    0.159041    0.279766    0.183822
    3.400000    0.297672    0.657442    0.592210
    3.500000    0.402981    0.876136    1.511887
    3.600000    0.547895    1.044730    2.264844
    3.700000    0.977539    1.363352    2.816604
    3.800000    1.446024    1.739232    3.221098
    3.900000    1.554061    2.129121    3.681491
    4.000000    1.912511    2.503902    3.779081
    4.100000    2.305934    3.270544    3.549870
    4.200000    2.791534    4.026329    3.383328
    4.300000    3.502645    4.435569    3.340249
    4.400000    3.675072    4.522923    3.361904
    4.500000    3.783334    4.548318    3.165063
    4.600000    3.533353    4.572571    3.350022
    4.700000    3.139675    4.901687    3.879971
    4.800000    3.266261    6.064607    4.294524
    4.900000    4.170567    6.655733    4.575358
    5.000000    4.843579    6.826379    4.935337
    5.100000    4.593447    7.090616    5.361602
    5.200000    4.578508    7.340775    5.659860
    5.300000    5.047049    6.898954    5.665917
    5.400000    5.165237    6.549918    6.267655
    5.500000    5.489439    6.893548    6.492973
    5.600000    5.834275    6.998955    6.465792
    5.700000    5.921646    7.115740    6.389965
    5.800000    5.852654    6.504191    6.104898
    5.900000    5.156002    5.508144    5.505483
    6.000000    4.687982    4.726592    5.094548
    6.100000    4.681810    4.421005    4.704979
    6.200000    4.573555    4.336607    4.439579
    6.300000    4.511055    4.107433    4.004004
    6.400000    4.550784    4.061746    3.996753
    6.500000    4.341660    3.921639    3.997268
    6.600000    3.910423    3.562931    3.861050
    6.700000    3.888825    3.585086    3.605582
    6.800000    3.751386    3.809485    3.402453
    6.900000    3.595871    3.825629    3.268908
    7.000000    3.516139    3.741557    3.275263
    7.100000    3.383989    3.689560    3.297721
    7.200000    3.275252    3.867016    3.304103
    7.300000    3.338268    4.013666    3.211000
    7.400000    3.462095    4.066484    3.096734
    7.500000    3.533610    4.164262    3.042954
    7.600000    3.560355    4.236154    2.927476
    7.700000    3.771699    3.649922    2.787533
    7.800000    3.711618    3.314490    2.697431
    7.900000    3.555235    3.381422    2.620131
    8.000000    3.870521    3.798427    2.701877
    8.100000    3.610055    3.671159    2.659269
    8.200000    3.122623    3.188206    2.605039
    8.300000    3.027651    3.286423    2.693061
    8.400000    2.918908    3.219689    2.762302
    8.500000    3.099623    3.217987    2.654003
    8.600000    3.208890    3.124803    2.553636
    8.700000    2.928287    2.932730    2.510556
    8.800000    2.768043    2.986866    2.508587
    8.900000    2.981649    3.082761    2.552336
    9.000000    3.167459    3.023625    2.832278
    9.100000    3.332549    2.951902    3.112737
    9.200000    3.401965    3.073329    3.254783
    9.300000    3.681155    3.135815    3.463053
    9.400000    3.779093    3.014936    3.499795
    9.500000    3.439321    3.073620    3.436669
    9.600000    3.266852    3.299855    3.340033
    9.700000    3.253932    3.290807    3.231015
    9.800000    3.261797    3.123261    3.084068
    9.900000    3.432125    3.020653    3.168056
   10.000000    3.578997    3.113491    3.373788
   10.100000    3.619957    3.209713    3.372205
   10.200000    3.585652    3.259217    3.458018
   10.300000    3.569072    3.265627    3.500739
   10.400000    3.580378    3.203692    3.387143
   10.500000    3.554421    3.288789    3.224461
   10.600000    3.478707    3.228390    3.131413
   10.700000    3.337362    3.053843    3.152116
   10.800000    3.137551    3.021977    3.113277
   10.900000    3.272297    3.121526    3.101466
   11.000000    3.515264    3.260075    3.206080
   11.100000    3.653320    3.292896    3.365469
   11.200000    3.625758    3.283656    3.447514
   11.300000    3.532229    3.412241    3.362994
   11.400000    3.438286    3.473555    3.361518
   11.500000    3.471874    3.334432    3.498189
   11.600000    3.423426    3.235380    3.490774
   11.700000    3.172029    3.174025    3.445168
   11.800000    3.085415    3.121432    3.396833
   11.900000    3.078728    3.051506    3.303925
   12.000000    3.005256    2.946031    3.289590
   12.100000    3.009705    2.860050    3.230511
   12.500000    2.924968    2.654490    2.989281
   13.000000    2.794212    2.410911    2.780552
   13.500000    2.065777    2.020395    2.246477
   14.000000    1.844762    1.766812    1.880195
   14.500000    1.573248    1.529299    1.548601
   15.000000    1.243512    1.153031    1.210420
   15.500000    1.020517    1.006325    1.085682
   16.000000    0.876196    0.838455    0.859077
   16.500000    0.851286    0.816130    0.785261
   17.000000    0.836305    0.779028    0.716683
   17.500000    0.718373    0.755546    0.759981
   18.000000    0.676129    0.681655    0.685601
   18.500000    0.635785    0.714294    0.664203
   19.000000    0.617605    0.649946    0.625245
   19.500000    0.545080    0.530051    0.563430
   20.000000    0.475486    0.505219    0.452762
   20.500000    0.460087    0.394431    0.427775
   21.000000    0.404303    0.358161    0.373637
   21.500000    0.334864    0.288378    0.315050
   22.000000    0.285329    0.257156    0.297835
   22.500000    0.231149    0.240519    0.275946
```

Every transition under 30 eV was moved up by the 0.832 eV that brings the gap to HSE06's, with its dipole kept, and ε₁ was found again. That takes the mean static permittivity from 4.53 to 4.15, with principal values from 3.93 to 4.32.

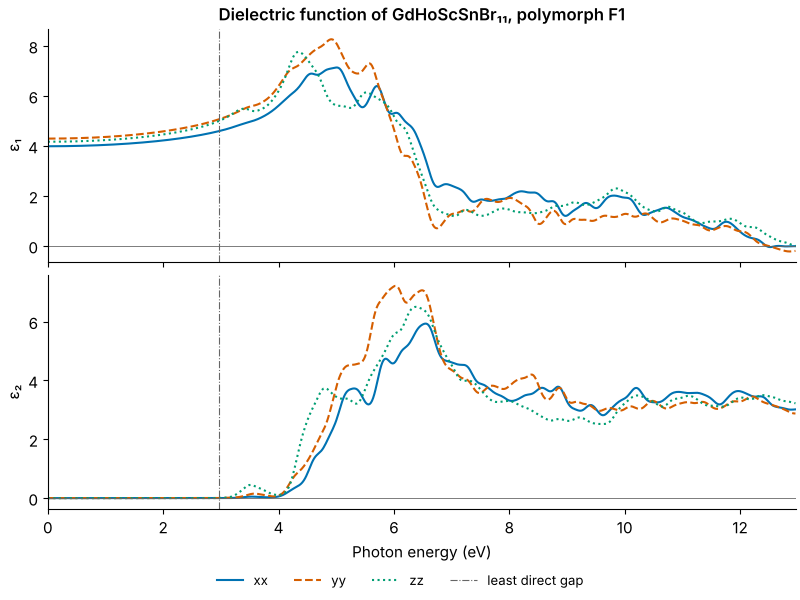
Ordering F1-1 (P-1). The real (top) and imaginary (bottom) diagonal parts of the dielectric tensor from independent transitions in r²SCAN+rVV10+U, moved up by 0.83 eV to HSE06's gap, smoothed by 0.05 eV.

The table gives the tensor that results, in the axes above, each value as a mean over 0.02 eV. The complex index is n + ik = √ε, the absorption coefficient is α = 4πk/λ, and the reflectance face on is |(√ε − 1)/(√ε + 1)|². In the table n, k and α are those of the mean of the tensor's diagonal, and R is the mean over its three principal polarisations.

| Energy (eV) | ε₁ xx | ε₁ yy | ε₁ zz | ε₁ xy | ε₁ xz | ε₁ yz | ε₂ xx | ε₂ yy | ε₂ zz | ε₂ xy | ε₂ xz | ε₂ yz | n | k | α (1/µm) | R (%) |
| --- | --- | --- | --- | --- | --- | --- | --- | --- | --- | --- | --- | --- | --- | --- | --- | --- |
| 0.0 | 3.99 | 4.29 | 4.17 | 0.10 | -0.07 | 0.03 | 0.00 | 0.00 | 0.00 | 0.00 | 0.00 | 0.00 | 2.037 | 0.000 | 0.00 | 11.7 |
| 0.5 | 4.00 | 4.31 | 4.18 | 0.10 | -0.07 | 0.03 | 0.00 | 0.00 | 0.00 | 0.00 | 0.00 | 0.00 | 2.041 | 0.000 | 0.00 | 11.7 |
| 1.0 | 4.04 | 4.36 | 4.23 | 0.11 | -0.08 | 0.03 | 0.00 | 0.00 | 0.00 | 0.00 | 0.00 | 0.00 | 2.052 | 0.000 | 0.00 | 11.9 |
| 1.5 | 4.11 | 4.45 | 4.32 | 0.11 | -0.08 | 0.04 | 0.00 | 0.00 | 0.00 | 0.00 | 0.00 | 0.00 | 2.072 | 0.000 | 0.00 | 12.2 |
| 2.0 | 4.22 | 4.58 | 4.46 | 0.12 | -0.09 | 0.04 | 0.00 | 0.00 | 0.00 | 0.00 | 0.00 | 0.00 | 2.102 | 0.000 | 0.00 | 12.6 |
| 2.1 | 4.25 | 4.61 | 4.49 | 0.12 | -0.09 | 0.04 | 0.00 | 0.00 | 0.00 | 0.00 | 0.00 | 0.00 | 2.110 | 0.000 | 0.00 | 12.7 |
| 2.2 | 4.27 | 4.65 | 4.53 | 0.13 | -0.09 | 0.04 | 0.00 | 0.00 | 0.00 | 0.00 | 0.00 | 0.00 | 2.118 | 0.000 | 0.00 | 12.8 |
| 2.3 | 4.31 | 4.69 | 4.57 | 0.13 | -0.10 | 0.04 | 0.00 | 0.00 | 0.00 | 0.00 | 0.00 | 0.00 | 2.127 | 0.000 | 0.00 | 13.0 |
| 2.4 | 4.34 | 4.73 | 4.62 | 0.13 | -0.10 | 0.05 | 0.00 | 0.00 | 0.00 | 0.00 | 0.00 | 0.00 | 2.136 | 0.000 | 0.00 | 13.1 |
| 2.5 | 4.38 | 4.78 | 4.67 | 0.14 | -0.10 | 0.05 | 0.00 | 0.00 | 0.00 | 0.00 | 0.00 | 0.00 | 2.147 | 0.000 | 0.00 | 13.3 |
| 2.6 | 4.42 | 4.83 | 4.72 | 0.14 | -0.11 | 0.05 | 0.00 | 0.00 | 0.00 | 0.00 | 0.00 | 0.00 | 2.158 | 0.000 | 0.00 | 13.4 |
| 2.7 | 4.46 | 4.89 | 4.78 | 0.14 | -0.11 | 0.05 | 0.00 | 0.00 | 0.00 | 0.00 | 0.00 | 0.00 | 2.170 | 0.000 | 0.00 | 13.6 |
| 2.8 | 4.50 | 4.95 | 4.85 | 0.15 | -0.11 | 0.05 | 0.00 | 0.00 | 0.00 | 0.00 | 0.00 | 0.00 | 2.184 | 0.000 | 0.00 | 13.8 |
| 2.9 | 4.55 | 5.02 | 4.93 | 0.15 | -0.12 | 0.06 | 0.00 | 0.00 | 0.00 | 0.00 | 0.00 | 0.00 | 2.199 | 0.000 | 0.00 | 14.0 |
| 3.0 | 4.61 | 5.09 | 5.03 | 0.16 | -0.12 | 0.06 | 0.00 | 0.01 | 0.01 | 0.00 | 0.00 | 0.00 | 2.216 | 0.001 | 0.03 | 14.3 |
| 3.1 | 4.67 | 5.17 | 5.14 | 0.17 | -0.13 | 0.06 | 0.00 | 0.01 | 0.02 | 0.00 | 0.00 | 0.00 | 2.234 | 0.002 | 0.06 | 14.5 |
| 3.2 | 4.74 | 5.26 | 5.29 | 0.18 | -0.14 | 0.06 | 0.00 | 0.01 | 0.05 | 0.00 | -0.01 | 0.00 | 2.258 | 0.005 | 0.16 | 14.9 |
| 3.3 | 4.82 | 5.37 | 5.43 | 0.19 | -0.14 | 0.07 | 0.01 | 0.03 | 0.17 | 0.01 | -0.02 | 0.00 | 2.282 | 0.015 | 0.52 | 15.2 |
| 3.4 | 4.90 | 5.49 | 5.51 | 0.20 | -0.12 | 0.10 | 0.03 | 0.07 | 0.33 | 0.01 | -0.02 | 0.01 | 2.302 | 0.031 | 1.08 | 15.5 |
| 3.5 | 4.96 | 5.58 | 5.43 | 0.21 | -0.14 | 0.09 | 0.05 | 0.13 | 0.48 | 0.04 | 0.01 | 0.03 | 2.308 | 0.048 | 1.71 | 15.6 |
| 3.6 | 5.03 | 5.62 | 5.38 | 0.18 | -0.16 | 0.07 | 0.05 | 0.16 | 0.39 | 0.05 | 0.00 | 0.04 | 2.312 | 0.043 | 1.57 | 15.7 |
| 3.7 | 5.13 | 5.72 | 5.46 | 0.18 | -0.16 | 0.08 | 0.04 | 0.12 | 0.32 | 0.02 | 0.01 | 0.02 | 2.332 | 0.034 | 1.27 | 16.0 |
| 3.8 | 5.26 | 5.87 | 5.59 | 0.20 | -0.19 | 0.07 | 0.03 | 0.09 | 0.21 | 0.01 | 0.02 | 0.03 | 2.360 | 0.023 | 0.89 | 16.4 |
| 3.9 | 5.41 | 6.09 | 5.84 | 0.22 | -0.21 | 0.07 | 0.03 | 0.05 | 0.12 | 0.01 | 0.02 | 0.01 | 2.404 | 0.014 | 0.55 | 17.0 |
| 4.0 | 5.61 | 6.39 | 6.18 | 0.26 | -0.24 | 0.09 | 0.05 | 0.07 | 0.10 | 0.01 | 0.02 | 0.00 | 2.462 | 0.015 | 0.61 | 17.8 |
| 4.1 | 5.83 | 6.75 | 6.64 | 0.31 | -0.28 | 0.10 | 0.12 | 0.20 | 0.14 | 0.03 | 0.03 | 0.00 | 2.531 | 0.031 | 1.28 | 18.8 |
| 4.2 | 6.03 | 7.06 | 7.28 | 0.33 | -0.35 | 0.12 | 0.25 | 0.53 | 0.41 | 0.11 | 0.01 | -0.06 | 2.607 | 0.076 | 3.24 | 19.8 |
| 4.3 | 6.21 | 7.15 | 7.79 | 0.26 | -0.42 | 0.28 | 0.37 | 0.83 | 1.20 | 0.18 | -0.03 | -0.10 | 2.660 | 0.150 | 6.56 | 20.6 |
| 4.4 | 6.49 | 7.33 | 7.73 | 0.19 | -0.53 | 0.48 | 0.48 | 0.97 | 2.06 | 0.14 | -0.09 | 0.09 | 2.689 | 0.217 | 9.69 | 21.2 |
| 4.5 | 6.85 | 7.57 | 7.46 | 0.20 | -0.65 | 0.40 | 0.81 | 1.26 | 2.67 | 0.05 | -0.31 | 0.43 | 2.716 | 0.291 | 13.25 | 21.8 |
| 4.6 | 6.90 | 7.80 | 7.14 | 0.30 | -0.52 | 0.10 | 1.35 | 1.60 | 3.10 | 0.01 | -0.63 | 0.51 | 2.723 | 0.370 | 17.25 | 22.3 |
| 4.7 | 6.82 | 7.92 | 6.83 | 0.42 | -0.19 | -0.04 | 1.51 | 2.02 | 3.51 | 0.02 | -0.76 | 0.44 | 2.716 | 0.433 | 20.61 | 22.6 |
| 4.8 | 7.03 | 8.07 | 6.19 | 0.59 | 0.17 | -0.19 | 1.76 | 2.37 | 3.80 | 0.21 | -0.58 | 0.37 | 2.708 | 0.488 | 23.76 | 22.9 |
| 4.9 | 7.09 | 8.31 | 5.75 | 0.41 | 0.15 | -0.21 | 2.20 | 2.98 | 3.60 | 0.47 | -0.22 | 0.19 | 2.710 | 0.540 | 26.83 | 23.0 |
| 5.0 | 7.16 | 8.16 | 5.61 | 0.23 | -0.10 | -0.16 | 2.59 | 3.82 | 3.43 | 0.39 | -0.08 | 0.11 | 2.709 | 0.605 | 30.65 | 23.3 |
| 5.1 | 7.03 | 7.65 | 5.60 | 0.31 | -0.38 | -0.07 | 3.32 | 4.34 | 3.37 | 0.35 | -0.26 | 0.08 | 2.689 | 0.684 | 35.34 | 23.5 |
| 5.2 | 6.42 | 7.14 | 5.54 | 0.18 | -0.35 | -0.06 | 3.69 | 4.54 | 3.40 | 0.51 | -0.60 | 0.15 | 2.629 | 0.737 | 38.86 | 23.2 |
| 5.3 | 6.02 | 6.93 | 5.51 | -0.01 | -0.02 | -0.11 | 3.74 | 4.52 | 3.22 | 0.32 | -0.80 | 0.10 | 2.588 | 0.739 | 39.68 | 22.8 |
| 5.4 | 5.57 | 6.86 | 5.92 | 0.09 | 0.27 | 0.01 | 3.66 | 4.57 | 3.22 | 0.05 | -0.65 | 0.13 | 2.582 | 0.740 | 40.51 | 22.8 |
| 5.5 | 5.54 | 7.15 | 6.18 | 0.48 | 0.35 | -0.09 | 3.22 | 4.71 | 3.69 | 0.01 | -0.47 | 0.26 | 2.615 | 0.740 | 41.27 | 23.1 |
| 5.6 | 6.03 | 7.41 | 6.07 | 0.72 | 0.38 | -0.27 | 3.15 | 5.63 | 4.18 | 0.38 | -0.30 | 0.23 | 2.675 | 0.807 | 45.82 | 24.3 |
| 5.7 | 6.53 | 6.64 | 5.92 | 0.61 | 0.32 | -0.35 | 3.81 | 6.58 | 4.48 | 0.72 | -0.20 | -0.01 | 2.686 | 0.923 | 53.31 | 25.5 |
| 5.8 | 6.04 | 5.97 | 5.79 | 0.47 | 0.30 | -0.15 | 4.74 | 6.75 | 4.82 | 0.97 | -0.04 | -0.18 | 2.644 | 1.029 | 60.48 | 26.1 |
| 5.9 | 5.29 | 5.34 | 5.61 | 0.01 | 0.00 | 0.02 | 4.72 | 7.07 | 5.21 | 1.19 | 0.00 | -0.10 | 2.574 | 1.101 | 65.83 | 26.3 |
| 6.0 | 5.31 | 4.73 | 5.18 | -0.28 | -0.03 | 0.11 | 4.49 | 7.21 | 5.62 | 0.87 | -0.26 | 0.01 | 2.525 | 1.143 | 69.52 | 26.5 |
| 6.1 | 5.30 | 3.77 | 4.82 | -0.28 | 0.07 | 0.05 | 4.94 | 7.15 | 5.62 | 0.78 | -0.25 | 0.21 | 2.463 | 1.199 | 74.11 | 26.9 |
| 6.2 | 4.93 | 3.59 | 4.73 | -0.35 | 0.02 | -0.10 | 5.12 | 6.52 | 6.04 | 0.73 | -0.29 | 0.21 | 2.427 | 1.213 | 76.24 | 26.7 |
| 6.3 | 4.80 | 3.53 | 4.06 | -0.47 | 0.13 | -0.21 | 5.33 | 6.83 | 6.46 | 0.69 | -0.43 | 0.17 | 2.408 | 1.290 | 82.34 | 27.7 |
| 6.4 | 4.41 | 2.99 | 3.35 | -0.51 | 0.29 | -0.23 | 5.75 | 6.96 | 6.52 | 0.51 | -0.32 | -0.01 | 2.338 | 1.372 | 88.97 | 28.4 |
| 6.5 | 3.80 | 2.30 | 2.76 | -0.47 | 0.27 | -0.07 | 5.91 | 7.13 | 6.41 | 0.57 | -0.24 | 0.01 | 2.245 | 1.444 | 95.14 | 29.0 |
| 6.6 | 3.08 | 1.27 | 2.07 | -0.77 | 0.26 | -0.16 | 5.96 | 6.78 | 6.26 | 0.55 | -0.22 | 0.09 | 2.100 | 1.508 | 100.86 | 29.7 |
| 6.7 | 2.36 | 0.67 | 1.53 | -0.88 | 0.28 | -0.17 | 5.41 | 5.83 | 5.68 | 0.17 | -0.19 | -0.01 | 1.919 | 1.470 | 99.81 | 28.7 |
| 6.8 | 2.37 | 0.74 | 1.39 | -0.73 | 0.29 | -0.12 | 4.77 | 4.93 | 5.21 | -0.06 | -0.18 | -0.01 | 1.829 | 1.359 | 93.63 | 26.3 |
| 6.9 | 2.50 | 1.09 | 1.27 | -0.57 | 0.32 | -0.13 | 4.66 | 4.47 | 4.82 | -0.22 | -0.11 | 0.01 | 1.810 | 1.286 | 89.93 | 24.7 |
| 7.0 | 2.41 | 1.30 | 1.21 | -0.34 | 0.24 | -0.14 | 4.62 | 4.36 | 4.55 | -0.25 | -0.01 | 0.00 | 1.794 | 1.257 | 89.15 | 23.8 |
| 7.1 | 2.32 | 1.30 | 1.18 | -0.22 | 0.13 | -0.19 | 4.54 | 4.20 | 4.12 | -0.17 | -0.07 | -0.02 | 1.757 | 1.220 | 87.77 | 22.9 |
| 7.2 | 2.21 | 1.45 | 1.45 | -0.13 | 0.17 | -0.19 | 4.53 | 4.04 | 3.96 | -0.12 | -0.16 | -0.10 | 1.763 | 1.185 | 86.49 | 22.1 |
| 7.3 | 1.86 | 1.36 | 1.43 | -0.14 | 0.22 | -0.13 | 4.46 | 4.02 | 4.01 | 0.01 | -0.13 | -0.19 | 1.731 | 1.202 | 88.96 | 22.3 |
| 7.4 | 1.73 | 1.40 | 1.29 | -0.21 | 0.13 | 0.03 | 4.02 | 3.65 | 3.92 | -0.06 | -0.11 | -0.19 | 1.674 | 1.154 | 86.52 | 21.1 |
| 7.5 | 1.89 | 1.75 | 1.19 | -0.09 | 0.13 | 0.10 | 3.88 | 3.53 | 3.69 | -0.08 | -0.33 | 0.00 | 1.680 | 1.101 | 83.70 | 20.0 |
| 7.6 | 1.80 | 1.92 | 1.22 | -0.06 | 0.41 | -0.08 | 3.81 | 3.74 | 3.47 | 0.01 | -0.37 | 0.07 | 1.684 | 1.090 | 83.99 | 19.9 |
| 7.7 | 1.80 | 1.81 | 1.33 | -0.08 | 0.53 | -0.10 | 3.63 | 3.84 | 3.29 | 0.05 | -0.16 | -0.12 | 1.673 | 1.073 | 83.75 | 19.6 |
| 7.8 | 1.87 | 1.74 | 1.47 | -0.15 | 0.50 | 0.10 | 3.51 | 3.77 | 3.26 | 0.05 | -0.05 | -0.06 | 1.672 | 1.051 | 83.07 | 19.1 |
| 7.9 | 1.86 | 1.82 | 1.51 | -0.09 | 0.50 | 0.02 | 3.44 | 3.68 | 3.29 | -0.01 | 0.03 | 0.14 | 1.674 | 1.036 | 82.96 | 18.8 |
| 8.0 | 1.97 | 1.94 | 1.46 | -0.05 | 0.46 | -0.20 | 3.29 | 3.80 | 3.32 | 0.06 | 0.16 | 0.09 | 1.687 | 1.028 | 83.37 | 18.7 |
| 8.1 | 2.12 | 1.87 | 1.36 | -0.09 | 0.30 | -0.18 | 3.32 | 3.98 | 3.24 | 0.12 | 0.20 | -0.10 | 1.692 | 1.038 | 85.23 | 18.8 |
| 8.2 | 2.20 | 1.70 | 1.35 | -0.13 | 0.26 | -0.07 | 3.42 | 4.07 | 3.13 | 0.07 | 0.11 | -0.13 | 1.688 | 1.048 | 87.12 | 19.0 |
| 8.3 | 2.14 | 1.59 | 1.34 | -0.04 | 0.32 | -0.02 | 3.53 | 4.09 | 3.07 | 0.09 | 0.09 | -0.06 | 1.678 | 1.061 | 89.22 | 19.2 |
| 8.4 | 2.14 | 1.28 | 1.30 | -0.12 | 0.35 | -0.07 | 3.52 | 4.28 | 2.97 | 0.22 | 0.16 | -0.06 | 1.657 | 1.083 | 92.24 | 19.6 |
| 8.5 | 2.12 | 0.80 | 1.32 | -0.24 | 0.29 | -0.02 | 3.71 | 3.86 | 2.83 | 0.11 | 0.22 | -0.10 | 1.605 | 1.080 | 93.03 | 19.6 |
| 8.6 | 1.84 | 0.99 | 1.38 | -0.16 | 0.29 | -0.02 | 3.77 | 3.38 | 2.74 | 0.11 | 0.25 | -0.07 | 1.578 | 1.044 | 90.98 | 18.5 |
| 8.7 | 1.76 | 1.34 | 1.48 | -0.27 | 0.18 | 0.00 | 3.58 | 3.32 | 2.62 | 0.13 | 0.30 | -0.11 | 1.588 | 0.998 | 88.04 | 17.4 |
| 8.8 | 1.81 | 1.45 | 1.62 | -0.25 | 0.14 | 0.09 | 3.76 | 3.66 | 2.67 | 0.02 | 0.25 | -0.04 | 1.638 | 1.027 | 91.60 | 18.2 |
| 8.9 | 1.28 | 0.99 | 1.59 | -0.23 | 0.10 | 0.00 | 3.78 | 3.80 | 2.70 | 0.05 | 0.27 | 0.05 | 1.572 | 1.089 | 98.25 | 19.4 |
| 9.0 | 1.17 | 0.82 | 1.63 | -0.29 | 0.03 | -0.04 | 3.24 | 3.30 | 2.61 | -0.01 | 0.20 | -0.02 | 1.498 | 1.018 | 92.85 | 17.9 |
| 9.1 | 1.41 | 1.12 | 1.75 | -0.21 | 0.06 | 0.00 | 3.04 | 3.23 | 2.65 | -0.09 | 0.13 | -0.01 | 1.538 | 0.967 | 89.19 | 16.7 |
| 9.2 | 1.52 | 1.03 | 1.72 | -0.17 | 0.09 | -0.02 | 2.97 | 3.28 | 2.76 | -0.06 | 0.14 | 0.02 | 1.541 | 0.975 | 90.89 | 16.9 |
| 9.3 | 1.75 | 1.07 | 1.62 | -0.13 | 0.12 | -0.08 | 3.00 | 3.19 | 2.70 | -0.06 | 0.13 | 0.03 | 1.547 | 0.958 | 90.26 | 16.6 |
| 9.4 | 1.66 | 0.99 | 1.67 | -0.12 | 0.10 | -0.13 | 3.21 | 3.17 | 2.57 | 0.00 | 0.18 | -0.05 | 1.542 | 0.968 | 92.24 | 16.8 |
| 9.5 | 1.46 | 1.02 | 1.78 | -0.15 | 0.06 | -0.08 | 3.05 | 2.99 | 2.52 | -0.03 | 0.13 | -0.12 | 1.517 | 0.940 | 90.49 | 16.1 |
| 9.6 | 1.65 | 1.20 | 1.90 | -0.10 | 0.15 | -0.01 | 2.77 | 2.96 | 2.52 | -0.02 | 0.09 | -0.14 | 1.542 | 0.892 | 86.79 | 15.1 |
| 9.7 | 1.96 | 1.21 | 2.07 | -0.14 | 0.22 | 0.01 | 2.89 | 3.07 | 2.52 | 0.05 | 0.19 | -0.09 | 1.592 | 0.888 | 87.27 | 15.4 |
| 9.8 | 2.02 | 1.15 | 2.30 | -0.23 | 0.16 | 0.02 | 3.11 | 3.04 | 2.71 | 0.00 | 0.29 | -0.13 | 1.627 | 0.908 | 90.20 | 16.1 |
| 9.9 | 1.99 | 1.18 | 2.29 | -0.20 | 0.07 | 0.14 | 3.29 | 2.96 | 3.05 | -0.08 | 0.32 | -0.10 | 1.645 | 0.943 | 94.62 | 16.8 |
| 10.0 | 1.92 | 1.31 | 2.16 | -0.14 | 0.01 | 0.14 | 3.37 | 3.01 | 3.21 | -0.10 | 0.31 | 0.05 | 1.653 | 0.967 | 98.03 | 17.2 |
| 10.1 | 1.92 | 1.22 | 2.05 | -0.09 | -0.04 | 0.01 | 3.58 | 3.15 | 3.40 | -0.05 | 0.27 | 0.12 | 1.662 | 1.016 | 104.01 | 18.2 |
| 10.2 | 1.57 | 1.15 | 1.80 | -0.14 | -0.04 | -0.07 | 3.81 | 3.05 | 3.50 | -0.01 | 0.28 | 0.05 | 1.623 | 1.063 | 109.94 | 19.0 |
| 10.3 | 1.21 | 1.28 | 1.58 | -0.20 | -0.13 | -0.07 | 3.56 | 3.02 | 3.46 | -0.08 | 0.27 | 0.02 | 1.576 | 1.063 | 110.92 | 18.8 |
| 10.4 | 1.28 | 1.31 | 1.46 | -0.11 | -0.17 | -0.12 | 3.28 | 3.23 | 3.36 | -0.15 | 0.19 | -0.01 | 1.566 | 1.051 | 110.75 | 18.5 |
| 10.5 | 1.38 | 1.07 | 1.38 | -0.03 | -0.17 | -0.13 | 3.26 | 3.33 | 3.28 | -0.06 | 0.10 | -0.09 | 1.550 | 1.061 | 112.93 | 18.8 |
| 10.6 | 1.45 | 0.92 | 1.38 | -0.10 | -0.09 | -0.09 | 3.24 | 3.18 | 3.12 | 0.03 | 0.08 | -0.18 | 1.527 | 1.042 | 111.92 | 18.3 |
| 10.7 | 1.55 | 0.99 | 1.55 | -0.23 | -0.09 | 0.02 | 3.36 | 3.02 | 3.10 | -0.06 | 0.10 | -0.21 | 1.550 | 1.020 | 110.61 | 17.9 |
| 10.8 | 1.47 | 1.11 | 1.57 | -0.11 | -0.07 | 0.12 | 3.56 | 3.08 | 3.33 | -0.21 | 0.09 | -0.14 | 1.578 | 1.053 | 115.24 | 18.6 |
| 10.9 | 1.30 | 1.08 | 1.40 | 0.02 | -0.07 | 0.11 | 3.61 | 3.19 | 3.38 | -0.09 | 0.11 | -0.08 | 1.562 | 1.086 | 120.03 | 19.3 |
| 11.0 | 1.16 | 1.02 | 1.36 | -0.04 | -0.10 | 0.13 | 3.60 | 3.23 | 3.42 | 0.02 | 0.09 | -0.03 | 1.547 | 1.104 | 123.06 | 19.7 |
| 11.1 | 1.09 | 0.91 | 1.20 | -0.15 | -0.09 | 0.08 | 3.56 | 3.28 | 3.50 | 0.04 | 0.06 | 0.04 | 1.529 | 1.127 | 126.75 | 20.3 |
| 11.2 | 1.01 | 0.85 | 1.01 | -0.21 | -0.05 | 0.00 | 3.58 | 3.21 | 3.44 | -0.10 | 0.02 | 0.02 | 1.500 | 1.137 | 129.08 | 20.5 |
| 11.3 | 0.88 | 0.84 | 0.90 | -0.10 | 0.03 | -0.01 | 3.58 | 3.26 | 3.29 | -0.16 | 0.10 | -0.03 | 1.476 | 1.143 | 130.96 | 20.6 |
| 11.4 | 0.77 | 0.67 | 0.93 | -0.06 | -0.04 | 0.02 | 3.49 | 3.27 | 3.14 | -0.11 | 0.18 | -0.05 | 1.447 | 1.141 | 131.88 | 20.6 |
| 11.5 | 0.67 | 0.60 | 0.98 | -0.08 | -0.10 | 0.04 | 3.40 | 3.10 | 3.15 | -0.09 | 0.17 | -0.07 | 1.424 | 1.130 | 131.70 | 20.4 |
| 11.6 | 0.71 | 0.70 | 0.97 | -0.09 | -0.15 | 0.09 | 3.18 | 3.01 | 3.13 | -0.10 | 0.18 | -0.07 | 1.414 | 1.098 | 129.14 | 19.6 |
| 11.7 | 0.95 | 0.80 | 1.01 | -0.07 | -0.23 | 0.13 | 3.20 | 3.08 | 3.10 | -0.11 | 0.14 | 0.00 | 1.445 | 1.081 | 128.22 | 19.2 |
| 11.8 | 0.97 | 0.80 | 1.09 | -0.07 | -0.26 | 0.06 | 3.45 | 3.22 | 3.17 | -0.13 | 0.02 | 0.07 | 1.478 | 1.110 | 132.70 | 19.9 |
| 11.9 | 0.80 | 0.64 | 1.07 | -0.03 | -0.22 | 0.02 | 3.63 | 3.31 | 3.33 | -0.14 | -0.05 | 0.01 | 1.476 | 1.159 | 139.75 | 21.1 |
| 12.0 | 0.56 | 0.58 | 0.91 | 0.01 | -0.15 | 0.03 | 3.64 | 3.26 | 3.43 | -0.11 | -0.12 | 0.03 | 1.449 | 1.189 | 144.66 | 21.8 |
| 12.1 | 0.39 | 0.56 | 0.76 | 0.00 | -0.07 | 0.01 | 3.56 | 3.36 | 3.39 | -0.06 | -0.11 | -0.01 | 1.424 | 1.207 | 148.00 | 22.3 |
| 12.2 | 0.31 | 0.37 | 0.76 | -0.06 | -0.02 | 0.04 | 3.46 | 3.48 | 3.34 | -0.06 | -0.09 | 0.00 | 1.403 | 1.220 | 150.91 | 22.8 |
| 12.3 | 0.28 | 0.13 | 0.73 | -0.07 | 0.01 | 0.02 | 3.44 | 3.39 | 3.46 | -0.12 | -0.03 | 0.01 | 1.384 | 1.240 | 154.53 | 23.4 |
| 12.4 | 0.10 | 0.06 | 0.53 | 0.01 | 0.00 | 0.01 | 3.47 | 3.26 | 3.51 | -0.17 | 0.02 | 0.00 | 1.351 | 1.264 | 158.80 | 24.2 |
| 12.5 | -0.07 | -0.01 | 0.40 | 0.07 | -0.02 | 0.01 | 3.25 | 3.20 | 3.46 | -0.08 | 0.04 | -0.04 | 1.306 | 1.265 | 160.23 | 24.6 |
| 12.6 | -0.01 | -0.07 | 0.27 | 0.01 | -0.07 | 0.06 | 3.10 | 3.14 | 3.42 | -0.02 | 0.05 | -0.05 | 1.281 | 1.257 | 160.50 | 24.5 |
| 12.7 | 0.00 | -0.15 | 0.18 | -0.05 | -0.08 | 0.09 | 3.08 | 3.07 | 3.32 | -0.08 | 0.01 | -0.03 | 1.258 | 1.255 | 161.55 | 24.7 |
| 12.8 | -0.03 | -0.22 | 0.14 | 0.02 | -0.07 | 0.12 | 3.02 | 2.99 | 3.29 | -0.13 | 0.03 | 0.03 | 1.238 | 1.252 | 162.46 | 24.8 |
| 12.9 | 0.00 | -0.22 | 0.03 | 0.09 | -0.12 | 0.07 | 3.00 | 2.87 | 3.26 | -0.08 | 0.01 | 0.09 | 1.221 | 1.247 | 162.99 | 24.8 |
| 13.0 | -0.05 | -0.21 | -0.04 | 0.07 | -0.10 | 0.04 | 3.03 | 2.90 | 3.18 | 0.01 | -0.07 | 0.05 | 1.212 | 1.252 | 164.96 | 25.0 |
| 13.5 | -0.34 | -0.50 | -0.27 | 0.08 | -0.16 | -0.06 | 2.78 | 2.56 | 2.83 | -0.06 | -0.04 | -0.06 | 1.091 | 1.249 | 170.93 | 26.6 |
| 14.0 | -0.87 | -0.69 | -0.61 | -0.02 | -0.02 | -0.01 | 2.60 | 2.31 | 2.77 | -0.10 | -0.15 | 0.04 | 0.984 | 1.300 | 184.50 | 30.2 |
| 14.5 | -0.60 | -0.65 | -0.75 | -0.04 | 0.08 | -0.06 | 2.09 | 1.94 | 2.27 | -0.08 | -0.04 | 0.04 | 0.876 | 1.199 | 176.17 | 29.3 |
| 15.0 | -0.73 | -0.66 | -0.82 | 0.07 | 0.07 | -0.06 | 1.70 | 1.66 | 1.76 | -0.01 | -0.01 | -0.06 | 0.749 | 1.139 | 173.10 | 31.2 |
| 15.5 | -0.70 | -0.66 | -0.72 | -0.01 | -0.03 | 0.06 | 1.38 | 1.48 | 1.47 | -0.02 | 0.01 | 0.02 | 0.674 | 1.071 | 168.25 | 31.8 |
| 16.0 | -0.56 | -0.54 | -0.56 | -0.03 | 0.04 | 0.02 | 1.20 | 1.11 | 1.21 | -0.02 | -0.01 | 0.00 | 0.610 | 0.962 | 155.96 | 30.6 |
| 16.5 | -0.44 | -0.43 | -0.50 | 0.00 | 0.04 | -0.02 | 0.98 | 0.94 | 1.03 | -0.03 | 0.01 | 0.03 | 0.561 | 0.878 | 146.82 | 30.1 |
| 17.0 | -0.26 | -0.24 | -0.32 | 0.01 | 0.02 | -0.01 | 0.87 | 0.82 | 0.83 | -0.03 | 0.03 | 0.02 | 0.551 | 0.761 | 131.20 | 26.2 |
| 17.5 | -0.17 | -0.14 | -0.19 | 0.01 | 0.02 | -0.01 | 0.82 | 0.77 | 0.76 | -0.03 | -0.01 | -0.03 | 0.564 | 0.696 | 123.45 | 23.0 |
| 18.0 | -0.14 | -0.08 | -0.03 | 0.04 | -0.03 | -0.01 | 0.79 | 0.77 | 0.76 | 0.00 | -0.02 | -0.01 | 0.591 | 0.655 | 119.42 | 20.2 |
| 18.5 | -0.07 | -0.04 | -0.07 | 0.00 | 0.01 | 0.02 | 0.69 | 0.74 | 0.72 | 0.02 | -0.01 | -0.01 | 0.575 | 0.623 | 116.78 | 19.8 |
| 19.0 | -0.01 | 0.04 | 0.00 | 0.01 | 0.00 | 0.00 | 0.69 | 0.73 | 0.67 | 0.02 | 0.00 | 0.01 | 0.593 | 0.584 | 112.47 | 17.6 |
| 19.5 | 0.02 | 0.00 | 0.05 | 0.02 | 0.02 | -0.01 | 0.62 | 0.66 | 0.67 | 0.01 | 0.00 | 0.00 | 0.581 | 0.559 | 110.51 | 17.4 |
| 20.0 | 0.01 | 0.01 | 0.01 | -0.01 | 0.00 | 0.02 | 0.57 | 0.66 | 0.58 | 0.01 | 0.00 | 0.01 | 0.553 | 0.545 | 110.53 | 18.4 |
| 20.5 | 0.05 | 0.03 | 0.02 | -0.01 | 0.00 | 0.00 | 0.50 | 0.52 | 0.52 | 0.01 | 0.00 | 0.01 | 0.523 | 0.489 | 101.68 | 18.3 |
| 21.0 | 0.12 | 0.03 | 0.10 | -0.03 | 0.00 | 0.00 | 0.47 | 0.48 | 0.44 | 0.00 | -0.01 | 0.00 | 0.525 | 0.440 | 93.69 | 16.7 |
| 21.5 | 0.13 | 0.09 | 0.13 | -0.02 | 0.00 | -0.01 | 0.44 | 0.38 | 0.39 | -0.02 | -0.01 | 0.00 | 0.519 | 0.391 | 85.12 | 15.7 |
| 22.0 | 0.15 | 0.15 | 0.18 | 0.01 | -0.01 | 0.00 | 0.38 | 0.34 | 0.34 | -0.01 | -0.01 | 0.00 | 0.522 | 0.337 | 75.24 | 14.1 |
| 22.5 | 0.20 | 0.21 | 0.24 | 0.00 | 0.02 | 0.00 | 0.33 | 0.28 | 0.32 | -0.01 | -0.01 | 0.01 | 0.545 | 0.284 | 64.66 | 11.7 |
| 23.0 | 0.24 | 0.28 | 0.28 | 0.00 | 0.01 | 0.00 | 0.27 | 0.26 | 0.29 | -0.01 | -0.01 | 0.00 | 0.567 | 0.240 | 56.01 | 9.8 |

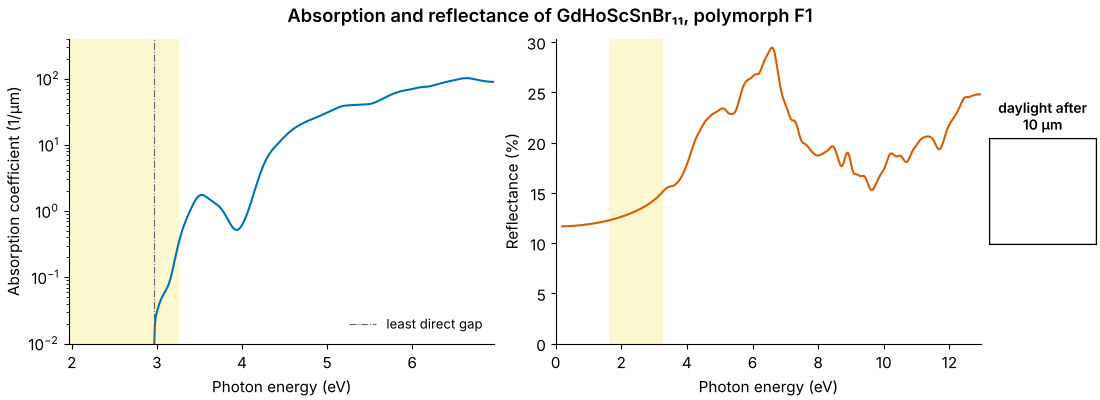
Ordering F1-1 (P-1). The absorption coefficient of the mean permittivity (left), and the reflectance face on as a mean over polarisations, smoothed by 0.05 eV (middle), moved up by 0.83 eV to HSE06's gap. Yellow marks the visible range. The square is the colour of daylight after 10 µm of the crystal, with no loss to reflection.

Daylight that has passed 10 µm of the crystal has the CIELAB coordinates L* 100, a* 0, b* 1, which is colourless. With no shift it has L* 84, a* 20, b* 132, which is yellow. Daylight and the eye are the CIE's standards, D65 and the observer of 1931. Excitons, which are left out, absorb below the gap, and so could colour it.

These are the most prominent peaks of the mean ε₂ between bands below 13 eV, after smoothing by 0.1 eV. The shares are those of the transitions within 0.25 eV of each, by the shells on which they start and end.

| Energy (eV) | ε₂ | Largest shares |
| --- | --- | --- |
| 3.56 | 0.19 | Br p → Sc d 63% and Sn s → Sc d 19% |
| 6.46 | 6.38 | Br p → Ho d 23%, Br p → Sc d 19% and Br p → Gd d 12% |

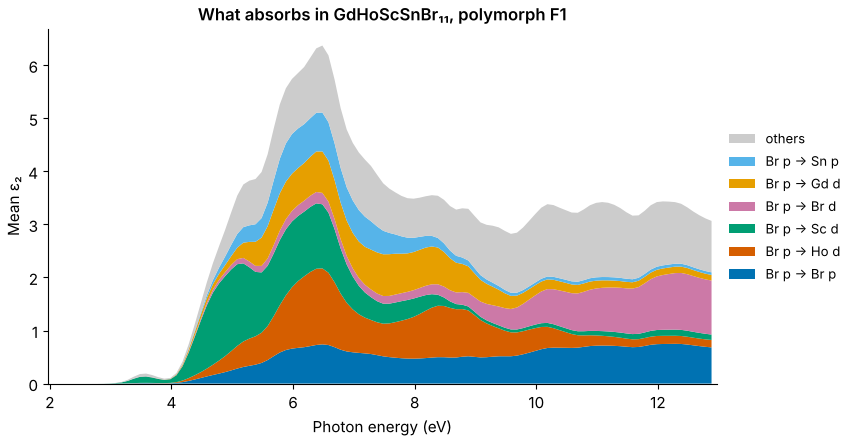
Ordering F1-1 (P-1). The mean ε₂, moved up by 0.83 eV to HSE06's gap, smoothed by 0.1 eV and split by the shells on which its transitions start and end. The shares are those at the coarser mesh's points, by the states' weights in the atoms' spheres.

#### Energy loss and films

A fast electron loses energy in proportion to −Im(1/ε), which peaks at a plasmon, where ε₁ passes through zero. A peak at which ε₁ stays far from zero comes from transitions between bands, and the main plasmon can lie above the range shown. Local fields, which are left out, move such peaks, and transitions above 30 eV count here only by their static part. The curve is highest near the end of its range, and isn't reliable there, since local fields can damp such a rise strongly and the calculated bands are running out.

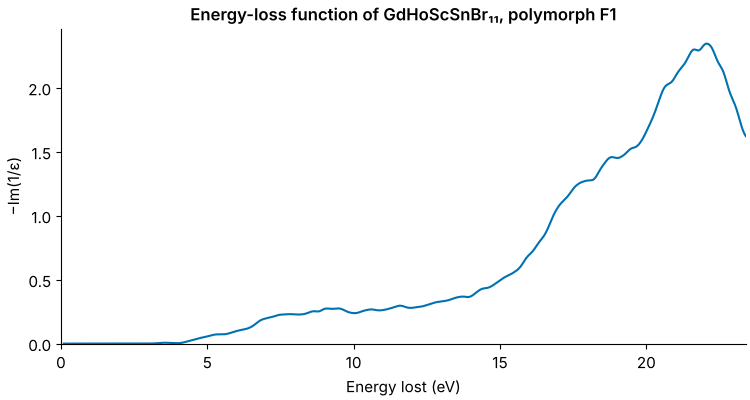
Ordering F1-1 (P-1). The loss function of the mean permittivity, as fast electrons would see it at small angles, moved up by 0.83 eV to HSE06's gap, smoothed by 0.1 eV.

| Peak (eV) | −Im(1/ε) | ε₁ there | ε₂ there |
| --- | --- | --- | --- |
| 22.06 | 2.35 | 0.17 | 0.34 |

A free-standing film of thickness d passes the share |(1 − r²) e^(iδ) / (1 − r² e^(2iδ))|² of the light, with r = (√ε − 1)/(√ε + 1) and δ = 2π √ε d/λ. The table gives it in %, for the mean permittivity.

| Wavelength (nm) | 50 nm | 200 nm | 1000 nm |
| --- | --- | --- | --- |
| 193 | 0.8 | 0.0 | 0.0 |
| 248 | 14.2 | 0.1 | 0.0 |
| 355 | 55.5 | 42.8 | 14.0 |
| 405 | 56.4 | 77.8 | 93.5 |
| 486 | 59.2 | 76.4 | 88.2 |
| 589 | 64.7 | 61.0 | 85.9 |
| 656 | 68.3 | 72.4 | 63.6 |
| 1064 | 83.3 | 79.2 | 90.8 |
| 1550 | 91.0 | 62.4 | 66.8 |
| 2500 | 96.3 | 69.5 | 66.5 |

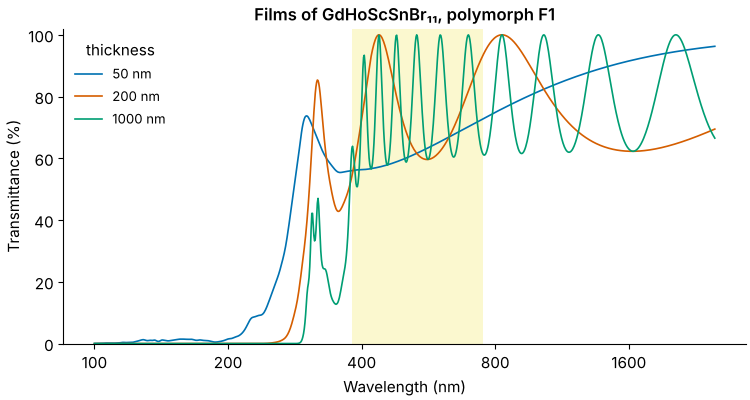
Ordering F1-1 (P-1). The transmittance of free-standing films of fine grains, with their interference fringes, moved up by 0.83 eV to HSE06's gap. Yellow marks the visible range.

#### Refractive index

Under the gap the principal indices are the roots of the tensor's eigenvalues, and the birefringence is the greatest less the least. The lattice's part, which lowers the index in the infrared, is left out.

| Wavelength (nm) | Least | Middle | Greatest | Mean | Birefringence |
| --- | --- | --- | --- | --- | --- |
| 486 | 2.078 | 2.174 | 2.202 | 2.152 | 0.124 |
| 589 | 2.044 | 2.127 | 2.158 | 2.110 | 0.114 |
| 656 | 2.031 | 2.110 | 2.141 | 2.094 | 0.110 |
| 1064 | 2.000 | 2.070 | 2.101 | 2.057 | 0.102 |
| 1550 | 1.990 | 2.058 | 2.090 | 2.046 | 0.099 |
| 2500 | 1.985 | 2.052 | 2.083 | 2.040 | 0.098 |
| 5000 | 1.983 | 2.049 | 2.080 | 2.037 | 0.098 |

The Abbe number is (n₅₈₉ − 1)/(n₄₈₆ − n₆₅₆) = 1.1095/0.05779 = 19. Infrared phonons and excitons, which are missing, would both lower it.

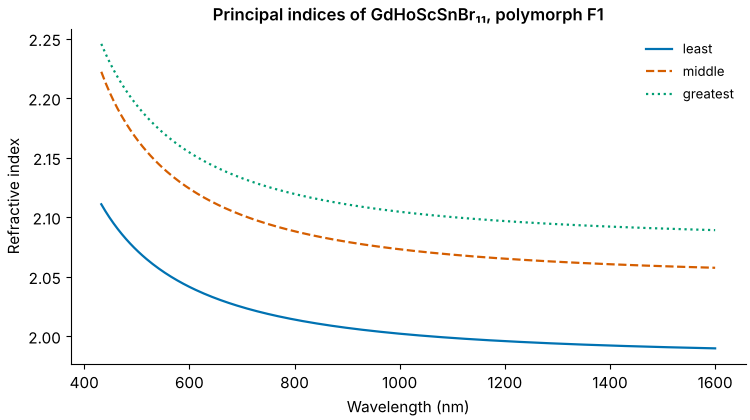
Ordering F1-1 (P-1). The three principal refractive indices where the crystal doesn't absorb by direct transitions, moved up by 0.83 eV to HSE06's gap. The lattice's part is left out.

Up to 2.22 eV the mean permittivity fits Sellmeier's form n² = 2.1967 + 1.9522 λ²/(λ² − 0.04668), with λ in µm, and misses by 6.6e-05 as a root mean square. From it come the group index, n − λ dn/dλ, and the dispersion of the group velocity, λ³/(2πc²) d²n/dλ². The lattice's part, which turns the dispersion negative in the infrared, is left out.

| Wavelength (nm) | Index | Group index | Dispersion (fs²/mm) |
| --- | --- | --- | --- |
| 589 | 2.110 | 2.276 | 614 |
| 656 | 2.094 | 2.222 | 506 |
| 1064 | 2.057 | 2.100 | 253 |
| 1550 | 2.046 | 2.066 | 162 |
| 2500 | 2.040 | 2.048 | 97 |

#### As a solar absorber

A film of thickness d with a mirror behind it absorbs the share 1 − exp(−2αd) of each energy in the standard spectrum AM1.5G (ASTM G173, 1000 W/m²), which gives its short-circuit current J. Its dark current is taken as the emission of a perfect absorber with its gap of 2.9073 eV, without spin–orbit coupling, at 300 K: J₀ = 2πq (kT)³ (x² + 2x + 2) exp(−x)/(h³c²) = 5.09e-43 mA/cm², with q the electron's charge and x the gap over kT. So a weak edge lowers the current, and isn't allowed to raise the open-circuit voltage, V = kT ln(J/J₀ + 1)/q. The efficiency is the greatest power on the diode's curve, J × V × the fill factor, over the sunlight's. All the sunlight above the gap would give 2.4 mA/cm² and 5.8%, which is Shockley and Queisser's limit. Defects, reflection and transport are left out.

| Thickness (nm) | J (mA/cm²) | Share of the light above the gap (%) | V (V) | Fill factor | Efficiency (%) |
| --- | --- | --- | --- | --- | --- |
| 50 | 0.10 | 4 | 2.459 | 0.942 | 0.2 |
| 100 | 0.20 | 8 | 2.476 | 0.942 | 0.5 |
| 200 | 0.35 | 15 | 2.491 | 0.943 | 0.8 |
| 500 | 0.67 | 28 | 2.507 | 0.943 | 1.6 |
| 1000 | 0.93 | 39 | 2.516 | 0.943 | 2.2 |
| 2000 | 1.16 | 48 | 2.521 | 0.943 | 2.8 |
| 5000 | 1.44 | 60 | 2.527 | 0.943 | 3.4 |

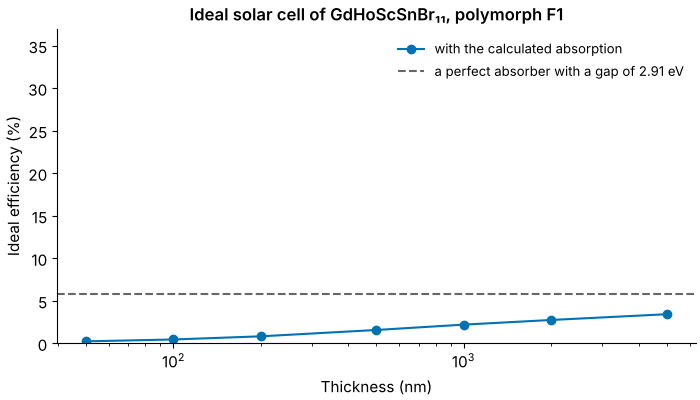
Ordering F1-1 (P-1). An ideal solar cell's efficiency against the film's thickness, with two passes of the light and a perfect absorber's dark current.

#### Error bars

Each value was found again from the coarser mesh's spectrum, and with the gap raised by its own error bar. Its error bar is the root of the sum of the two changes' squares. That covers the sampling of the Brillouin zone alone, and not along a₃, where both meshes have the same count. The last column has each value with r²SCAN+rVV10+U's own gap, and so shows how much it hangs on the functional. Neither covers excitons, local fields or the lattice's motion.

|  | Finer mesh | Coarser mesh | Gap raised by its error bar | ± | With no shift |
| --- | --- | --- | --- | --- | --- |
| Mean electronic permittivity after the shift | 4.149 | 4.155 | 4.135 | 0.015 | 4.532 |
| Least principal permittivity | 3.929 | 3.938 | 3.917 | 0.015 | 4.265 |
| Greatest principal permittivity | 4.324 | 4.333 | 4.310 | 0.017 | 4.739 |
| Mean index at 589 nm | 2.1095 | 2.1112 | 2.1050 | 0.0048 | – |
| Birefringence at 589 nm without local fields | 0.1136 | 0.1137 | 0.1128 | 0.0008 | – |
| Abbe number | 19.2 | 19.1 | 19.5 | 0.3 | – |
| Energy at which absorption first reaches 1 per µm (eV) | 3.388 | 3.348 | 3.420 | 0.051 | 2.604 |
| Absorption 0.5 eV above the least direct gap (1/µm) | 1.55 | 1.04 | 1.57 | 0.51 | 1.16 |
| Absorption 1 eV above the least direct gap (1/µm) | 0.54 | 0.50 | 0.54 | 0.04 | 0.42 |
| Ideal solar efficiency of a 500 nm film (%) | 1.58 | 1.66 | 1.47 | 0.13 | 7.20 |
| Ideal solar efficiency of a 2 µm film (%) | 2.75 | 3.11 | 2.55 | 0.41 | 12.40 |
| Solar limit of a perfect absorber with the same gap (%) | 5.76 | 5.76 | 5.33 | 0.42 | 21.21 |
| Reflectance at 589 nm (%) | 12.73 | 12.76 | 12.66 | 0.07 | 14.78 |

The error bar of HSE06's gaps is the 0.0337 eV between its two meshes, and covers the mesh alone.

### Means over the orderings

The weights are scaled to add to one: 0.545 and 0.455. The spread is the weighted standard deviation, and the error bar is the weighted mean of the orderings' own.

|  | F1-156 (P1) | F1-1 (P-1) | Weighted mean | Spread |
| --- | --- | --- | --- | --- |
| Gap in r²SCAN+rVV10+U (eV) | 1.99 | 2.08 | 2.03 | 0.04 |
| Least direct gap in r²SCAN+rVV10+U (eV) | 2.04 | 2.13 | 2.08 | 0.05 |
| Gap in HSE06 (eV) | 2.82 | 2.91 | 2.86 ± 0.03 | 0.04 |
| Least direct gap after the shift (eV) | 2.88 | 2.97 | 2.92 ± 0.03 | 0.04 |
| Mean electronic permittivity after the shift | 4.15 | 4.15 | 4.15 ± 0.02 | 0.00 |
| Most that the missing bands could add to it, by the sum rule | 0.11 | 0.11 | 0.11 | 0.00 |
| Least principal permittivity | 3.93 | 3.93 | 3.93 ± 0.02 | 0.00 |
| Greatest principal permittivity | 4.33 | 4.32 | 4.33 ± 0.02 | 0.00 |
| Mean permittivity with no shift | 4.54 | 4.53 | 4.54 | 0.00 |
| Mean index at 589 nm | 2.111 | 2.110 | 2.110 ± 0.005 | 0.001 |
| Birefringence at 589 nm without local fields | 0.113 | 0.114 | 0.114 ± 0.001 | 0.000 |
| Abbe number | 19 | 19 | 19 ± 1 | 0 |
| Energy at which absorption first reaches 1 per µm (eV) | 3.36 | 3.39 | 3.37 ± 0.06 | 0.01 |
| Absorption 0.5 eV above the least direct gap (1/µm) | 1.2 | 1.6 | 1.3 ± 0.5 | 0.2 |
| Absorption 1 eV above the least direct gap (1/µm) | 0.7 | 0.5 | 0.7 ± 0.2 | 0.1 |
| Ideal solar efficiency of a 500 nm film (%) | 1.5 | 1.6 | 1.5 ± 0.1 | 0.0 |
| Ideal solar efficiency of a 2 µm film (%) | 2.4 | 2.8 | 2.6 ± 0.3 | 0.2 |
| Solar limit of a perfect absorber with the same gap (%) | 6.8 | 5.8 | 6.3 ± 0.4 | 0.5 |
| Reflectance at 589 nm (%) | 12.7 | 12.7 | 12.7 ± 0.1 | 0.0 |

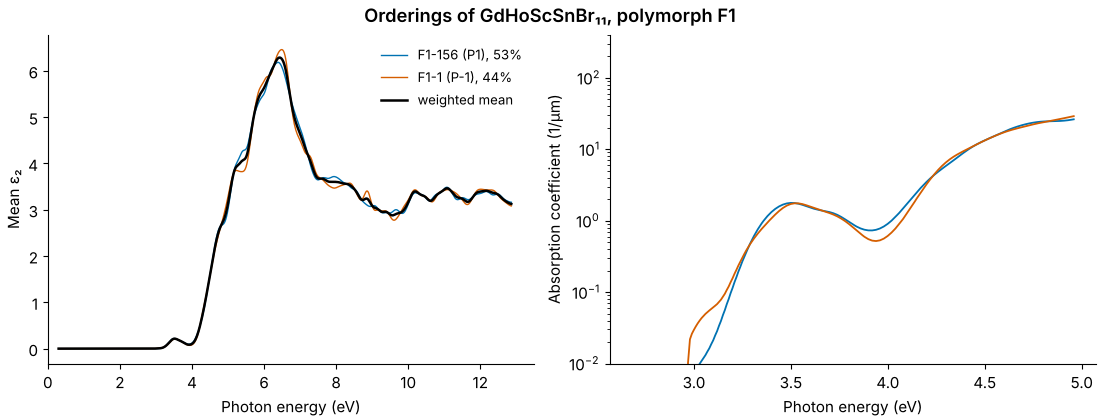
The mean ε₂ of each ordering, with the weight that it stands for at 300 K, and their weighted mean, smoothed by 0.05 eV (left), and each one's absorption near its edge (right). Any shift is each ordering's own.

### Limits

The run with spin–orbit coupling gave no result, because it ran out of time.

The least gap is 0.06 eV under the least direct one, and absorption between the two, which needs a phonon, a turned spin or both, is left out.

HSE06's own direct gap in ordering F1-156 (P1) is as low as 2.82 eV at its few points, so the single shift's 2.88 eV is too high.

HSE06's own direct gap in ordering F1-1 (P-1) is as low as 2.91 eV at its few points, so the single shift's 2.97 eV is too high.

The filling of the f shell comes from one start, and other fillings weren't searched here.

The shift rests on HSE06. Another hybrid can give another gap, which the error bars don't cover.

Local fields differ between the axes, so they can change the birefringence by far more than its error bar here. A self-consistent response to a field includes them, and this spectrum doesn't.

Gaussians at a few k-points give the absorption just above the edge as separate bumps, and what they spill under the least direct gap is cut from ε₂ but kept in ε₁. So the onset and any thin film's efficiency are rough.

Transitions within an open shell (d–d or f–f), which are weak but can set a crystal's colour, aren't described by independent electrons. Nor are the multiplets and the pull of a hole left in such a shell, so an edge that starts on one is rough.

```

mean index at 589 nm: 2.118, not 2.111 (0.3% more)
local fields are still left out, and the other values, tables and pictures keep the first bands
```

Further known sources of error: the mesh of k-points or wave vectors; the limited number of empty bands.

## The gap against temperature of GdHoScSnBr11 in polymorph F1

Structure: F1-156 (P1), 60 atoms, which stands for 53% of the polymorph's weight at 300 K; these results are for that ordering alone
Spins: parallel (Gd↑, Gd↑, Gd↑, Gd↑), held fully ordered at every temperature; U − J: Gd 5.2 eV, from the calculation of the Hubbard U

Atoms move even at 0 K, and that moves the band edges. The shift is found here by freezing the motion. In a supercell every phonon is given its root mean square amplitude at a temperature, with a random sign, and DFT gives the levels of that one arrangement. Each pattern of signs is calculated forward and reversed, which cancels every term that is odd in the displacements, and several patterns show how much is left of the cross terms between modes. The same signs serve at every temperature. Freezing the atoms is sound between levels that lie far more than a phonon's energy apart, and is rough for closer ones.

The levels are from VASP with r²SCAN+rVV10+U at a cutoff of 500 eV. The density is summed at the one wave vector (¼, ¼, ¼) of the supercell, which can split degenerate levels a little, and the wave vectors of the band edges are added with no weight. The weighted point alone sets the Fermi level, so the occupations that VASP prints at the others mean nothing, and the edges are found by counting bands. Only differences from the same supercell at rest are used. A single edge's shift is measured from the cell's mean electrostatic potential, and only the gap's is free of that reference.

### The magnetic state

The crystal's own cell was first run in r²SCAN+rVV10+U with its moment free, at 600 eV and on a 4×2×2 mesh. VASP's last line, and its levels at the edges, were:

```
   1 F= -.11241991E+04 E0= -.11241991E+04  d E =-.621328E-18  mag=    27.9999
 spin component 1
 k-point     1 :       0.0000    0.0000    0.0000
  band No.  band energies     occupation
    271       1.0683      1.00000
    272       1.1155      1.00000
    273       3.1581      0.00000
    274       3.3149      0.00000
 spin component 1
 k-point    12 :       0.5000    0.5000    0.5000
  band No.  band energies     occupation
    271       0.9354      1.00000
    272       0.9630      1.00000
    273       3.0513      0.00000
    274       3.3039      0.00000
```

The moments within the atoms' spheres, in μB, are +7.03 on Gd, +7.03 on Gd, +7.03 on Gd and +7.02 on Gd, and the gap is 1.936 eV. Every supercell is held at this cell's net moment, 28 μB for each cell in it, and takes these edges' wave vectors. The supercells' energies can't be compared with this one, as their cutoff and wave vectors differ.

### The supercells and their phonons

A displaced supercell samples only the phonons whose waves fit it, so it should be wide in every direction. Among the multiples of the cell of its size, the roundest was taken. There is no smaller one to check it against.

| Supercell | Atoms | Rows, in the cell's vectors | Lengths (Å) | Volume (Å³) |
| --- | --- | --- | --- | --- |
| Main | 60 | 1 0 0; 0 1 0; 0 0 1 | 6.73, 15.47, 18.14 | 1851 |

The phonons come from PET-MAD, a potential learned from r²SCAN, which is the one meant here unless another is named, by displacements of 0.02 Å at DFT's lattice. Its atoms were first relaxed, and moved by at most 0.117 Å. The modes are then laid on DFT's own positions. The main supercell has 177 modes besides the translations, all real. Their frequencies in THz are:

```
0.53 0.71 0.73 0.78 0.81 0.88 0.90 0.92 0.97 0.98 1.05 1.08 1.09 1.10 1.14 1.17
1.19 1.24 1.25 1.28 1.31 1.33 1.37 1.39 1.43 1.45 1.47 1.51 1.55 1.56 1.60 1.62
1.62 1.67 1.70 1.71 1.72 1.74 1.78 1.80 1.81 1.83 1.86 1.89 1.91 1.93 1.95 1.99
2.00 2.06 2.09 2.10 2.13 2.14 2.16 2.18 2.22 2.24 2.25 2.28 2.28 2.32 2.34 2.35
2.35 2.38 2.39 2.42 2.46 2.50 2.51 2.57 2.60 2.62 2.65 2.70 2.72 2.73 2.77 2.79
2.81 2.83 2.85 2.90 2.92 2.93 2.96 3.00 3.02 3.10 3.11 3.14 3.15 3.16 3.18 3.20
3.23 3.24 3.29 3.31 3.36 3.38 3.39 3.44 3.47 3.50 3.52 3.53 3.57 3.57 3.61 3.63
3.63 3.66 3.69 3.69 3.71 3.74 3.78 3.81 3.83 3.85 3.88 3.89 3.92 3.94 3.95 3.97
4.00 4.03 4.06 4.06 4.09 4.11 4.14 4.17 4.19 4.19 4.26 4.28 4.33 4.34 4.40 4.42
4.45 4.47 4.50 4.53 4.62 4.67 4.73 4.76 4.78 4.81 4.89 4.94 4.98 5.00 5.02 5.07
5.09 5.14 5.19 5.28 5.47 5.63 6.26 6.46 6.66 7.11 7.19 7.37 7.47 7.58 7.73 7.88
8.13
```

A mode of angular frequency ω has the mean square amplitude σ² = (ħ/2ω) coth(ħω/2kT), in coordinates weighted by the square root of the mass. Summed over the modes, that gives each element's root mean square displacement along one axis, in pm:

| T (K) | Br | Gd | Ho | Sc | Sn |
| --- | --- | --- | --- | --- | --- |
| 0 | 5.2 | 3.8 | 3.9 | 4.9 | 4.7 |
| 75 | 7.5 | 5.9 | 6.2 | 6.3 | 7.2 |
| 150 | 10.1 | 8.1 | 8.5 | 8.1 | 9.9 |
| 300 | 14.1 | 11.3 | 11.9 | 11.1 | 13.9 |
| 600 | 19.9 | 15.9 | 16.9 | 15.6 | 19.6 |

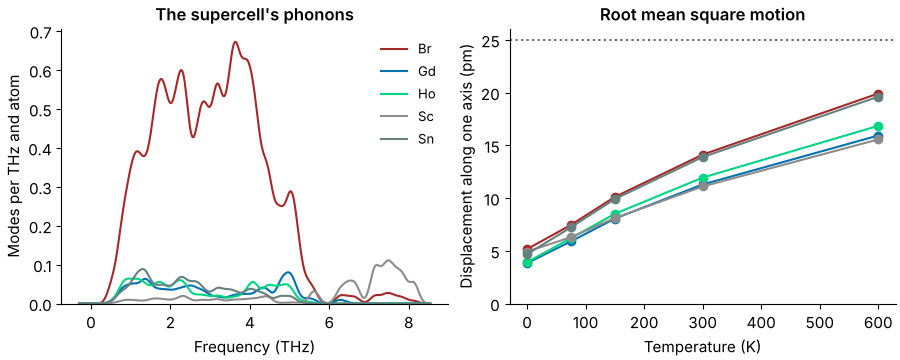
The phonons from which the supercell of 60 atoms is displaced, divided among the elements by their shares of each mode's kinetic energy (left), and each element's harmonic motion (right). Temperatures at which any element passes the dotted line aren't used.

Harmonic motion is taken as a guide only up to 25 pm, and the supercells are displaced as at 0, 300 and 600 K.

### The main supercell, of 60 atoms

At rest its 516 electrons fill 272 and 244 bands in the two spins. VASP's settings, its cycles and its levels round the gap were:

```
ENCUT = 500
EDIFF = 1.8e-05
NBANDS = 338
ISMEAR = 0
SIGMA = 0.02
ISPIN = 2
NUPDOWN = 28
LDAU = True
LDAUL = -1 -1 -1 3 -1
LDAUU = 0.0 0.0 0.0 5.2 0.0
METAGGA = R2SCAN
LUSE_VDW = True
BPARAM = 11.95
CPARAM = 0.0093
ISYM = -1
```

```
       N       E                     dE             d eps       ncg     rms          rms(c)
DAV:   1     0.608911027509E+04    0.60891E+04   -0.18450E+05  7635   0.405E+03
DAV:   2     0.111134597651E+04   -0.49778E+04   -0.45014E+04  8280   0.127E+03
DAV:   3    -0.723932887307E+03   -0.18353E+04   -0.17293E+04  8280   0.469E+02
DAV:   4    -0.113745272605E+04   -0.41352E+03   -0.40180E+03  8040   0.254E+02
DAV:   5    -0.121628279297E+04   -0.78830E+02   -0.77898E+02  8280   0.113E+02
DAV:   6    -0.122905858936E+04   -0.12776E+02   -0.12621E+02  8280   0.571E+01    0.212E+02
DAV:   7    -0.112352327212E+04    0.10554E+03   -0.75211E+01  7455   0.664E+01    0.109E+02
DAV:   8    -0.112475993168E+04   -0.12367E+01   -0.28301E+01  8145   0.173E+01    0.109E+02
DAV:   9    -0.112475757695E+04    0.23547E-02   -0.51924E+00  8205   0.973E+00    0.104E+02
DAV:  10    -0.112333875882E+04    0.14188E+01   -0.41352E+00  7875   0.803E+00    0.474E+01
DAV:  11    -0.112384777013E+04   -0.50901E+00   -0.88029E+00  7830   0.935E+00    0.281E+01
DAV:  12    -0.112410309072E+04   -0.25532E+00   -0.24431E+00  7995   0.643E+00    0.128E+01
DAV:  13    -0.112413469238E+04   -0.31602E-01   -0.52007E-01  8205   0.294E+00    0.115E+01
DAV:  14    -0.112410830792E+04    0.26384E-01   -0.21815E-01  8100   0.163E+00    0.738E+00
DAV:  15    -0.112411186720E+04   -0.35593E-02   -0.96320E-02  8265   0.105E+00    0.782E+00
DAV:  16    -0.112411658076E+04   -0.47136E-02   -0.45842E-02  8280   0.731E-01    0.104E+01
DAV:  17    -0.112411673562E+04   -0.15486E-03   -0.82572E-02  7710   0.119E+00    0.142E+00
DAV:  18    -0.112412033075E+04   -0.35951E-02   -0.34227E-02  8280   0.562E-01    0.715E-01
DAV:  19    -0.112412195592E+04   -0.16252E-02   -0.15979E-02  8235   0.412E-01    0.470E-01
DAV:  20    -0.112412257757E+04   -0.62165E-03   -0.99912E-03  8280   0.333E-01    0.103E+00
DAV:  21    -0.112412316624E+04   -0.58867E-03   -0.65278E-03  8280   0.248E-01    0.532E-01
DAV:  22    -0.112412353447E+04   -0.36822E-03   -0.40937E-03  8280   0.191E-01    0.350E-01
DAV:  23    -0.112412378165E+04   -0.24718E-03   -0.27807E-03  8280   0.154E-01    0.185E-01
DAV:  24    -0.112412395847E+04   -0.17682E-03   -0.18833E-03  8220   0.127E-01    0.550E-02
DAV:  25    -0.112412408348E+04   -0.12501E-03   -0.12899E-03  7965   0.101E-01    0.413E-02
DAV:  26    -0.112412416638E+04   -0.82901E-04   -0.83885E-04  6750   0.821E-02    0.509E-02
DAV:  27    -0.112412421507E+04   -0.48689E-04   -0.54285E-04  5685   0.655E-02    0.253E-02
DAV:  28    -0.112412424814E+04   -0.33075E-04   -0.33537E-04  4770   0.550E-02    0.242E-02
DAV:  29    -0.112412426664E+04   -0.18501E-04   -0.21943E-04  4425   0.425E-02    0.827E-03
DAV:  30    -0.112412428028E+04   -0.13638E-04   -0.14373E-04  4200   0.382E-02
   1 F= -.11241243E+04 E0= -.11241243E+04  d E =-.561182E-67  mag=    28.0000
```

```
 spin component 1
 k-point     2 :       0.0000    0.0000    0.0000
  band No.  band energies     occupation
    267       0.1767      1.00000
    268       0.2000      1.00000
    269       0.3839      1.00000
    270       0.7392      1.00000
    271       1.0690      0.99907
    272       1.1163      0.40774
    273       3.1605      0.00000
    274       3.3181      0.00000
    275       3.4173      0.00000
    276       3.5462      0.00000
    277       3.5756      0.00000
    278       3.5898      0.00000
 spin component 1
 k-point     3 :      -0.5000   -0.5000   -0.5000
  band No.  band energies     occupation
    267       0.1300      1.00000
    268       0.2157      1.00000
    269       0.5574      1.00000
    270       0.6094      1.00000
    271       0.9363      1.00000
    272       0.9638      1.00000
    273       3.0534      0.00000
    274       3.3066      0.00000
    275       3.3270      0.00000
    276       3.5275      0.00000
    277       3.5380      0.00000
    278       3.5458      0.00000
```

In the supercell's zone the valence edge lies at Γ in spin 1, and the conduction edge at (−0.5, −0.5, −0.5) in spin 1. The gap at rest is 3.0534 − 1.1163 = 1.9371 eV, the energy is −1124.1243 eV, and the root mean square force 0.014 eV/Å.

Vibrations mix levels that are closer than a phonon's energy, which here reaches 34 meV. So each edge is followed as the mean of a group of levels, cut off at the widest spacing that starts within 35 meV of the edge and ends beyond 35 meV. That is one level for the valence edge, at 1.1163 eV, and one level for the conduction edge, at 3.0534 eV. Their separation at rest is 1.9371 eV, and its change is taken as the gap's shift.

#### Main supercell at 0 K

Pattern 1, forward: 35 cycles, energy −1123.4695 eV, root mean square force 0.226 eV/Å.

```
 spin component 1
 k-point     2 :       0.0000    0.0000    0.0000
  band No.  band energies     occupation
    267       0.2699      1.00000
    268       0.3279      1.00000
    269       0.4502      1.00000
    270       0.7761      1.00000
    271       1.1379      1.00000
    272       1.2717      0.00234
    273       3.2338      0.00000
    274       3.3552      0.00000
    275       3.4233      0.00000
    276       3.5670      0.00000
    277       3.5996      0.00000
    278       3.6355      0.00000
 spin component 1
 k-point     3 :      -0.5000   -0.5000   -0.5000
  band No.  band energies     occupation
    267       0.2568      1.00000
    268       0.3265      1.00000
    269       0.5732      1.00000
    270       0.6521      1.00000
    271       0.9983      1.00000
    272       1.1548      1.00000
    273       3.1223      0.00000
    274       3.3059      0.00000
    275       3.3605      0.00000
    276       3.5407      0.00000
    277       3.5617      0.00000
    278       3.5809      0.00000
```

Pattern 1, reversed: 36 cycles, energy −1123.4534 eV, root mean square force 0.232 eV/Å.

```
 spin component 1
 k-point     2 :       0.0000    0.0000    0.0000
  band No.  band energies     occupation
    267       0.2136      1.00000
    268       0.2585      1.00000
    269       0.3212      1.00000
    270       0.6416      1.00000
    271       1.0076      1.00000
    272       1.1517      0.00267
    273       3.0765      0.00000
    274       3.2587      0.00000
    275       3.4150      0.00000
    276       3.4701      0.00000
    277       3.5216      0.00000
    278       3.5468      0.00000
 spin component 1
 k-point     3 :      -0.5000   -0.5000   -0.5000
  band No.  band energies     occupation
    267       0.1757      1.00000
    268       0.2735      1.00000
    269       0.4153      1.00000
    270       0.5238      1.00000
    271       0.8952      1.00000
    272       1.0269      1.00000
    273       2.9759      0.00000
    274       3.2542      0.00000
    275       3.3293      0.00000
    276       3.4295      0.00000
    277       3.4954      0.00000
    278       3.5043      0.00000
```

Pattern 2, forward: 34 cycles, energy −1123.4640 eV, root mean square force 0.226 eV/Å.

```
 spin component 1
 k-point     2 :       0.0000    0.0000    0.0000
  band No.  band energies     occupation
    267       0.2420      1.00000
    268       0.2679      1.00000
    269       0.3494      1.00000
    270       0.6399      1.00000
    271       0.9428      1.00000
    272       1.1208      0.00000
    273       3.2953      0.00000
    274       3.4001      0.00000
    275       3.4873      0.00000
    276       3.5770      0.00000
    277       3.5932      0.00000
    278       3.6444      0.00000
 spin component 1
 k-point     3 :      -0.5000   -0.5000   -0.5000
  band No.  band energies     occupation
    267       0.2495      1.00000
    268       0.2925      1.00000
    269       0.4300      1.00000
    270       0.5643      1.00000
    271       0.7967      1.00000
    272       0.9824      0.99981
    273       3.1851      0.00000
    274       3.3741      0.00000
    275       3.3934      0.00000
    276       3.5557      0.00000
    277       3.5727      0.00000
    278       3.6044      0.00000
```

Pattern 2, reversed: 35 cycles, energy −1123.4652 eV, root mean square force 0.225 eV/Å.

```
 spin component 1
 k-point     2 :       0.0000    0.0000    0.0000
  band No.  band energies     occupation
    267       0.2936      1.00000
    268       0.3398      1.00000
    269       0.5037      1.00000
    270       0.8344      1.00000
    271       1.1078      1.00000
    272       1.2906      0.00001
    273       2.9578      0.00000
    274       3.1110      0.00000
    275       3.2633      0.00000
    276       3.3570      0.00000
    277       3.4283      0.00000
    278       3.4475      0.00000
 spin component 1
 k-point     3 :      -0.5000   -0.5000   -0.5000
  band No.  band energies     occupation
    267       0.2367      1.00000
    268       0.3543      1.00000
    269       0.6135      1.00000
    270       0.7718      1.00000
    271       0.9758      1.00000
    272       1.1617      1.00000
    273       2.8603      0.00000
    274       3.0961      0.00000
    275       3.2358      0.00000
    276       3.2674      0.00000
    277       3.3799      0.00000
    278       3.4228      0.00000
```

Pattern 3, forward: 34 cycles, energy −1123.4510 eV, root mean square force 0.224 eV/Å.

```
 spin component 1
 k-point     2 :       0.0000    0.0000    0.0000
  band No.  band energies     occupation
    267       0.2060      1.00000
    268       0.2566      1.00000
    269       0.4341      1.00000
    270       0.7886      1.00000
    271       1.0326      1.00000
    272       1.2177      0.00059
    273       3.1084      0.00000
    274       3.2673      0.00000
    275       3.4756      0.00000
    276       3.5036      0.00000
    277       3.5590      0.00000
    278       3.5704      0.00000
 spin component 1
 k-point     3 :      -0.5000   -0.5000   -0.5000
  band No.  band energies     occupation
    267       0.2014      1.00000
    268       0.2780      1.00000
    269       0.5356      1.00000
    270       0.7049      1.00000
    271       0.9136      1.00000
    272       1.0872      1.00000
    273       2.9997      0.00000
    274       3.2617      0.00000
    275       3.3699      0.00000
    276       3.4726      0.00000
    277       3.5107      0.00000
    278       3.5334      0.00000
```

Pattern 3, reversed: 34 cycles, energy −1123.4910 eV, root mean square force 0.212 eV/Å.

```
 spin component 1
 k-point     2 :       0.0000    0.0000    0.0000
  band No.  band energies     occupation
    267       0.2247      1.00000
    268       0.2372      1.00000
    269       0.3874      1.00000
    270       0.7528      1.00000
    271       0.9856      1.00000
    272       1.1716      0.00000
    273       3.2112      0.00000
    274       3.3451      0.00000
    275       3.3662      0.00000
    276       3.5016      0.00000
    277       3.5368      0.00000
    278       3.5882      0.00000
 spin component 1
 k-point     3 :      -0.5000   -0.5000   -0.5000
  band No.  band energies     occupation
    267       0.2274      1.00000
    268       0.2441      1.00000
    269       0.4931      1.00000
    270       0.6722      1.00000
    271       0.8289      1.00000
    272       1.0153      0.99866
    273       3.1054      0.00000
    274       3.2646      0.00000
    275       3.3437      0.00000
    276       3.4749      0.00000
    277       3.5115      0.00000
    278       3.5592      0.00000
```

| Pattern | Separation, forward (eV) | Reversed (eV) | Their mean (eV) | Less that at rest (meV) | Valence edge's shift (meV) | Conduction edge's shift (meV) |
| --- | --- | --- | --- | --- | --- | --- |
| 1 | 1.8506 | 1.8242 | 1.8374 | −99.7 | +95.4 | −4.3 |
| 2 | 2.0643 | 1.5697 | 1.8170 | −120.1 | +89.4 | −30.7 |
| 3 | 1.7820 | 1.9338 | 1.8579 | −79.2 | +78.3 | −0.8 |

The mean shift of the gap is −99.7 meV, with a standard error of 11.8 meV over the 3 patterns.

#### Main supercell at 300 K

Pattern 1, forward: 37 cycles, energy −1121.3707 eV, root mean square force 0.401 eV/Å.

```
 spin component 1
 k-point     2 :       0.0000    0.0000    0.0000
  band No.  band energies     occupation
    267       0.4752      1.00000
    268       0.5495      1.00000
    269       0.5872      1.00000
    270       0.8318      1.00000
    271       1.2950      1.00000
    272       1.4277      0.66143
    273       3.2740      0.00000
    274       3.3607      0.00000
    275       3.4181      0.00000
    276       3.5593      0.00000
    277       3.5872      0.00000
    278       3.6573      0.00000
 spin component 1
 k-point     3 :      -0.5000   -0.5000   -0.5000
  band No.  band energies     occupation
    267       0.4539      1.00000
    268       0.5171      1.00000
    269       0.5915      1.00000
    270       0.6778      1.00000
    271       1.1895      1.00000
    272       1.3382      1.00000
    273       3.1641      0.00000
    274       3.2820      0.00000
    275       3.3726      0.00000
    276       3.5227      0.00000
    277       3.5515      0.00000
    278       3.6114      0.00000
```

Pattern 1, reversed: 37 cycles, energy −1121.2796 eV, root mean square force 0.432 eV/Å.

```
 spin component 1
 k-point     2 :       0.0000    0.0000    0.0000
  band No.  band energies     occupation
    267       0.2952      1.00000
    268       0.3475      1.00000
    269       0.4289      1.00000
    270       0.5944      1.00000
    271       1.0599      1.00000
    272       1.2841      1.00000
    273       3.0365      0.00000
    274       3.2203      0.00000
    275       3.3823      0.00000
    276       3.3996      0.00000
    277       3.5072      0.00000
    278       3.5238      0.00000
 spin component 1
 k-point     3 :      -0.5000   -0.5000   -0.5000
  band No.  band energies     occupation
    267       0.2935      1.00000
    268       0.3381      1.00000
    269       0.3961      1.00000
    270       0.5201      1.00000
    271       0.9941      1.00000
    272       1.1740      1.00000
    273       2.9283      0.00000
    274       3.2151      0.00000
    275       3.3296      0.00000
    276       3.3578      0.00000
    277       3.4783      0.00000
    278       3.4950      0.00000
```

Pattern 2, forward: 36 cycles, energy −1121.4272 eV, root mean square force 0.413 eV/Å.

```
 spin component 1
 k-point     2 :       0.0000    0.0000    0.0000
  band No.  band energies     occupation
    267       0.3829      1.00000
    268       0.5494      1.00000
    269       0.5606      1.00000
    270       0.6263      1.00000
    271       0.8386      1.00000
    272       1.1532      1.00000
    273       3.3760      0.00000
    274       3.4469      0.00000
    275       3.5583      0.00000
    276       3.5929      0.00000
    277       3.6314      0.00000
    278       3.6885      0.00000
 spin component 1
 k-point     3 :      -0.5000   -0.5000   -0.5000
  band No.  band energies     occupation
    267       0.3913      1.00000
    268       0.5350      1.00000
    269       0.5913      1.00000
    270       0.6290      1.00000
    271       0.6947      1.00000
    272       1.0133      1.00000
    273       3.2792      0.00000
    274       3.4236      0.00000
    275       3.4476      0.00000
    276       3.5664      0.00000
    277       3.6215      0.00000
    278       3.6395      0.00000
```

Pattern 2, reversed: 36 cycles, energy −1121.3208 eV, root mean square force 0.424 eV/Å.

```
 spin component 1
 k-point     2 :       0.0000    0.0000    0.0000
  band No.  band energies     occupation
    267       0.5046      1.00000
    268       0.5530      1.00000
    269       0.7425      1.00000
    270       0.9435      1.00000
    271       1.2362      1.00000
    272       1.5567      0.70783
    273       2.7927      0.00000
    274       2.9007      0.00000
    275       3.0146      0.00000
    276       3.2612      0.00000
    277       3.2968      0.00000
    278       3.3401      0.00000
 spin component 1
 k-point     3 :      -0.5000   -0.5000   -0.5000
  band No.  band energies     occupation
    267       0.4575      1.00000
    268       0.5398      1.00000
    269       0.8095      1.00000
    270       0.9280      1.00000
    271       1.1240      1.00000
    272       1.4804      1.00000
    273       2.7052      0.00000
    274       2.8682      0.00000
    275       3.0014      0.00000
    276       3.1830      0.00000
    277       3.2660      0.00000
    278       3.3002      0.00000
```

Pattern 3, forward: 36 cycles, energy −1120.9217 eV, root mean square force 0.451 eV/Å.

```
 spin component 1
 k-point     2 :       0.0000    0.0000    0.0000
  band No.  band energies     occupation
    267       0.3844      1.00000
    268       0.3947      1.00000
    269       0.5870      1.00000
    270       0.9314      1.00000
    271       1.0590      1.00000
    272       1.3643      0.00000
    273       3.0900      0.00000
    274       3.2527      0.00000
    275       3.4437      0.00000
    276       3.4612      0.00000
    277       3.5001      0.00000
    278       3.5168      0.00000
 spin component 1
 k-point     3 :      -0.5000   -0.5000   -0.5000
  band No.  band energies     occupation
    267       0.3337      1.00000
    268       0.4629      1.00000
    269       0.6143      1.00000
    270       0.8928      1.00000
    271       0.9514      1.00000
    272       1.2417      0.81544
    273       2.9722      0.00000
    274       3.2460      0.00000
    275       3.3422      0.00000
    276       3.4278      0.00000
    277       3.4779      0.00000
    278       3.4953      0.00000
```

Pattern 3, reversed: 35 cycles, energy −1121.5033 eV, root mean square force 0.372 eV/Å.

```
 spin component 1
 k-point     2 :       0.0000    0.0000    0.0000
  band No.  band energies     occupation
    267       0.3422      1.00000
    268       0.4111      1.00000
    269       0.4928      1.00000
    270       0.8038      1.00000
    271       0.9272      1.00000
    272       1.2702      0.45676
    273       3.2425      0.00000
    274       3.3624      0.00000
    275       3.3878      0.00000
    276       3.4855      0.00000
    277       3.5497      0.00000
    278       3.5858      0.00000
 spin component 1
 k-point     3 :      -0.5000   -0.5000   -0.5000
  band No.  band energies     occupation
    267       0.3631      1.00000
    268       0.4245      1.00000
    269       0.4660      1.00000
    270       0.7533      1.00000
    271       0.7766      1.00000
    272       1.1231      1.00000
    273       3.1596      0.00000
    274       3.2702      0.00000
    275       3.3638      0.00000
    276       3.4687      0.00000
    277       3.5264      0.00000
    278       3.5704      0.00000
```

| Pattern | Separation, forward (eV) | Reversed (eV) | Their mean (eV) | Less that at rest (meV) | Valence edge's shift (meV) | Conduction edge's shift (meV) |
| --- | --- | --- | --- | --- | --- | --- |
| 1 | 1.7364 | 1.6442 | 1.6903 | −246.8 | +239.6 | −7.2 |
| 2 | 2.1260 | 1.1485 | 1.6372 | −299.8 | +238.7 | −61.2 |
| 3 | 1.6079 | 1.8894 | 1.7487 | −188.4 | +200.9 | +12.5 |

The mean shift of the gap is −245.0 meV, with a standard error of 32.2 meV over the 3 patterns.

#### Main supercell at 600 K

Pattern 1, forward: 37 cycles, energy −1118.5678 eV, root mean square force 0.583 eV/Å.

```
 spin component 1
 k-point     2 :       0.0000    0.0000    0.0000
  band No.  band energies     occupation
    267       0.6293      1.00000
    268       0.7266      1.00000
    269       0.8555      1.00000
    270       0.9927      1.00000
    271       1.4503      1.00000
    272       1.5850      1.00000
    273       3.3145      0.00000
    274       3.3620      0.00000
    275       3.4255      0.00000
    276       3.5624      0.00000
    277       3.6077      0.00000
    278       3.6827      0.00000
 spin component 1
 k-point     3 :      -0.5000   -0.5000   -0.5000
  band No.  band energies     occupation
    267       0.6471      1.00000
    268       0.6955      1.00000
    269       0.7268      1.00000
    270       0.8475      1.00000
    271       1.3827      1.00000
    272       1.4975      1.00000
    273       3.2027      0.00000
    274       3.2752      0.00000
    275       3.3856      0.00000
    276       3.5309      0.00000
    277       3.5545      0.00000
    278       3.6480      0.00000
```

Pattern 1, reversed: 38 cycles, energy −1118.3441 eV, root mean square force 0.638 eV/Å.

```
 spin component 1
 k-point     2 :       0.0000    0.0000    0.0000
  band No.  band energies     occupation
    267       0.4497      1.00000
    268       0.4899      1.00000
    269       0.5450      1.00000
    270       0.6601      1.00000
    271       1.1354      1.00000
    272       1.4160      0.74672
    273       2.9904      0.00000
    274       3.1738      0.00000
    275       3.3073      0.00000
    276       3.3753      0.00000
    277       3.4792      0.00000
    278       3.5086      0.00000
 spin component 1
 k-point     3 :      -0.5000   -0.5000   -0.5000
  band No.  band energies     occupation
    267       0.3795      1.00000
    268       0.4472      1.00000
    269       0.4951      1.00000
    270       0.6231      1.00000
    271       1.1027      1.00000
    272       1.3207      1.00000
    273       2.8805      0.00000
    274       3.1664      0.00000
    275       3.2825      0.00000
    276       3.3318      0.00000
    277       3.4494      0.00000
    278       3.4878      0.00000
```

Pattern 2, forward: 36 cycles, energy −1118.7932 eV, root mean square force 0.618 eV/Å.

```
 spin component 1
 k-point     2 :       0.0000    0.0000    0.0000
  band No.  band energies     occupation
    267       0.4708      1.00000
    268       0.5830      1.00000
    269       0.7694      1.00000
    270       0.8582      1.00000
    271       0.9450      1.00000
    272       1.2135      0.00083
    273       3.4183      0.00000
    274       3.4715      0.00000
    275       3.5612      0.00000
    276       3.6199      0.00000
    277       3.6547      0.00000
    278       3.6689      0.00000
 spin component 1
 k-point     3 :      -0.5000   -0.5000   -0.5000
  band No.  band energies     occupation
    267       0.4580      1.00000
    268       0.6178      1.00000
    269       0.6705      1.00000
    270       0.8608      1.00000
    271       0.9257      1.00000
    272       1.0802      1.00000
    273       3.3384      0.00000
    274       3.4515      0.00000
    275       3.4739      0.00000
    276       3.5657      0.00000
    277       3.6160      0.00000
    278       3.6334      0.00000
```

Pattern 2, reversed: 36 cycles, energy −1118.5245 eV, root mean square force 0.630 eV/Å.

```
 spin component 1
 k-point     2 :       0.0000    0.0000    0.0000
  band No.  band energies     occupation
    267       0.7030      1.00000
    268       0.7715      1.00000
    269       0.9349      1.00000
    270       1.0521      1.00000
    271       1.3901      1.00000
    272       1.7770      1.00000
    273       2.6287      0.00000
    274       2.6901      0.00000
    275       2.7986      0.00000
    276       3.1896      0.00000
    277       3.2077      0.00000
    278       3.2615      0.00000
 spin component 1
 k-point     3 :      -0.5000   -0.5000   -0.5000
  band No.  band energies     occupation
    267       0.6387      1.00000
    268       0.7268      1.00000
    269       0.9843      1.00000
    270       1.0907      1.00000
    271       1.3010      1.00000
    272       1.7343      1.00000
    273       2.5514      0.00000
    274       2.6453      0.00000
    275       2.7915      0.00000
    276       3.1374      0.00000
    277       3.1729      0.00000
    278       3.2063      0.00000
```

Pattern 3, forward: 36 cycles, energy −1117.2155 eV, root mean square force 0.716 eV/Å.

```
 spin component 1
 k-point     2 :       0.0000    0.0000    0.0000
  band No.  band energies     occupation
    267       0.5953      1.00000
    268       0.6328      1.00000
    269       0.7491      1.00000
    270       1.0734      1.00000
    271       1.0907      1.00000
    272       1.5049      0.00000
    273       3.0745      0.00000
    274       3.2245      0.00000
    275       3.4041      0.00000
    276       3.4323      0.00000
    277       3.4520      0.00000
    278       3.4861      0.00000
 spin component 1
 k-point     3 :      -0.5000   -0.5000   -0.5000
  band No.  band energies     occupation
    267       0.6011      1.00000
    268       0.6804      1.00000
    269       0.7244      1.00000
    270       0.9891      1.00000
    271       1.0546      1.00000
    272       1.3989      0.97902
    273       2.9504      0.00000
    274       3.2202      0.00000
    275       3.3273      0.00000
    276       3.3877      0.00000
    277       3.4358      0.00000
    278       3.4696      0.00000
```

Pattern 3, reversed: 36 cycles, energy −1118.9442 eV, root mean square force 0.536 eV/Å.

```
 spin component 1
 k-point     2 :       0.0000    0.0000    0.0000
  band No.  band energies     occupation
    267       0.5309      1.00000
    268       0.5789      1.00000
    269       0.6950      1.00000
    270       0.8669      1.00000
    271       0.9018      1.00000
    272       1.3906      1.00000
    273       3.2757      0.00000
    274       3.3452      0.00000
    275       3.3862      0.00000
    276       3.4499      0.00000
    277       3.5663      0.00000
    278       3.5914      0.00000
 spin component 1
 k-point     3 :      -0.5000   -0.5000   -0.5000
  band No.  band energies     occupation
    267       0.4903      1.00000
    268       0.5531      1.00000
    269       0.6187      1.00000
    270       0.7450      1.00000
    271       0.8504      1.00000
    272       1.2542      1.00000
    273       3.2109      0.00000
    274       3.2558      0.00000
    275       3.3509      0.00000
    276       3.4508      0.00000
    277       3.5408      0.00000
    278       3.5884      0.00000
```

| Pattern | Separation, forward (eV) | Reversed (eV) | Their mean (eV) | Less that at rest (meV) | Valence edge's shift (meV) | Conduction edge's shift (meV) |
| --- | --- | --- | --- | --- | --- | --- |
| 1 | 1.6177 | 1.4645 | 1.5411 | −396.0 | +384.2 | −11.8 |
| 2 | 2.1249 | 0.7744 | 1.4497 | −487.4 | +378.9 | −108.5 |
| 3 | 1.4455 | 1.8203 | 1.6329 | −304.2 | +331.5 | +27.3 |

The mean shift of the gap is −395.9 meV, with a standard error of 52.9 meV over the 3 patterns.

### Wider groups of levels

Displacements also make the edge's levels repel those a little further out. That narrows the gap in the real crystal too, but a supercell holds only a few of those levels, and one that happens to lie close can push far too hard. In a flat band the outermost level is also just that of the site which the displacements favour most. The mean of a wider group, cut off at the widest spacing between 0.15 and 0.35 eV from the edge, has none of these effects among its own levels, real or not, though it keeps those with deeper ones, and may take in other bands that move differently. Its difference from the edge's own shift is counted as an error. In the main supercell the wide groups have 2 and 1 of the valence and conduction levels, whose means lie 1.9607 eV apart at rest.

| Supercell | T (K) | Pattern | Separation, forward (eV) | Reversed (eV) | Their mean less that at rest (meV) |
| --- | --- | --- | --- | --- | --- |
| Main | 0 | 1 | 1.9175 | 1.8963 | −53.9 |
| Main | 0 | 2 | 2.1533 | 1.6611 | −53.5 |
| Main | 0 | 3 | 1.8745 | 2.0268 | −10.1 |
| Main | 300 | 1 | 1.8028 | 1.7563 | −181.2 |
| Main | 300 | 2 | 2.2833 | 1.3088 | −164.7 |
| Main | 300 | 3 | 1.7605 | 2.0609 | −50.0 |
| Main | 600 | 1 | 1.6851 | 1.6048 | −315.8 |
| Main | 600 | 2 | 2.2591 | 0.9679 | −347.2 |
| Main | 600 | 3 | 1.6526 | 2.0647 | −102.1 |

### The amplitudes against DFT's forces

The displaced supercells also test the amplitudes. DFT's forces F do the work W = −F·u against the displacements u, which for harmonic motion is twice the energy E above rest. So 2E − W/2 is the quadratic part of DFT's energy, which should equal the potential's harmonic energy, and W/2 − E is the quartic part.

| T (K) | Pattern | Potential's harmonic energy (eV) | E, mean of the pair (eV) | W, mean of the pair (eV) | Quadratic part (eV) | Quartic part (eV) |
| --- | --- | --- | --- | --- | --- | --- |
| 0 | 1 | 0.581 | 0.663 | 1.329 | 0.661 | 0.002 |
| 0 | 2 | 0.581 | 0.660 | 1.324 | 0.658 | 0.002 |
| 0 | 3 | 0.581 | 0.653 | 1.314 | 0.650 | 0.003 |
| 300 | 1 | 2.349 | 2.799 | 5.775 | 2.711 | 0.088 |
| 300 | 2 | 2.349 | 2.750 | 5.570 | 2.716 | 0.034 |
| 300 | 3 | 2.349 | 2.912 | 6.129 | 2.759 | 0.153 |
| 600 | 1 | 4.607 | 5.668 | 12.037 | 5.318 | 0.350 |
| 600 | 2 | 4.607 | 5.465 | 11.208 | 5.327 | 0.139 |
| 600 | 3 | 4.607 | 6.044 | 13.458 | 5.360 | 0.684 |

The mean work over twice the potential's mean harmonic energy is r = 1.138 at 0 K, r = 1.240 at 300 K and r = 1.328 at 600 K. A ratio above 1, from either part, means that DFT's own amplitudes would be smaller. Their squares, and with them the shift, go as 1/√r at 0 K and nearer to 1/r when warm.

### Polar waves longer than the supercell

A periodic supercell holds no wave longer than itself, and so misses the long-range field of those longitudinal optical phonons, which binds a free electron and a free hole. That part is added by Fröhlich's model, to lowest order, over a sphere of wave vectors with the volume of the supercell's zone. Its radius is q = (6π²/1851)^(1/3) = 0.3174 Å⁻¹. A phonon of energy ħω and strength s moves an edge of mass m into the gap by s (e²k/π) [(n + 1) arctan(q/k) + (n/2) ln|(q − k)/(q + k)|], where k = √(2mω/ħ), n is its Bose occupation and e² = 14.400 eV Å. The second term, for absorption, works against the first, so this part need not grow on warming. Its singularity at q = k is rounded off over a tenth of k.

The phonons and strengths are the poles of the inverse of the direction-averaged permittivity, from this structure's Born charges, modes at Γ and electronic permittivity, ε∞ = 4.001. Those three are taken from the calculation of the permittivity and Born charges, by perturbation theory and finite displacements. The strengths add up to 0.1593, which is 1/ε∞ less the inverse of the static permittivity. The bands' curvatures are second differences of VASP's r²SCAN levels in the relaxed structure, at each edge and 0.05 Å⁻¹ to either side of it:

| Inverse mass (1/mₑ) | Along x | Along y | Along z |
| --- | --- | --- | --- |
| Holes | 0.367 | 1.743 | 0.052 |
| Electrons | 0.115 | 0.346 | 0.000 |

The masses are the inverses of these, and are capped at 50 electron masses. An inverse mass under 0.1 means that the level moves by under 1 meV over that step, or the wrong way, so it shows little more than that the band is flat there. The formula is averaged over 400 directions d, along each of which the inverse mass is the sum of d²/m over x, y and z. Those masses are from a run without a U that started from parallel spins, and the permittivity has its own calculation's spin order and U, so they need not be of the supercell's electronic state.

| Phonon (meV) | Strength s | Hole at 0 K (meV) | Electron at 0 K (meV) | Hole at 300 K (meV) | Electron at 300 K (meV) | Hole at 600 K (meV) | Electron at 600 K (meV) |
| --- | --- | --- | --- | --- | --- | --- | --- |
| 3.88 | 0.0003 | 0.1 | 0.2 | 0.6 | 0.8 | 1.1 | 1.6 |
| 4.04 | 0.0002 | 0.1 | 0.1 | 0.4 | 0.6 | 0.8 | 1.2 |
| 4.14 | 0.0005 | 0.2 | 0.3 | 1.0 | 1.5 | 1.8 | 2.7 |
| 4.19 | 0.0005 | 0.2 | 0.3 | 1.0 | 1.5 | 1.9 | 2.8 |
| 4.54 | 0.0012 | 0.4 | 0.7 | 2.2 | 3.2 | 4.1 | 6.0 |
| 5.41 | 0.0002 | 0.1 | 0.1 | 0.3 | 0.5 | 0.6 | 0.8 |
| 5.49 | 0.0002 | 0.1 | 0.1 | 0.4 | 0.5 | 0.7 | 1.0 |
| 5.74 | 0.0002 | 0.1 | 0.1 | 0.3 | 0.4 | 0.6 | 0.8 |
| 5.86 | 0.0002 | 0.1 | 0.1 | 0.2 | 0.3 | 0.4 | 0.6 |
| 5.89 | 0.0002 | 0.1 | 0.1 | 0.4 | 0.5 | 0.7 | 0.9 |
| 5.99 | 0.0003 | 0.1 | 0.2 | 0.4 | 0.5 | 0.7 | 1.0 |
| 6.47 | 0.0001 | 0.1 | 0.1 | 0.2 | 0.3 | 0.4 | 0.5 |
| 6.59 | 0.0004 | 0.1 | 0.3 | 0.6 | 0.8 | 1.0 | 1.4 |
| 6.68 | 0.0002 | 0.1 | 0.1 | 0.3 | 0.3 | 0.5 | 0.6 |
| 6.80 | 0.0006 | 0.2 | 0.4 | 0.9 | 1.2 | 1.7 | 2.2 |
| 6.92 | 0.0013 | 0.5 | 0.9 | 1.8 | 2.4 | 3.3 | 4.3 |
| 7.15 | 0.0003 | 0.1 | 0.2 | 0.5 | 0.6 | 0.9 | 1.1 |
| 7.32 | 0.0002 | 0.1 | 0.2 | 0.3 | 0.4 | 0.6 | 0.7 |
| 7.36 | 0.0002 | 0.1 | 0.2 | 0.3 | 0.4 | 0.6 | 0.7 |
| 7.98 | 0.0001 | 0.0 | 0.1 | 0.2 | 0.2 | 0.3 | 0.3 |
| 8.14 | 0.0002 | 0.1 | 0.2 | 0.3 | 0.4 | 0.6 | 0.7 |
| 8.69 | 0.0002 | 0.1 | 0.1 | 0.2 | 0.3 | 0.4 | 0.5 |
| 8.74 | 0.0001 | 0.0 | 0.1 | 0.1 | 0.2 | 0.2 | 0.3 |
| 8.94 | 0.0025 | 1.1 | 1.8 | 3.1 | 3.9 | 5.6 | 6.5 |
| 9.03 | 0.0001 | 0.0 | 0.1 | 0.1 | 0.2 | 0.3 | 0.3 |
| 9.09 | 0.0005 | 0.2 | 0.4 | 0.6 | 0.8 | 1.1 | 1.2 |
| 9.42 | 0.0001 | 0.1 | 0.1 | 0.1 | 0.2 | 0.3 | 0.3 |
| 10.21 | 0.0001 | 0.0 | 0.1 | 0.1 | 0.1 | 0.2 | 0.2 |
| 10.62 | 0.0002 | 0.1 | 0.2 | 0.3 | 0.3 | 0.5 | 0.5 |
| 10.68 | 0.0005 | 0.2 | 0.4 | 0.6 | 0.7 | 1.0 | 1.1 |
| 10.83 | 0.0016 | 0.7 | 1.2 | 1.8 | 2.2 | 3.2 | 3.4 |
| 11.32 | 0.0002 | 0.1 | 0.1 | 0.2 | 0.2 | 0.3 | 0.3 |
| 11.47 | 0.0047 | 2.2 | 3.7 | 5.2 | 6.2 | 8.9 | 9.3 |
| 11.68 | 0.0065 | 3.1 | 5.1 | 7.1 | 8.4 | 12.2 | 12.6 |
| 11.79 | 0.0010 | 0.5 | 0.8 | 1.1 | 1.3 | 1.8 | 1.9 |
| 12.02 | 0.0003 | 0.1 | 0.2 | 0.3 | 0.4 | 0.5 | 0.5 |
| 12.12 | 0.0003 | 0.1 | 0.2 | 0.3 | 0.3 | 0.5 | 0.5 |
| 12.29 | 0.0002 | 0.1 | 0.1 | 0.2 | 0.2 | 0.3 | 0.3 |
| 12.38 | 0.0004 | 0.2 | 0.3 | 0.4 | 0.5 | 0.7 | 0.7 |
| 12.50 | 0.0003 | 0.1 | 0.2 | 0.3 | 0.3 | 0.5 | 0.5 |
| 12.56 | 0.0002 | 0.1 | 0.2 | 0.3 | 0.3 | 0.4 | 0.4 |
| 12.63 | 0.0002 | 0.1 | 0.2 | 0.2 | 0.3 | 0.4 | 0.4 |
| 12.72 | 0.0002 | 0.1 | 0.1 | 0.2 | 0.2 | 0.3 | 0.3 |
| 12.80 | 0.0004 | 0.2 | 0.3 | 0.4 | 0.5 | 0.8 | 0.8 |
| 12.90 | 0.0001 | 0.0 | 0.1 | 0.1 | 0.1 | 0.2 | 0.2 |
| 12.97 | 0.0002 | 0.1 | 0.2 | 0.2 | 0.3 | 0.4 | 0.4 |
| 13.17 | 0.0007 | 0.3 | 0.6 | 0.7 | 0.8 | 1.2 | 1.2 |
| 13.53 | 0.0010 | 0.5 | 0.8 | 1.0 | 1.1 | 1.7 | 1.6 |
| 13.89 | 0.0011 | 0.6 | 0.9 | 1.1 | 1.3 | 1.8 | 1.8 |
| 13.93 | 0.0006 | 0.3 | 0.5 | 0.6 | 0.7 | 1.0 | 1.0 |
| 14.32 | 0.0008 | 0.4 | 0.6 | 0.8 | 0.9 | 1.3 | 1.2 |
| 14.56 | 0.0005 | 0.3 | 0.4 | 0.5 | 0.6 | 0.8 | 0.8 |
| 14.62 | 0.0005 | 0.2 | 0.4 | 0.5 | 0.5 | 0.8 | 0.7 |
| 14.81 | 0.0011 | 0.6 | 0.9 | 1.1 | 1.3 | 1.8 | 1.7 |
| 15.22 | 0.0004 | 0.2 | 0.3 | 0.4 | 0.4 | 0.6 | 0.6 |
| 15.37 | 0.0002 | 0.1 | 0.2 | 0.2 | 0.2 | 0.3 | 0.3 |
| 15.68 | 0.0006 | 0.3 | 0.5 | 0.6 | 0.7 | 1.0 | 0.9 |
| 15.79 | 0.0004 | 0.2 | 0.4 | 0.4 | 0.5 | 0.7 | 0.6 |
| 15.89 | 0.0016 | 0.8 | 1.4 | 1.5 | 1.7 | 2.4 | 2.2 |
| 15.95 | 0.0003 | 0.2 | 0.3 | 0.3 | 0.3 | 0.5 | 0.4 |
| 16.30 | 0.0001 | 0.1 | 0.1 | 0.1 | 0.1 | 0.2 | 0.2 |
| 16.39 | 0.0001 | 0.1 | 0.1 | 0.1 | 0.2 | 0.2 | 0.2 |
| 16.59 | 0.0002 | 0.1 | 0.2 | 0.2 | 0.2 | 0.3 | 0.3 |
| 16.82 | 0.0002 | 0.1 | 0.2 | 0.2 | 0.3 | 0.4 | 0.3 |
| 16.89 | 0.0003 | 0.2 | 0.3 | 0.3 | 0.3 | 0.5 | 0.4 |
| 17.07 | 0.0013 | 0.7 | 1.1 | 1.2 | 1.4 | 1.9 | 1.7 |
| 17.34 | 0.0003 | 0.2 | 0.3 | 0.3 | 0.3 | 0.4 | 0.4 |
| 17.61 | 0.0002 | 0.1 | 0.2 | 0.2 | 0.2 | 0.3 | 0.2 |
| 18.00 | 0.0001 | 0.1 | 0.1 | 0.1 | 0.1 | 0.2 | 0.2 |
| 18.04 | 0.0002 | 0.1 | 0.2 | 0.2 | 0.2 | 0.3 | 0.3 |
| 18.32 | 0.0005 | 0.3 | 0.4 | 0.5 | 0.5 | 0.7 | 0.6 |
| 19.05 | 0.0009 | 0.5 | 0.8 | 0.8 | 0.9 | 1.2 | 1.0 |
| 19.34 | 0.0005 | 0.3 | 0.4 | 0.4 | 0.5 | 0.6 | 0.6 |
| 19.44 | 0.0002 | 0.1 | 0.2 | 0.2 | 0.2 | 0.3 | 0.2 |
| 19.93 | 0.0004 | 0.2 | 0.3 | 0.3 | 0.4 | 0.5 | 0.4 |
| 20.00 | 0.0021 | 1.2 | 2.0 | 1.9 | 2.2 | 2.9 | 2.5 |
| 20.10 | 0.0008 | 0.5 | 0.8 | 0.7 | 0.8 | 1.1 | 0.9 |
| 20.25 | 0.0048 | 2.8 | 4.4 | 4.2 | 4.8 | 6.4 | 5.4 |
| 20.33 | 0.0046 | 2.7 | 4.2 | 4.1 | 4.6 | 6.2 | 5.2 |
| 20.73 | 0.0056 | 3.3 | 5.1 | 4.9 | 5.6 | 7.3 | 6.2 |
| 20.79 | 0.0003 | 0.2 | 0.3 | 0.3 | 0.3 | 0.4 | 0.4 |
| 20.99 | 0.0001 | 0.1 | 0.1 | 0.1 | 0.1 | 0.1 | 0.1 |
| 21.15 | 0.0005 | 0.3 | 0.5 | 0.5 | 0.5 | 0.7 | 0.6 |
| 21.32 | 0.0010 | 0.6 | 1.0 | 0.9 | 1.0 | 1.3 | 1.1 |
| 21.46 | 0.0004 | 0.2 | 0.3 | 0.3 | 0.4 | 0.5 | 0.4 |
| 21.96 | 0.0006 | 0.3 | 0.5 | 0.5 | 0.6 | 0.7 | 0.6 |
| 22.16 | 0.0030 | 1.8 | 2.8 | 2.6 | 2.9 | 3.8 | 3.1 |
| 22.30 | 0.0001 | 0.1 | 0.1 | 0.1 | 0.1 | 0.2 | 0.1 |
| 22.35 | 0.0004 | 0.2 | 0.4 | 0.3 | 0.4 | 0.5 | 0.4 |
| 22.80 | 0.0157 | 9.6 | 14.8 | 13.5 | 15.3 | 19.7 | 16.1 |
| 22.90 | 0.0065 | 4.0 | 6.1 | 5.6 | 6.3 | 8.1 | 6.6 |
| 23.40 | 0.0029 | 1.8 | 2.8 | 2.5 | 2.9 | 3.6 | 3.0 |
| 23.80 | 0.0011 | 0.7 | 1.1 | 1.0 | 1.1 | 1.4 | 1.1 |
| 24.10 | 0.0050 | 3.1 | 4.8 | 4.2 | 4.8 | 6.0 | 4.9 |
| 24.43 | 0.0049 | 3.1 | 4.7 | 4.1 | 4.7 | 5.9 | 4.8 |
| 27.54 | 0.0080 | 5.2 | 7.9 | 6.6 | 7.6 | 9.1 | 7.2 |
| 29.41 | 0.0007 | 0.5 | 0.7 | 0.6 | 0.7 | 0.8 | 0.6 |
| 29.60 | 0.0006 | 0.4 | 0.6 | 0.5 | 0.6 | 0.6 | 0.5 |
| 29.79 | 0.0027 | 1.8 | 2.7 | 2.2 | 2.6 | 3.0 | 2.4 |
| 30.82 | 0.0025 | 1.7 | 2.5 | 2.0 | 2.4 | 2.7 | 2.1 |
| 31.89 | 0.0059 | 4.1 | 6.1 | 4.9 | 5.7 | 6.3 | 5.0 |
| 32.40 | 0.0039 | 2.7 | 4.0 | 3.2 | 3.7 | 4.1 | 3.2 |
| 33.33 | 0.0006 | 0.4 | 0.6 | 0.5 | 0.6 | 0.6 | 0.5 |
| 33.95 | 0.0072 | 5.1 | 7.5 | 5.9 | 7.0 | 7.6 | 6.0 |
| 34.36 | 0.0223 | 15.6 | 23.2 | 18.2 | 21.5 | 23.1 | 18.3 |
| Sum | 0.1593 | 94.7 | 146.9 | 147.9 | 174.7 | 222.6 | 206.4 |

Both edges move into the gap, so its shift is minus their sum. A band isn't parabolic over the whole sphere, so the sum is repeated with every mass halved and doubled, and the larger change is its error bar.

| T (K) | Shift of the gap (meV) | With the masses halved | Doubled | Error bar |
| --- | --- | --- | --- | --- |
| 0 | −241.6 | −193.5 | −291.0 | 49.4 |
| 300 | −322.6 | −293.9 | −321.4 | 28.7 |
| 600 | −429.0 | −433.5 | −350.6 | 78.4 |

Fröhlich's coupling constant, the sum of s e²k/2ħω averaged over directions, is 6.12 for holes and 12.13 for electrons with these masses. The carriers' calculation uses its own bands' thermally averaged masses and one effective phonon, so its constants differ.

### Thermal expansion

The supercells keep the static lattice. In the calculation of compression and biaxial strain, VASP's relaxations under pressure changed this polymorph's gap by dE/d ln V = 2.06 eV. The calculation of thermal expansion and heat capacity works to first order in the phonons' Grüneisen tensors, in the structure search's learned potential, which isn't PET-MAD. It gave the volume's expansion coefficient, in 10⁻⁶/K, as 61.5 at 100 K, 68.7 at 200 K, 70.3 at 300 K, 70.9 at 400 K and 71.4 at 600 K. That is joined by straight lines from zero at 0 K and integrated. This leaves out the expansion by zero-point motion, and takes the cell to swell in the shape in which it shrinks under pressure.

| T (K) | ΔV/V | Shift of the gap (meV) |
| --- | --- | --- |
| 300 | 0.01653 | 2.06 eV × 0.01653 = +34.1 |
| 600 | 0.03782 | 2.06 eV × 0.03782 = +77.9 |

### Error bars and the sum

The sampling error is the standard error over the patterns. The error from the choice of levels is the difference from the wide groups' mean shifts, of −39.2 meV at 0 K, −132.0 meV at 300 K and −255.1 meV at 600 K. The error from the amplitudes is the shift times |1/√r − 1| at 0 K, and times |1/r − 1| above.

| T (K) | Sampling (meV) | Choice of levels (meV) | Supercell's size, by the wider groups (meV) | Amplitudes (meV) | In quadrature (meV) | DFT's restoring work over the harmonic one |
| --- | --- | --- | --- | --- | --- | --- |
| 0 | 11.8 | 60.5 | not tested | 6.2 | 62.0 | 1.14 |
| 300 | 32.2 | 113.0 | not tested | 47.4 | 126.7 | 1.24 |
| 600 | 52.9 | 140.8 | not tested | 97.8 | 179.4 | 1.33 |

The parts add up as follows, and their bars in quadrature.

| T (K) | In the supercell (meV) | By longer polar waves (meV) | By expansion (meV) | In all (meV) |
| --- | --- | --- | --- | --- |
| 0 | −100 ± 62 | −242 ± 49 | 0 | −342 ± 79 |
| 300 | −245 ± 127 | −323 ± 29 | +34 | −534 ± 130 |
| 600 | −396 ± 179 | −429 ± 78 | +78 | −747 ± 196 |

Between 300 and 600 K the slope is (−747 − (−534))/300 = −0.710 meV/K. The patterns' own slopes in the supercell are −0.497, −0.625 and −0.386 meV/K, with a standard error of 0.069. The errors from the levels, the size and the amplitudes change between those temperatures by 0.093, 0.000 and 0.168 meV/K, and all four in quadrature give ±0.204 meV/K.

If one phonon of energy E did it all, the supercell's shift would be A coth(E/2kT). A least-squares fit to the three temperatures gives A = −106.7 meV and E = 27.7 meV, and misses by at most 26.9 meV. Fitted one at a time, the patterns give 27.7, 27.0 and 28.6 meV, a standard error of 0.5. Fitted in the same way, the wider groups of levels give 16.0. The supercell's mean phonon has 13.1 meV.

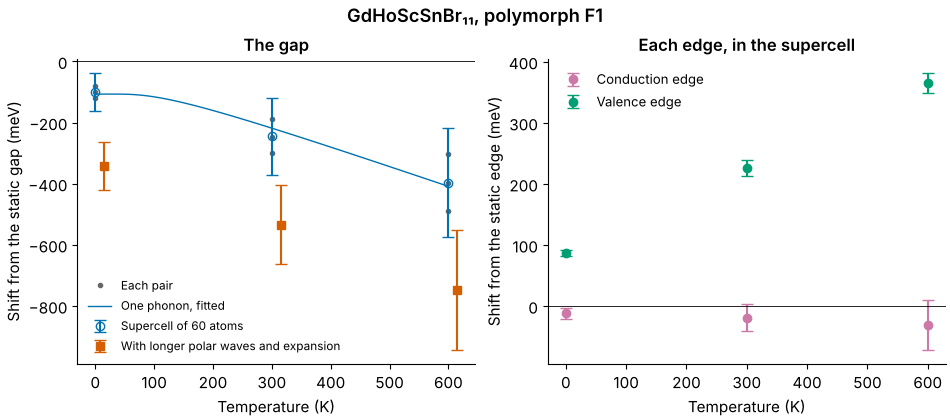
The gap's shift from its value with the atoms at rest, with its error bars (left), and each edge's shift in the main supercell, with its standard error (right). Points of one temperature are set a little apart.

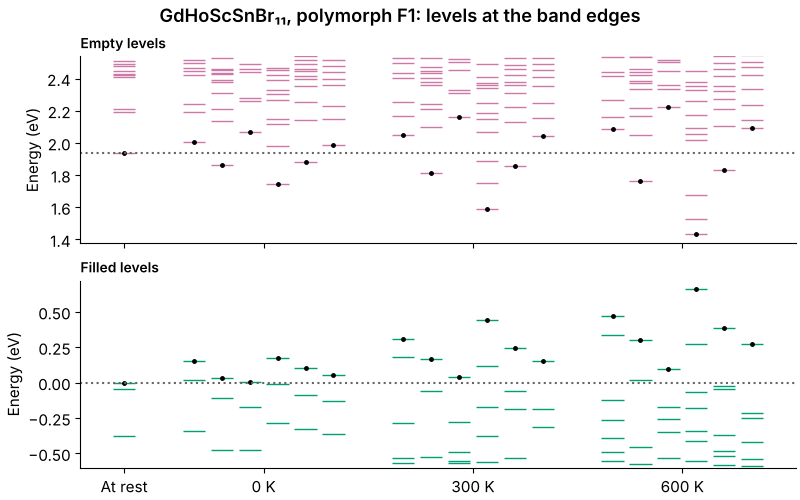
The levels at each band edge's wave vector in the main supercell, at rest and in each displaced arrangement that is used, measured from the highest filled level at rest. Black dots are the means that stand for the edges, and the dotted lines are those at rest.

### Limits

No bar covers the functional's error in the coupling, or the error of the expansion's part. Self-trapping, spin disorder and spin–orbit coupling are left out. Each edge is followed at one wave vector and in one spin, and another may pass it.

The phonons are those of the potential's own structure, whose atoms lie up to 0.12 Å from DFT's.

At 600 K DFT's restoring work is over 1.25 times the harmonic one. The amplitudes' error is then one-sided, towards a smaller shift.

Fröhlich's coupling constant is 6.1 for holes and 12.1 for electrons, from the masses at the very edges and summed over all polar phonons (thermally averaged masses and one effective phonon, as used for mobility, give other values). The longer polar waves are taken only to lowest order, which no bar covers.

The longer polar waves' part is for a free electron and a free hole, and would be smaller for a bound pair. Its bar is from halving and doubling the masses. They come from a run without a U that started from parallel spins, so this state's own may lie outside that range.

The expansion by zero-point motion is left out.

### Wall time and hardware

Phonons by finite displacements in PET-MAD, supercells of 60 atoms: 65 s of wall time on 16 virtual x86-64 CPUs (AMD EPYC), loading included

## Molecular dynamics of GdHoScSnBr11, polymorph F1

Classical molecular dynamics in a learned interatomic potential, by velocity Verlet with stochastic rescaling of the velocities and of the cell, which sample the constant-temperature, constant-pressure ensemble. It asks whether the structure survives heat, where it melts, and how its atoms move. The nuclei are classical, which overstates the heat capacity and the expansion of light or stiffly bound atoms near room temperature, and understates their motion. The potential has no explicit electrons or spins. The runs last tens of picoseconds in small boxes, so surviving them shows that nothing happens quickly, and says nothing of slow decomposition.

Polymorph F1 has several orderings. Those run were F1-156 (53%) and F1-1 (44%), with the shares that they stand for at 300 K, by which the averages are weighted. No run is long enough for the orderings to come to equilibrium, so each keeps the one that it began with unless atoms are seen to move.

### Ordering F1-156

#### The box

Relaxed again in the learned potential, the cell has 60 atoms, with a = 6.683, b = 15.435 and c = 18.038 Å, α = 93.1°, β = 98.2° and γ = 97.0°. Its volume is 30.387 Å³ per atom, 1.5% less than in r²SCAN+rVV10. This is the smallest cell with its shortest edges, and all directions below refer to it.

| Atom | Element | x | y | z |
| --- | --- | --- | --- | --- |
| 1 | Br | 0.0889 | 0.3160 | 0.7286 |
| 2 | Gd | 0.9690 | 0.4492 | 0.6220 |
| 3 | Gd | 0.7763 | 0.3011 | 0.3825 |
| 4 | Ho | 0.7705 | 0.4076 | 0.1344 |
| 5 | Sc | 0.2234 | 0.5846 | 0.8608 |
| 6 | Br | 0.5899 | 0.6749 | 0.9011 |
| 7 | Br | 0.6574 | 0.4319 | 0.2745 |
| 8 | Br | 0.3913 | 0.3103 | 0.0872 |
| 9 | Br | 0.5771 | 0.3722 | 0.6412 |
| 10 | Br | 0.7257 | 0.4564 | 0.4700 |
| 11 | Br | 0.6160 | 0.2445 | 0.8153 |
| 12 | Br | 0.4074 | 0.7614 | 0.1806 |
| 13 | Br | 0.8703 | 0.3744 | 0.9928 |
| 14 | Br | 0.0220 | 0.2945 | 0.5336 |
| 15 | Br | 0.1669 | 0.3781 | 0.3607 |
| 16 | Br | 0.3168 | 0.5454 | 0.7283 |
| 17 | Sn | 0.1939 | 0.7049 | 0.6149 |
| 18 | Sn | 0.0570 | 0.5456 | 0.3884 |
| 19 | Ho | 0.0280 | 0.6631 | 0.1347 |
| 20 | Sc | 0.9779 | 0.3407 | 0.8604 |
| 21 | Br | 0.3378 | 0.4355 | 0.9073 |
| 22 | Br | 0.9338 | 0.7051 | 0.2751 |
| 23 | Br | 0.6443 | 0.5664 | 0.0954 |
| 24 | Br | 0.8152 | 0.6104 | 0.6349 |
| 25 | Br | 0.9869 | 0.7199 | 0.4699 |
| 26 | Br | 0.8572 | 0.4918 | 0.8174 |
| 27 | Br | 0.1488 | 0.5064 | 0.1834 |
| 28 | Br | 0.1238 | 0.6234 | 0.9939 |
| 29 | Br | 0.2626 | 0.5310 | 0.5341 |
| 30 | Br | 0.4339 | 0.6408 | 0.3666 |
| 31 | Br | 0.6006 | 0.8207 | 0.7238 |
| 32 | Ho | 0.4730 | 0.9496 | 0.6182 |
| 33 | Gd | 0.2786 | 0.8015 | 0.3816 |
| 34 | Sc | 0.2703 | 0.9086 | 0.1400 |
| 35 | Sc | 0.7308 | 0.0935 | 0.8604 |
| 36 | Br | 0.0945 | 0.1890 | 0.8993 |
| 37 | Br | 0.1613 | 0.9328 | 0.2724 |
| 38 | Br | 0.9086 | 0.8200 | 0.0887 |
| 39 | Br | 0.0918 | 0.8742 | 0.6437 |
| 40 | Br | 0.2263 | 0.9565 | 0.4692 |
| 41 | Br | 0.1012 | 0.7339 | 0.8153 |
| 42 | Br | 0.9026 | 0.2515 | 0.1794 |
| 43 | Br | 0.3778 | 0.8779 | 0.0064 |
| 44 | Br | 0.5229 | 0.7955 | 0.5324 |
| 45 | Br | 0.6705 | 0.8782 | 0.3617 |
| 46 | Br | 0.8133 | 0.0489 | 0.7271 |
| 47 | Sn | 0.6893 | 0.2044 | 0.6155 |
| 48 | Sn | 0.5590 | 0.0459 | 0.3877 |
| 49 | Ho | 0.5190 | 0.1548 | 0.1348 |
| 50 | Gd | 0.4802 | 0.8417 | 0.8647 |
| 51 | Br | 0.8615 | 0.9481 | 0.9083 |
| 52 | Br | 0.4330 | 0.2029 | 0.2752 |
| 53 | Br | 0.1389 | 0.0556 | 0.0982 |
| 54 | Br | 0.3152 | 0.1073 | 0.6343 |
| 55 | Br | 0.4842 | 0.2185 | 0.4692 |
| 56 | Br | 0.3617 | 0.0048 | 0.8212 |
| 57 | Br | 0.6351 | 0.9986 | 0.1854 |
| 58 | Br | 0.6308 | 0.1265 | 0.9949 |
| 59 | Br | 0.7638 | 0.0308 | 0.5341 |
| 60 | Br | 0.9344 | 0.1405 | 0.3669 |

It was repeated 3×2×1 times, which gives 360 atoms and a box 17.8 Å wide at its narrowest. The time step was 3 fs, set by the lightest atom.

#### Heating until it flows

Three independent runs began at 100 K and were heated at 20 K/ps at zero pressure, with the cell free to change size and shape. The first run's table has every element. Each row is a mean over 2 ps. An element's order is the projection of its 20 strongest Bragg amplitudes on those of the crystal at rest, Re Σ F(hkl) F₀(hkl)* / Σ |F₀(hkl)|². Vibration lowers it gently, and melting takes it to 0. Its move is the mean squared shift, in Å², of its atoms' mean positions since two rows before. The order counts as lost from where its mean over the atoms stays under 0.25, which sliding layers or turning groups can bring about too. The box flows from where every element's move stays over 1.5 Å².

| T (K) | Enthalpy (meV/atom) | V (Å³/atom) | Br order | Gd order | Ho order | Sc order | Sn order | Mean order | Br move | Gd move | Ho move | Sc move | Sn move |
| --- | --- | --- | --- | --- | --- | --- | --- | --- | --- | --- | --- | --- | --- |
| 120 | 0.0 | 30.537 | 0.96 | 0.99 | 0.99 | 0.99 | 0.99 | 0.97 | 0.00 | 0.00 | 0.00 | 0.00 | 0.00 |
| 160 | 8.9 | 30.745 | 0.95 | 0.99 | 0.99 | 0.99 | 0.99 | 0.96 | 0.00 | 0.00 | 0.00 | 0.00 | 0.00 |
| 199 | 19.1 | 30.819 | 0.94 | 0.98 | 0.98 | 0.98 | 0.98 | 0.95 | 0.00 | 0.00 | 0.00 | 0.00 | 0.00 |
| 239 | 29.8 | 30.760 | 0.92 | 0.98 | 0.98 | 0.98 | 0.98 | 0.94 | 0.00 | 0.00 | 0.00 | 0.00 | 0.00 |
| 279 | 39.0 | 30.955 | 0.92 | 0.98 | 0.98 | 0.98 | 0.97 | 0.93 | 0.00 | 0.00 | 0.00 | 0.00 | 0.00 |
| 319 | 52.9 | 31.070 | 0.90 | 0.97 | 0.97 | 0.97 | 0.97 | 0.92 | 0.00 | 0.00 | 0.00 | 0.00 | 0.00 |
| 358 | 65.5 | 31.118 | 0.88 | 0.97 | 0.97 | 0.97 | 0.97 | 0.91 | 0.00 | 0.00 | 0.00 | 0.00 | 0.00 |
| 398 | 74.0 | 31.153 | 0.87 | 0.96 | 0.96 | 0.97 | 0.96 | 0.90 | 0.00 | 0.00 | 0.00 | 0.00 | 0.00 |
| 438 | 87.5 | 31.366 | 0.86 | 0.96 | 0.96 | 0.96 | 0.96 | 0.89 | 0.00 | 0.00 | 0.00 | 0.00 | 0.00 |
| 478 | 96.3 | 31.418 | 0.85 | 0.96 | 0.96 | 0.96 | 0.95 | 0.88 | 0.00 | 0.00 | 0.00 | 0.00 | 0.00 |
| 518 | 103.6 | 31.633 | 0.84 | 0.96 | 0.96 | 0.96 | 0.95 | 0.87 | 0.01 | 0.01 | 0.01 | 0.00 | 0.01 |
| 557 | 119.1 | 31.914 | 0.82 | 0.95 | 0.95 | 0.96 | 0.95 | 0.86 | 0.01 | 0.00 | 0.01 | 0.00 | 0.01 |
| 597 | 135.3 | 32.148 | 0.80 | 0.95 | 0.94 | 0.95 | 0.94 | 0.84 | 0.01 | 0.01 | 0.01 | 0.00 | 0.01 |
| 637 | 140.9 | 31.893 | 0.79 | 0.94 | 0.94 | 0.95 | 0.94 | 0.83 | 0.01 | 0.01 | 0.01 | 0.01 | 0.01 |
| 677 | 151.6 | 32.039 | 0.77 | 0.94 | 0.93 | 0.94 | 0.94 | 0.81 | 0.01 | 0.01 | 0.01 | 0.00 | 0.01 |
| 716 | 165.7 | 32.201 | 0.75 | 0.93 | 0.94 | 0.94 | 0.91 | 0.79 | 0.01 | 0.01 | 0.01 | 0.01 | 0.02 |
| 756 | 171.6 | 32.672 | 0.72 | 0.93 | 0.92 | 0.93 | 0.92 | 0.78 | 0.02 | 0.02 | 0.02 | 0.01 | 0.03 |
| 796 | 186.1 | 32.843 | 0.72 | 0.93 | 0.92 | 0.93 | 0.91 | 0.77 | 0.02 | 0.03 | 0.02 | 0.02 | 0.04 |
| 836 | 200.1 | 33.336 | 0.69 | 0.90 | 0.92 | 0.92 | 0.89 | 0.75 | 0.03 | 0.04 | 0.02 | 0.02 | 0.04 |
| 876 | 210.6 | 33.041 | 0.70 | 0.91 | 0.92 | 0.93 | 0.89 | 0.76 | 0.02 | 0.03 | 0.02 | 0.01 | 0.04 |
| 915 | 222.4 | 33.174 | 0.68 | 0.89 | 0.91 | 0.92 | 0.89 | 0.74 | 0.04 | 0.04 | 0.04 | 0.02 | 0.07 |
| 955 | 231.7 | 33.157 | 0.67 | 0.89 | 0.90 | 0.92 | 0.88 | 0.73 | 0.03 | 0.03 | 0.03 | 0.01 | 0.04 |
| 995 | 241.0 | 33.063 | 0.66 | 0.89 | 0.90 | 0.91 | 0.88 | 0.72 | 0.03 | 0.04 | 0.04 | 0.02 | 0.06 |
| 1035 | 265.5 | 33.733 | 0.63 | 0.88 | 0.89 | 0.90 | 0.85 | 0.70 | 0.05 | 0.04 | 0.06 | 0.03 | 0.07 |
| 1074 | 262.0 | 33.367 | 0.64 | 0.88 | 0.87 | 0.90 | 0.86 | 0.70 | 0.04 | 0.08 | 0.05 | 0.03 | 0.10 |
| 1114 | 285.1 | 33.328 | 0.62 | 0.88 | 0.87 | 0.89 | 0.87 | 0.69 | 0.04 | 0.06 | 0.04 | 0.03 | 0.08 |
| 1154 | 297.5 | 33.526 | 0.60 | 0.86 | 0.86 | 0.89 | 0.83 | 0.67 | 0.05 | 0.08 | 0.05 | 0.03 | 0.11 |
| 1194 | 297.3 | 33.039 | 0.58 | 0.82 | 0.84 | 0.87 | 0.81 | 0.65 | 0.06 | 0.10 | 0.10 | 0.04 | 0.12 |
| 1234 | 307.5 | 33.536 | 0.55 | 0.80 | 0.82 | 0.86 | 0.77 | 0.62 | 0.07 | 0.08 | 0.40 | 0.04 | 0.16 |
| 1273 | 330.7 | 34.260 | 0.53 | 0.83 | 0.82 | 0.86 | 0.73 | 0.61 | 0.08 | 0.10 | 0.53 | 0.03 | 0.36 |
| 1313 | 358.3 | 34.944 | 0.45 | 0.70 | 0.74 | 0.82 | 0.68 | 0.52 | 0.16 | 0.42 | 0.36 | 0.06 | 0.70 |
| 1353 | 385.7 | 36.086 | 0.35 | 0.61 | 0.69 | 0.75 | 0.60 | 0.43 | 0.44 | 0.67 | 0.44 | 0.22 | 0.81 |
| 1393 | 400.8 | 36.374 | 0.32 | 0.59 | 0.66 | 0.76 | 0.50 | 0.40 | 0.65 | 1.18 | 0.54 | 0.15 | 2.65 |
| 1433 | 431.1 | 37.220 | 0.22 | 0.43 | 0.61 | 0.61 | 0.23 | 0.29 | 2.18 | 2.49 | 1.70 | 0.93 | 6.40 |
| 1472 | 474.3 | 38.536 | 0.11 | 0.26 | 0.43 | 0.45 | 0.11 | 0.16 | 3.89 | 3.35 | 2.09 | 1.50 | 8.20 |
| 1512 | 497.4 | 40.602 | 0.04 | 0.11 | 0.19 | 0.28 | 0.00 | 0.07 | 7.16 | 5.38 | 4.31 | 2.96 | 15.96 |
| 1552 | 520.8 | 41.957 | 0.01 | 0.10 | 0.09 | 0.14 | -0.02 | 0.03 | 12.36 | 6.95 | 7.45 | 6.19 | 21.19 |
| 1592 | 531.2 | 43.347 | 0.00 | -0.02 | 0.01 | 0.04 | 0.01 | 0.00 | 14.12 | 9.50 | 9.51 | 9.77 | 18.10 |
| 1631 | 543.6 | 44.714 | 0.00 | -0.05 | 0.02 | 0.01 | 0.07 | 0.00 | 15.66 | 8.79 | 11.22 | 9.17 | 20.72 |
| 1671 | 549.2 | 45.836 | 0.00 | -0.02 | -0.01 | 0.02 | -0.02 | 0.00 | 16.20 | 9.65 | 9.99 | 9.60 | 21.64 |
| 1711 | 576.4 | 46.536 | 0.00 | -0.03 | -0.01 | 0.00 | 0.02 | 0.00 | 16.31 | 10.65 | 9.93 | 11.47 | 18.89 |

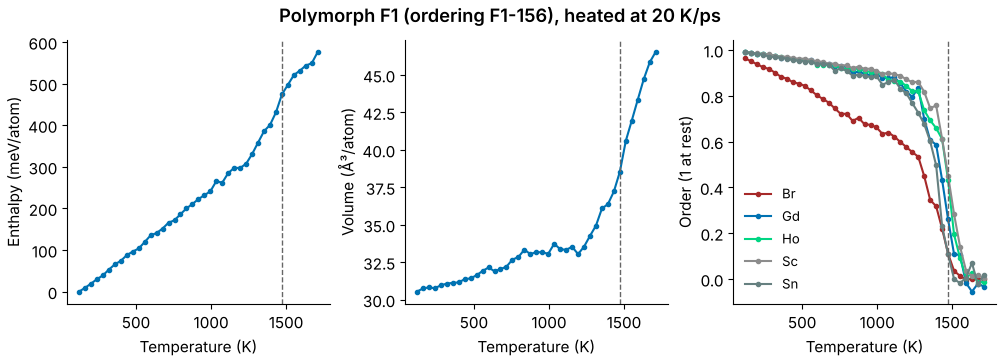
The enthalpy (from the first point), volume and each element's order as polymorph F1 (ordering F1-156) is heated at 20 K/ps in the learned potential. The dashed line, at 1472 K, is where the order's mean over the atoms falls under 0.25 for good.

Heated at 20 K/ps, the crystal lost its order at about 1472 K and flowed from there. A perfect crystal with no surface superheats at this rate, so it would melt below where it flowed.

Another run, with the order's mean over the atoms, and the least move among the elements:

| T (K) | Enthalpy (meV/atom) | V (Å³/atom) | Mean order | Move |
| --- | --- | --- | --- | --- |
| 120 | 0.0 | 30.649 | 0.97 | 0.00 |
| 160 | 9.6 | 30.823 | 0.95 | 0.00 |
| 199 | 21.4 | 30.879 | 0.94 | 0.00 |
| 239 | 32.0 | 30.872 | 0.93 | 0.00 |
| 279 | 41.1 | 31.131 | 0.92 | 0.01 |
| 319 | 50.7 | 31.071 | 0.91 | 0.00 |
| 358 | 60.8 | 31.095 | 0.90 | 0.01 |
| 398 | 76.1 | 31.447 | 0.89 | 0.00 |
| 438 | 86.2 | 31.665 | 0.86 | 0.01 |
| 478 | 95.9 | 31.603 | 0.87 | 0.00 |
| 518 | 105.8 | 31.739 | 0.86 | 0.01 |
| 557 | 115.6 | 31.650 | 0.86 | 0.01 |
| 597 | 125.9 | 31.625 | 0.85 | 0.00 |
| 637 | 140.7 | 31.574 | 0.85 | 0.01 |
| 677 | 150.6 | 31.804 | 0.84 | 0.01 |
| 716 | 159.7 | 31.790 | 0.84 | 0.00 |
| 756 | 169.8 | 31.545 | 0.83 | 0.01 |
| 796 | 185.5 | 32.198 | 0.80 | 0.01 |
| 836 | 192.5 | 32.246 | 0.79 | 0.01 |
| 876 | 201.1 | 32.648 | 0.77 | 0.02 |
| 915 | 217.9 | 32.722 | 0.77 | 0.01 |
| 955 | 231.8 | 32.839 | 0.75 | 0.03 |
| 995 | 248.1 | 33.514 | 0.72 | 0.02 |
| 1035 | 256.5 | 33.218 | 0.72 | 0.02 |
| 1074 | 270.2 | 33.540 | 0.69 | 0.02 |
| 1114 | 273.4 | 33.831 | 0.67 | 0.03 |
| 1154 | 301.3 | 33.852 | 0.64 | 0.04 |
| 1194 | 313.3 | 33.912 | 0.59 | 0.04 |
| 1234 | 337.4 | 34.832 | 0.54 | 0.09 |
| 1273 | 355.6 | 35.060 | 0.53 | 0.14 |
| 1313 | 368.8 | 35.243 | 0.51 | 0.11 |
| 1353 | 393.0 | 36.024 | 0.45 | 0.24 |
| 1393 | 425.2 | 37.197 | 0.28 | 0.96 |
| 1433 | 444.3 | 39.144 | 0.10 | 2.52 |
| 1472 | 459.2 | 40.040 | 0.03 | 4.67 |
| 1512 | 491.7 | 41.773 | 0.02 | 5.51 |
| 1552 | 505.0 | 42.675 | 0.02 | 8.27 |
| 1592 | 522.5 | 43.269 | 0.01 | 8.91 |
| 1631 | 538.1 | 44.374 | 0.01 | 7.09 |

Another run, with the order's mean over the atoms, and the least move among the elements:

| T (K) | Enthalpy (meV/atom) | V (Å³/atom) | Mean order | Move |
| --- | --- | --- | --- | --- |
| 120 | 0.0 | 30.584 | 0.97 | 0.00 |
| 160 | 10.1 | 30.747 | 0.96 | 0.00 |
| 199 | 21.7 | 30.764 | 0.95 | 0.00 |
| 239 | 31.6 | 30.817 | 0.93 | 0.00 |
| 279 | 39.9 | 30.918 | 0.92 | 0.00 |
| 319 | 53.1 | 31.190 | 0.91 | 0.00 |
| 358 | 61.6 | 31.070 | 0.91 | 0.00 |
| 398 | 74.3 | 31.158 | 0.89 | 0.00 |
| 438 | 88.5 | 31.308 | 0.88 | 0.00 |
| 478 | 95.8 | 31.476 | 0.86 | 0.00 |
| 518 | 106.4 | 31.682 | 0.86 | 0.01 |
| 557 | 112.2 | 31.577 | 0.86 | 0.00 |
| 597 | 132.6 | 31.821 | 0.84 | 0.01 |
| 637 | 141.0 | 31.712 | 0.83 | 0.00 |
| 677 | 147.3 | 31.979 | 0.82 | 0.01 |
| 716 | 160.6 | 32.206 | 0.81 | 0.00 |
| 756 | 169.0 | 32.197 | 0.81 | 0.01 |
| 796 | 181.2 | 31.938 | 0.80 | 0.01 |
| 836 | 190.2 | 32.239 | 0.79 | 0.02 |
| 876 | 197.0 | 32.221 | 0.78 | 0.01 |
| 915 | 216.7 | 32.792 | 0.73 | 0.01 |
| 955 | 237.4 | 33.406 | 0.70 | 0.02 |
| 995 | 247.6 | 33.490 | 0.69 | 0.02 |
| 1035 | 259.0 | 33.448 | 0.69 | 0.03 |
| 1074 | 268.4 | 33.671 | 0.66 | 0.03 |
| 1114 | 281.9 | 33.510 | 0.66 | 0.02 |
| 1154 | 293.3 | 33.586 | 0.66 | 0.03 |
| 1194 | 307.5 | 33.296 | 0.66 | 0.03 |
| 1234 | 306.8 | 33.406 | 0.66 | 0.03 |
| 1273 | 337.7 | 34.146 | 0.62 | 0.04 |
| 1313 | 349.0 | 34.793 | 0.57 | 0.05 |
| 1353 | 355.9 | 35.473 | 0.56 | 0.05 |
| 1393 | 362.0 | 35.352 | 0.56 | 0.13 |
| 1433 | 391.4 | 36.052 | 0.45 | 0.18 |
| 1472 | 425.3 | 36.737 | 0.38 | 0.34 |
| 1512 | 471.6 | 37.769 | 0.23 | 1.52 |
| 1552 | 507.2 | 40.350 | 0.07 | 5.60 |
| 1592 | 518.0 | 42.381 | 0.04 | 6.03 |
| 1631 | 553.7 | 43.873 | 0.01 | 7.01 |
| 1671 | 571.8 | 46.193 | 0.00 | 8.45 |
| 1711 | 591.8 | 47.918 | 0.00 | 7.44 |
| 1751 | 611.0 | 48.478 | 0.00 | 10.82 |

Read in the same way, the runs give:

| Run | Order lost (K) | Flows (K) |
| --- | --- | --- |
| 1 | 1472 | 1472 |
| 2 | 1433 | 1433 |
| 3 | 1512 | 1512 |

Over 3 independent heating runs the order was lost at 1472 ± 23 K. That error is the runs' scatter, and leaves out the potential's own. It is the standard error of the mean, or half the step between rows if that is larger.

#### The crystal beside its own melt

A second copy of the box was melted, and cooled to 1070 K. That melt and the crystal were each followed there for 8 ps at zero pressure. The enthalpy is from the crystal at rest. Errors are from five blocks, and are doubled, since blocks so short are correlated.

|  | Enthalpy (meV/atom) | V (Å³/atom) |
| --- | --- | --- |
| Crystal | 297.7 ± 6.2 | 33.551 ± 0.190 |
| Melt | 396.3 ± 4.4 | 43.112 ± 0.605 |

So the heat of melting at that temperature is 396.3 − 297.7 = 99 ± 8 meV per atom, and the volume changes by 43.112/33.551 − 1 = 28%. A melt that is thick at that temperature may not have had time to settle, which those errors leave out.

A surface takes away the barrier to melting, so such a melt was stacked on a slab of the crystal 37.3 Å thick, cut across the c axis where that leaves the least dipole. That gave 1080 atoms, 62.8 Å long, with two interfaces of 645 Å². Copies settled for 4 ps at each temperature and then ran for 40 ps at zero pressure. Melting takes up heat and freezing gives it out, so the enthalpy shows which side grows. The table has it in meV per atom, from the mean of each run's first three values.

| Time (ps) | 870 K | 980 K | 1090 K | 1190 K | 1300 K | 1410 K |
| --- | --- | --- | --- | --- | --- | --- |
| 1 | 4.5 | 0.2 | -1.0 | 0.3 | -9.0 | -9.7 |
| 3 | -1.1 | -1.6 | -1.8 | 1.6 | 3.0 | -6.7 |
| 5 | -3.4 | 1.3 | 2.8 | -1.9 | 6.0 | 16.4 |
| 7 | -2.0 | 0.4 | -1.5 | 1.5 | 7.8 | 20.2 |
| 9 | -5.1 | -0.6 | -0.1 | 8.8 | 19.2 | 18.5 |
| 11 | -12.0 | 0.0 | 5.7 | 6.8 | 14.4 | 34.4 |
| 13 | -6.7 | -3.3 | 2.1 | 20.3 | 17.5 | 38.1 |
| 15 | -4.1 | 2.9 | 4.0 | 22.0 | 26.5 | 25.6 |
| 17 | -6.4 | -0.3 | 4.4 | 16.9 | 30.5 | 38.1 |
| 19 | -7.1 | -5.5 | 2.7 | 26.6 | 25.2 | 38.9 |
| 21 | -4.1 | 2.2 | 4.0 | 23.8 | 36.8 | 36.1 |
| 23 | -6.5 | -5.7 | 9.7 | 32.6 | 30.9 | 33.9 |
| 25 | -7.9 | -9.0 | 4.6 | 36.1 | 33.4 | 43.0 |
| 27 | -8.7 | -5.3 | 5.2 | 27.8 | 40.2 | 37.7 |
| 29 | -8.6 | -5.4 | 3.2 | 28.8 | 37.3 | 38.4 |
| 31 | -4.5 | -0.2 | 10.3 | 35.1 | 38.8 | 36.7 |
| 33 | -2.8 | -4.6 | 4.2 | 37.4 | 43.8 | 47.4 |
| 35 | -10.9 | -4.8 | 5.1 | 45.8 | 40.6 | 44.3 |
| 37 | -8.9 | 1.8 | -2.0 | 35.8 | 33.3 | 44.6 |
| 39 | -7.3 | -5.1 | -2.0 | 45.8 | 29.4 | 45.2 |

The mean of the last three values, over the heat of melting of 99 meV per atom, is the run's rise, which is about the share of the box that melted between those times. It misses what melted sooner, so it can be small in a hot run whose slab has gone. Its error is from the scatter between successive values, taken 1.6 times since they are correlated. The table also gives the share of each element's atoms in the slab that ended within 1.5 Å of where they began, and the share of the melt's atoms within 0.7 Å of the crystal's lattice, carried on beyond its faces, at the start and at the end. A run melts if its rise is over 6% and over twice its error. If instead no element kept 30% of its places, its slab counts as gone, by melting while it settled, provided that a colder run melted. Otherwise it has only left its places, as sliding would do too. It grows if half the melt ends on the lattice, or if the enthalpy fell by 6% and the share on the lattice rose by 10 points, since a cold melt also gives out heat by relaxing.

| T (K) | Rise (%) | Br kept (%) | Gd kept (%) | Ho kept (%) | Sc kept (%) | Sn kept (%) | Melt on the lattice (%) | Verdict |
| --- | --- | --- | --- | --- | --- | --- | --- | --- |
| 870 | -9 ± 3 | 87 | 92 | 96 | 100 | 67 | 4 to 2 | steady |
| 980 | -3 ± 4 | 83 | 83 | 94 | 100 | 58 | 2 to 3 | steady |
| 1090 | 0 ± 4 | 77 | 71 | 90 | 100 | 52 | 3 to 3 | steady |
| 1190 | 43 ± 6 | 1 | 2 | 2 | 4 | 0 | 1 to 2 | melts |
| 1300 | 35 ± 6 | 1 | 0 | 0 | 2 | 0 | 2 to 1 | melts |
| 1410 | 45 ± 8 | 0 | 2 | 0 | 0 | 2 | 3 to 2 | melts |

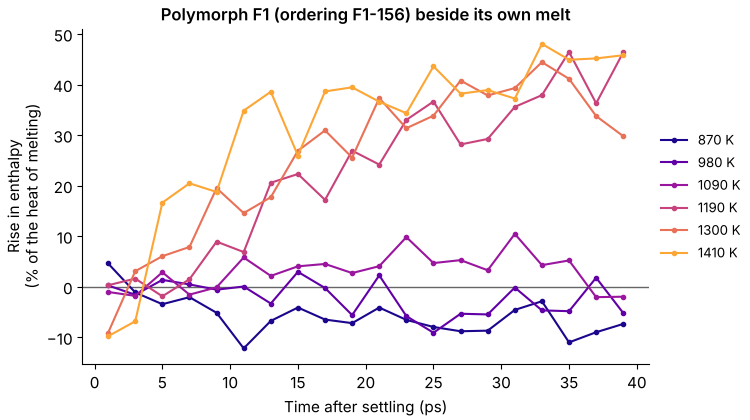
The enthalpy of a box of polymorph F1 (ordering F1-156) and its melt against time, at 6 temperatures, from each run's start and as a share of the heat of melting. A rising line is melting, and a falling one is growth or a relaxing melt. A level line is a slab that neither melts nor grows, or one that has already gone.

Beside its own melt it melted from 1190 K, and at 1090 K did not clearly melt in 40 ps. It was never seen to grow, so the melting point may be well below 1190 K, and below runs in which the slab stood. A complex crystal grows far more slowly than it melts, and a slab this thin can melt a little below the bulk. This is melting to a liquid of the same composition, and a real sample may first split into other compounds, which takes longer than any of these runs.

#### Runs at fixed temperatures

Independent runs began from the crystal at rest. Each settled for 10 ps and was measured for 20 ps at zero pressure, and then ran for 20 ps in its mean cell with a weak thermostat, so that the vibrations are undisturbed. The temperatures were chosen from the runs above. The enthalpy is measured from the crystal at rest, and errors are from five blocks.

| T set (K) | T found (K) | Enthalpy (meV/atom) | V (Å³/atom) | a (Å) | b (Å) | c (Å) | α (°) | β (°) | γ (°) |
| --- | --- | --- | --- | --- | --- | --- | --- | --- | --- |
| 300 | 300 | 78.5 ± 0.3 | 31.034 ± 0.028 | 6.741 ± 0.007 | 15.551 ± 0.013 | 18.143 ± 0.011 | 93.17 ± 0.08 | 98.12 ± 0.11 | 97.37 ± 0.08 |
| 500 | 493 | 130.2 ± 0.9 | 31.479 ± 0.036 | 6.818 ± 0.013 | 15.595 ± 0.007 | 18.139 ± 0.022 | 93.45 ± 0.13 | 97.69 ± 0.11 | 97.52 ± 0.15 |
| 700 | 699 | 188.5 ± 1.1 | 32.324 ± 0.072 | 6.922 ± 0.006 | 15.618 ± 0.042 | 18.282 ± 0.030 | 93.88 ± 0.20 | 96.81 ± 0.19 | 97.30 ± 0.23 |
| 900 | 904 | 246.3 ± 2.5 | 32.651 ± 0.126 | 6.926 ± 0.037 | 15.680 ± 0.023 | 18.410 ± 0.028 | 93.25 ± 0.09 | 97.66 ± 0.38 | 97.37 ± 0.23 |
| 1100 | 1072 | 302.8 ± 2.3 | 34.041 ± 0.115 | 7.082 ± 0.024 | 15.850 ± 0.024 | 18.595 ± 0.032 | 93.49 ± 0.43 | 96.71 ± 0.30 | 98.60 ± 0.39 |

A run that is still changing shows a drift. These are successive tenths of each measured stretch, as the enthalpy in meV per atom and V in Å³ per atom.

| Tenth | 300 K | 500 K | 700 K | 900 K | 1100 K |
| --- | --- | --- | --- | --- | --- |
| 1 | 78.1, 31.023 | 126.2, 31.288 | 186.9, 32.310 | 254.1, 33.168 | 313.2, 34.033 |
| 2 | 77.4, 30.879 | 128.1, 31.539 | 187.9, 32.199 | 247.5, 32.544 | 305.4, 33.967 |
| 3 | 78.4, 30.954 | 132.9, 31.660 | 192.6, 32.570 | 246.5, 32.856 | 303.6, 34.429 |
| 4 | 77.0, 31.086 | 130.2, 31.489 | 189.6, 32.386 | 235.5, 33.152 | 292.2, 33.997 |
| 5 | 78.1, 30.984 | 128.9, 31.497 | 194.2, 32.581 | 248.0, 32.768 | 310.2, 33.957 |
| 6 | 79.3, 31.156 | 129.6, 31.545 | 187.0, 32.456 | 238.6, 32.482 | 303.2, 34.353 |
| 7 | 79.7, 30.965 | 131.9, 31.521 | 185.0, 32.286 | 238.4, 32.288 | 301.5, 34.454 |
| 8 | 78.5, 31.053 | 132.5, 31.494 | 185.0, 32.076 | 247.4, 32.359 | 294.8, 34.000 |
| 9 | 81.6, 31.042 | 129.5, 31.601 | 185.0, 32.095 | 247.6, 32.276 | 299.2, 33.738 |
| 10 | 77.3, 31.196 | 132.1, 31.153 | 192.0, 32.285 | 259.5, 32.613 | 304.6, 33.478 |

Straight lines were put through the runs at 300, 500, 700, 900 and 1100 K. They take the two coldest runs, and further ones for as long as the framework stands, no element diffuses and the relaxed frame stays within 3 meV per atom of the coldest's (below). A line's slope is Σ (T − T̄) y / Σ (T − T̄)², where T is the temperature found and Σ (T − T̄)² = 382645 K². With y = ln V, the volume's expansion is 43.044/382645 = 112 ± 16 × 10⁻⁶/K. The same for a, b and c gives 58 ± 9, 22 ± 6 and 33 ± 6 × 10⁻⁶/K. With y the enthalpy in meV, the heat capacity is 110394/382645 = 0.2885 meV/K per atom, or 3.35 ± 0.07 k. The errors are from the blocks' errors, or from the points' scatter about the line where that is larger. These are means over that range with classical nuclei, and a classical harmonic crystal has exactly 3 k.

#### Whether it survives

The last frame of each run was relaxed at 0 K, cell and all. A crystal that only vibrated returns to its starting energy, one that gathered defects ends above it, and an end below it is a lower structure or distortion that this box can hold. The framework counts as standing if the order's mean over the atoms is over 0.2 and some element's is over 0.3.

| T (K) | Br order | Gd order | Ho order | Sc order | Sn order | Mean order | Relaxed energy (meV/atom) | Relaxed V (Å³/atom) | Atoms off their sites |
| --- | --- | --- | --- | --- | --- | --- | --- | --- | --- |
| 300 | 0.90 | 0.97 | 0.98 | 0.98 | 0.98 | 0.92 | 0.0 | 30.395 | 0 |
| 500 | 0.84 | 0.95 | 0.96 | 0.96 | 0.96 | 0.87 | 0.0 | 30.389 | 0 |
| 700 | 0.77 | 0.93 | 0.94 | 0.94 | 0.92 | 0.81 | 0.0 | 30.394 | 0 |
| 900 | 0.72 | 0.91 | 0.92 | 0.92 | 0.90 | 0.77 | 0.0 | 30.397 | 0 |
| 1100 | 0.59 | 0.85 | 0.87 | 0.89 | 0.82 | 0.66 | 0.0 | 30.392 | 0 |

The framework stood for 50 ps at 300, 500, 700, 900 and 1100 K. Relaxed at 0 K, the last frame from 300, 500, 700, 900 and 1100 K returned to the starting structure. No element's own diffusion was resolved while the framework stood.

#### Thermal motion

The atoms' paths were followed over the last 40 ps of each run.

The mean squared displacement of Br, in Å²:

| Time (ps) | 300 K | 500 K | 700 K | 900 K | 1100 K |
| --- | --- | --- | --- | --- | --- |
| 0.05 | 0.022 | 0.037 | 0.052 | 0.067 | 0.082 |
| 0.10 | 0.067 | 0.111 | 0.158 | 0.206 | 0.253 |
| 0.15 | 0.103 | 0.172 | 0.248 | 0.326 | 0.409 |
| 0.26 | 0.138 | 0.231 | 0.339 | 0.451 | 0.593 |
| 0.46 | 0.155 | 0.268 | 0.392 | 0.529 | 0.746 |
| 0.77 | 0.142 | 0.268 | 0.392 | 0.520 | 0.813 |
| 1.33 | 0.124 | 0.250 | 0.347 | 0.455 | 0.756 |
| 2.29 | 0.126 | 0.216 | 0.324 | 0.436 | 0.713 |
| 3.98 | 0.135 | 0.250 | 0.343 | 0.461 | 0.708 |
| 6.02 | 0.135 | 0.224 | 0.316 | 0.457 | 0.720 |
| 8.01 | 0.129 | 0.219 | 0.335 | 0.456 | 0.710 |
| 10.00 | 0.117 | 0.250 | 0.356 | 0.461 | 0.706 |
| 11.98 | 0.123 | 0.242 | 0.341 | 0.464 | 0.721 |
| 13.97 | 0.125 | 0.231 | 0.334 | 0.459 | 0.732 |
| 16.01 | 0.126 | 0.232 | 0.345 | 0.465 | 0.725 |

The mean squared displacement of Gd, in Å²:

| Time (ps) | 300 K | 500 K | 700 K | 900 K | 1100 K |
| --- | --- | --- | --- | --- | --- |
| 0.05 | 0.012 | 0.019 | 0.027 | 0.034 | 0.042 |
| 0.10 | 0.036 | 0.059 | 0.084 | 0.108 | 0.131 |
| 0.15 | 0.059 | 0.099 | 0.143 | 0.185 | 0.227 |
| 0.26 | 0.103 | 0.176 | 0.255 | 0.336 | 0.424 |
| 0.46 | 0.139 | 0.246 | 0.364 | 0.496 | 0.682 |
| 0.77 | 0.116 | 0.228 | 0.346 | 0.475 | 0.777 |
| 1.33 | 0.097 | 0.209 | 0.301 | 0.396 | 0.707 |
| 2.29 | 0.100 | 0.173 | 0.271 | 0.374 | 0.668 |
| 3.98 | 0.117 | 0.210 | 0.283 | 0.404 | 0.653 |
| 6.02 | 0.113 | 0.184 | 0.272 | 0.400 | 0.672 |
| 8.01 | 0.104 | 0.179 | 0.284 | 0.384 | 0.679 |
| 10.00 | 0.091 | 0.203 | 0.310 | 0.397 | 0.622 |
| 11.98 | 0.087 | 0.202 | 0.279 | 0.413 | 0.666 |
| 13.97 | 0.109 | 0.191 | 0.307 | 0.387 | 0.641 |
| 16.01 | 0.110 | 0.190 | 0.296 | 0.395 | 0.638 |

The mean squared displacement of Ho, in Å²:

| Time (ps) | 300 K | 500 K | 700 K | 900 K | 1100 K |
| --- | --- | --- | --- | --- | --- |
| 0.05 | 0.011 | 0.018 | 0.025 | 0.033 | 0.040 |
| 0.10 | 0.032 | 0.055 | 0.076 | 0.101 | 0.124 |
| 0.15 | 0.053 | 0.091 | 0.128 | 0.171 | 0.209 |
| 0.26 | 0.095 | 0.163 | 0.228 | 0.307 | 0.379 |
| 0.46 | 0.129 | 0.228 | 0.326 | 0.448 | 0.586 |
| 0.77 | 0.101 | 0.208 | 0.294 | 0.410 | 0.619 |
| 1.33 | 0.093 | 0.203 | 0.265 | 0.360 | 0.583 |
| 2.29 | 0.096 | 0.164 | 0.233 | 0.331 | 0.553 |
| 3.98 | 0.098 | 0.197 | 0.259 | 0.352 | 0.550 |
| 6.02 | 0.101 | 0.172 | 0.241 | 0.347 | 0.568 |
| 8.01 | 0.096 | 0.165 | 0.250 | 0.363 | 0.558 |
| 10.00 | 0.085 | 0.200 | 0.266 | 0.350 | 0.534 |
| 11.98 | 0.084 | 0.186 | 0.259 | 0.349 | 0.569 |
| 13.97 | 0.091 | 0.168 | 0.265 | 0.375 | 0.553 |
| 16.01 | 0.093 | 0.166 | 0.258 | 0.356 | 0.593 |

The mean squared displacement of Sc, in Å²:

| Time (ps) | 300 K | 500 K | 700 K | 900 K | 1100 K |
| --- | --- | --- | --- | --- | --- |
| 0.05 | 0.030 | 0.051 | 0.070 | 0.091 | 0.109 |
| 0.10 | 0.045 | 0.078 | 0.113 | 0.152 | 0.189 |
| 0.15 | 0.060 | 0.101 | 0.145 | 0.195 | 0.247 |
| 0.26 | 0.087 | 0.148 | 0.214 | 0.285 | 0.367 |
| 0.46 | 0.102 | 0.180 | 0.252 | 0.336 | 0.460 |
| 0.77 | 0.099 | 0.192 | 0.258 | 0.337 | 0.507 |
| 1.33 | 0.083 | 0.178 | 0.229 | 0.303 | 0.468 |
| 2.29 | 0.084 | 0.145 | 0.206 | 0.271 | 0.440 |
| 3.98 | 0.092 | 0.173 | 0.219 | 0.292 | 0.442 |
| 6.02 | 0.093 | 0.150 | 0.205 | 0.295 | 0.455 |
| 8.01 | 0.088 | 0.149 | 0.214 | 0.317 | 0.466 |
| 10.00 | 0.077 | 0.183 | 0.235 | 0.316 | 0.452 |
| 11.98 | 0.086 | 0.178 | 0.224 | 0.313 | 0.468 |
| 13.97 | 0.082 | 0.146 | 0.224 | 0.306 | 0.478 |
| 16.01 | 0.084 | 0.155 | 0.242 | 0.303 | 0.448 |

The mean squared displacement of Sn, in Å²:

| Time (ps) | 300 K | 500 K | 700 K | 900 K | 1100 K |
| --- | --- | --- | --- | --- | --- |
| 0.05 | 0.015 | 0.026 | 0.036 | 0.046 | 0.056 |
| 0.10 | 0.050 | 0.085 | 0.119 | 0.152 | 0.189 |
| 0.15 | 0.088 | 0.149 | 0.211 | 0.272 | 0.342 |
| 0.26 | 0.148 | 0.253 | 0.367 | 0.487 | 0.634 |
| 0.46 | 0.178 | 0.316 | 0.485 | 0.693 | 1.002 |
| 0.77 | 0.138 | 0.277 | 0.424 | 0.630 | 1.100 |
| 1.33 | 0.130 | 0.267 | 0.386 | 0.549 | 1.023 |
| 2.29 | 0.132 | 0.234 | 0.362 | 0.527 | 0.998 |
| 3.98 | 0.151 | 0.273 | 0.380 | 0.568 | 1.005 |
| 6.02 | 0.142 | 0.236 | 0.360 | 0.558 | 1.023 |
| 8.01 | 0.135 | 0.241 | 0.373 | 0.569 | 0.967 |
| 10.00 | 0.121 | 0.248 | 0.405 | 0.556 | 0.929 |
| 11.98 | 0.135 | 0.274 | 0.396 | 0.546 | 0.997 |
| 13.97 | 0.126 | 0.256 | 0.369 | 0.530 | 1.020 |
| 16.01 | 0.133 | 0.240 | 0.399 | 0.560 | 1.018 |

U is the variance of an atom's position along one direction, for the atoms that kept to one site, with their mean position over each picosecond within 1 Å of it, and B = 8π²U is the thermal factor that diffraction would measure. Their errors are from the scatter among copies of one site, and from how far the run was off its temperature, and are doubled, since the copies don't move independently. The counts and the furthest move compare an atom's mean position in the last picosecond with that in the first, so they leave out vibration and fast turning. D is a sixth of the slope of the mean squared displacement, between a tenth and four tenths of the run. It is resolved if it's over three times its error, from resampling the atoms, and ten atoms went beyond 2 Å, or if it's over twice its error and five went beyond 6 Å. The element then diffuses if two went beyond 6 Å, and otherwise D is an upper limit. Short of that, it changes place if any atom went beyond 2 Å, and strays if over a quarter of its atoms didn't keep to one site. Otherwise it vibrates, off its site if half its atoms ended over 0.5 Å from any.

| T (K) | Element | Atoms | Kept one site | Median from a site (Å) | U (Å²) | B (Å²) | Over 2 Å | Over 6 Å | Furthest (Å) | D (cm²/s) | Verdict |
| --- | --- | --- | --- | --- | --- | --- | --- | --- | --- | --- | --- |
| 300 | Br | 264 | 264 | 0.06 | 0.0210 ± 0.0002 | 1.66 ± 0.02 | 0 | 0 | 0.2 | not resolved | vibrates |
| 300 | Gd | 24 | 24 | 0.06 | 0.0169 ± 0.0005 | 1.33 ± 0.04 | 0 | 0 | 0.1 | not resolved | vibrates |
| 300 | Ho | 24 | 24 | 0.06 | 0.0153 ± 0.0005 | 1.21 ± 0.04 | 0 | 0 | 0.2 | not resolved | vibrates |
| 300 | Sc | 24 | 24 | 0.04 | 0.0140 ± 0.0005 | 1.11 ± 0.04 | 0 | 0 | 0.1 | not resolved | vibrates |
| 300 | Sn | 24 | 24 | 0.06 | 0.0220 ± 0.0007 | 1.73 ± 0.05 | 0 | 0 | 0.2 | not resolved | vibrates |
| 500 | Br | 264 | 264 | 0.08 | 0.0390 ± 0.0011 | 3.08 ± 0.09 | 0 | 0 | 0.3 | not resolved | vibrates |
| 500 | Gd | 24 | 24 | 0.07 | 0.0326 ± 0.0019 | 2.58 ± 0.15 | 0 | 0 | 0.3 | not resolved | vibrates |
| 500 | Ho | 24 | 24 | 0.09 | 0.0304 ± 0.0015 | 2.40 ± 0.12 | 0 | 0 | 0.3 | not resolved | vibrates |
| 500 | Sc | 24 | 24 | 0.07 | 0.0272 ± 0.0013 | 2.15 ± 0.10 | 0 | 0 | 0.2 | not resolved | vibrates |
| 500 | Sn | 24 | 24 | 0.07 | 0.0423 ± 0.0019 | 3.34 ± 0.15 | 0 | 0 | 0.4 | not resolved | vibrates |
| 700 | Br | 264 | 264 | 0.14 | 0.0567 ± 0.0006 | 4.48 ± 0.05 | 0 | 0 | 0.7 | not resolved | vibrates |
| 700 | Gd | 24 | 24 | 0.12 | 0.0490 ± 0.0018 | 3.87 ± 0.14 | 0 | 0 | 0.6 | not resolved | vibrates |
| 700 | Ho | 24 | 24 | 0.11 | 0.0424 ± 0.0012 | 3.35 ± 0.10 | 0 | 0 | 0.5 | not resolved | vibrates |
| 700 | Sc | 24 | 24 | 0.08 | 0.0372 ± 0.0012 | 2.93 ± 0.10 | 0 | 0 | 0.5 | not resolved | vibrates |
| 700 | Sn | 24 | 24 | 0.18 | 0.0640 ± 0.0030 | 5.05 ± 0.23 | 0 | 0 | 0.6 | not resolved | vibrates |
| 900 | Br | 264 | 264 | 0.16 | 0.0762 ± 0.0010 | 6.02 ± 0.08 | 0 | 0 | 0.7 | not resolved | vibrates |
| 900 | Gd | 24 | 24 | 0.12 | 0.0670 ± 0.0024 | 5.29 ± 0.19 | 0 | 0 | 0.7 | not resolved | vibrates |
| 900 | Ho | 24 | 24 | 0.12 | 0.0590 ± 0.0023 | 4.65 ± 0.18 | 0 | 0 | 0.5 | not resolved | vibrates |
| 900 | Sc | 24 | 24 | 0.14 | 0.0497 ± 0.0012 | 3.92 ± 0.10 | 0 | 0 | 0.5 | not resolved | vibrates |
| 900 | Sn | 24 | 24 | 0.16 | 0.0922 ± 0.0036 | 7.28 ± 0.28 | 0 | 0 | 0.9 | not resolved | vibrates |
| 1100 | Br | 264 | 258 | 0.28 | 0.1194 ± 0.0061 | 9.43 ± 0.49 | 0 | 0 | 1.0 | not resolved | vibrates |
| 1100 | Gd | 24 | 24 | 0.28 | 0.1108 ± 0.0080 | 8.75 ± 0.63 | 0 | 0 | 1.1 | not resolved | vibrates |
| 1100 | Ho | 24 | 23 | 0.25 | 0.0901 ± 0.0058 | 7.12 ± 0.46 | 0 | 0 | 0.9 | not resolved | vibrates |
| 1100 | Sc | 24 | 24 | 0.22 | 0.0747 ± 0.0041 | 5.90 ± 0.33 | 0 | 0 | 0.5 | not resolved | vibrates |
| 1100 | Sn | 24 | 18 | 0.29 | 0.1557 ± 0.0115 | 12.30 ± 0.91 | 0 | 0 | 0.9 | not resolved | vibrates |

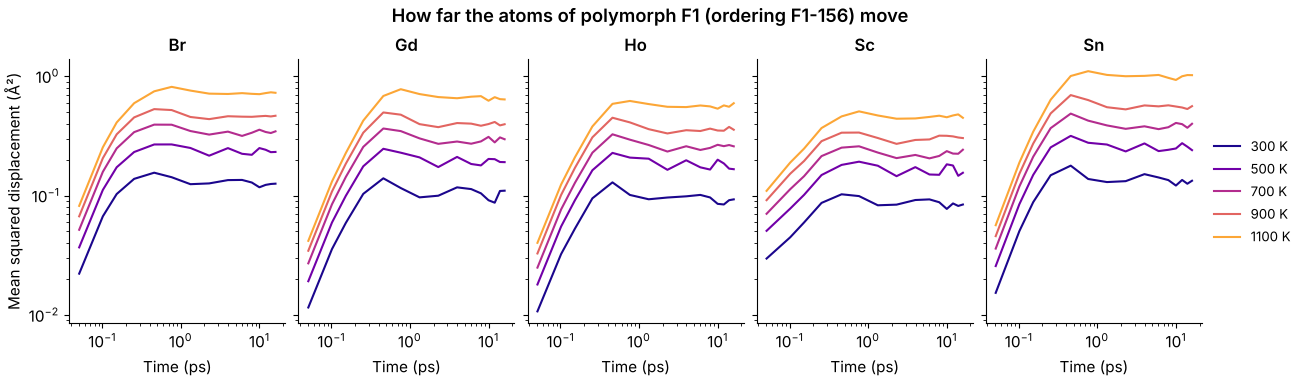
Each element's mean squared displacement against time in polymorph F1 (ordering F1-156), with no defects put in. A level line is bounded motion, such as vibration or a group's turning, and one that keeps rising is hopping, diffusion or the sliding of layers or chains.

#### Radial distributions

g(r) is the density of one element's atoms at a distance r from another's, over their mean density. It was gathered in the mean cell in steps of 0.05 Å, and is printed in steps of 0.1 Å from the first that isn't empty.

At 300 K:

| r (Å) | Br–Br | Br–Gd | Br–Ho | Br–Sc | Br–Sn | Gd–Gd | Gd–Ho | Gd–Sc | Gd–Sn | Ho–Ho | Ho–Sc | Ho–Sn | Sc–Sc | Sc–Sn | Sn–Sn |
| --- | --- | --- | --- | --- | --- | --- | --- | --- | --- | --- | --- | --- | --- | --- | --- |
| 2.35 | 0 | 0 | 0 | 0.01 | 0 | 0 | 0 | 0 | 0 | 0 | 0 | 0 | 0 | 0 | 0 |
| 2.45 | 0 | 0 | 0 | 0.52 | 0 | 0 | 0 | 0 | 0 | 0 | 0 | 0 | 0 | 0 | 0 |
| 2.55 | 0 | 0 | 0.10 | 6.60 | 0.03 | 0 | 0 | 0 | 0 | 0 | 0 | 0 | 0 | 0 | 0 |
| 2.65 | 0 | 0.62 | 2.89 | 13.27 | 0.91 | 0 | 0 | 0 | 0 | 0 | 0 | 0 | 0 | 0 | 0 |
| 2.75 | 0 | 4.88 | 10.33 | 6.70 | 3.65 | 0 | 0 | 0 | 0 | 0 | 0 | 0 | 0 | 0 | 0 |
| 2.85 | 0 | 9.07 | 8.61 | 1.34 | 4.87 | 0 | 0 | 0 | 0 | 0 | 0 | 0 | 0 | 0 | 0 |
| 2.95 | 0 | 6.96 | 3.00 | 0.13 | 3.80 | 0 | 0 | 0 | 0 | 0 | 0 | 0 | 0 | 0 | 0 |
| 3.05 | 0 | 3.63 | 1.02 | 0.02 | 2.94 | 0 | 0 | 0 | 0 | 0 | 0 | 0 | 0 | 0 | 0 |
| 3.15 | 0.01 | 1.35 | 0.40 | 0 | 2.61 | 0 | 0 | 0 | 0 | 0 | 0 | 0 | 0 | 0 | 0 |
| 3.25 | 0.07 | 0.33 | 0.14 | 0 | 2.04 | 0 | 0 | 0 | 0 | 0 | 0 | 0 | 0 | 0 | 0 |
| 3.35 | 0.31 | 0.12 | 0.03 | 0 | 1.93 | 0 | 0 | 0 | 0 | 0 | 0 | 0 | 0 | 0 | 0 |
| 3.45 | 0.95 | 0.10 | 0.02 | 0 | 1.48 | 0 | 0 | 0 | 0 | 0 | 0 | 0 | 0 | 0 | 0 |
| 3.55 | 1.93 | 0.16 | 0.02 | 0 | 1.05 | 0 | 0 | 0 | 0 | 0 | 0 | 0 | 0 | 0 | 0 |
| 3.65 | 3.24 | 0.18 | 0.05 | 0 | 0.62 | 0 | 0 | 0 | 0.02 | 0 | 0.05 | 0 | 0.05 | 0 | 0 |
| 3.75 | 4.15 | 0.23 | 0.08 | 0 | 0.49 | 0 | 0 | 0.02 | 0.51 | 0 | 0.38 | 0.09 | 1.20 | 0 | 0 |
| 3.85 | 4.19 | 0.25 | 0.10 | 0 | 0.47 | 0 | 0 | 0.17 | 3.08 | 0.17 | 2.50 | 1.10 | 4.95 | 0 | 0 |
| 3.95 | 3.60 | 0.30 | 0.08 | 0 | 0.33 | 0 | 0 | 1.55 | 8.86 | 2.44 | 4.50 | 3.06 | 9.19 | 0 | 0 |
| 4.05 | 2.88 | 0.26 | 0.10 | 0 | 0.25 | 0 | 0 | 3.20 | 10.88 | 7.17 | 3.45 | 3.84 | 6.32 | 0 | 0 |
| 4.15 | 2.00 | 0.29 | 0.09 | 0.01 | 0.15 | 0 | 0 | 3.85 | 7.26 | 9.01 | 0.79 | 2.33 | 1.80 | 0 | 0.04 |
| 4.25 | 1.25 | 0.29 | 0.12 | 0.08 | 0.16 | 0.03 | 0 | 1.85 | 2.61 | 2.73 | 0.09 | 0.82 | 0.07 | 0 | 0.45 |
| 4.35 | 0.72 | 0.43 | 0.23 | 0.20 | 0.16 | 0 | 0.02 | 0.38 | 1.07 | 0.40 | 0.05 | 0.33 | 0 | 0.02 | 1.09 |
| 4.45 | 0.39 | 0.48 | 0.46 | 0.55 | 0.28 | 0.22 | 0.22 | 0.30 | 1.26 | 0 | 0.02 | 0.70 | 0 | 0.10 | 2.95 |
| 4.55 | 0.19 | 0.49 | 0.87 | 1.10 | 0.43 | 1.12 | 0.95 | 1.56 | 2.93 | 0 | 0.11 | 1.08 | 0 | 0.30 | 4.66 |
| 4.65 | 0.08 | 0.57 | 1.30 | 1.77 | 0.67 | 2.44 | 2.47 | 2.82 | 3.81 | 0 | 0.58 | 1.41 | 0 | 1.40 | 4.16 |
| 4.75 | 0.05 | 0.70 | 1.74 | 1.99 | 0.90 | 2.04 | 4.48 | 3.69 | 3.41 | 0 | 1.00 | 1.66 | 0 | 2.90 | 2.55 |
| 4.85 | 0.06 | 0.84 | 1.68 | 2.00 | 1.13 | 1.93 | 4.88 | 2.54 | 2.28 | 0 | 1.20 | 1.91 | 0 | 3.59 | 1.29 |
| 4.95 | 0.12 | 1.03 | 1.43 | 1.65 | 1.18 | 0.33 | 3.99 | 1.15 | 1.35 | 0 | 0.72 | 3.11 | 0 | 3.88 | 0.23 |
| 5.05 | 0.25 | 1.04 | 1.18 | 1.14 | 1.17 | 0.12 | 2.10 | 0.21 | 0.76 | 0 | 0.26 | 2.37 | 0 | 2.23 | 0.07 |
| 5.15 | 0.42 | 1.05 | 0.78 | 0.67 | 0.99 | 0.05 | 0.54 | 0.04 | 0.32 | 0 | 0.20 | 1.97 | 0 | 0.86 | 0.02 |
| 5.25 | 0.67 | 1.03 | 0.49 | 0.31 | 0.74 | 0 | 0.13 | 0.25 | 0.08 | 0 | 1.17 | 0.78 | 0 | 0.20 | 0 |
| 5.35 | 0.82 | 0.88 | 0.32 | 0.11 | 0.69 | 0 | 0.01 | 0.91 | 0.08 | 0 | 3.71 | 0.18 | 0 | 0.07 | 0 |
| 5.45 | 0.90 | 0.81 | 0.28 | 0.05 | 0.66 | 0 | 0 | 1.33 | 0 | 0 | 2.96 | 0.04 | 0 | 0 | 0 |
| 5.55 | 1.05 | 0.79 | 0.29 | 0.06 | 0.71 | 0 | 0 | 0.52 | 0 | 0 | 1.25 | 0 | 0 | 0 | 0 |
| 5.65 | 1.03 | 0.65 | 0.40 | 0.19 | 0.66 | 0 | 0 | 0.11 | 0 | 0 | 0.26 | 0 | 0 | 0 | 0 |
| 5.75 | 0.86 | 0.66 | 0.54 | 0.52 | 0.59 | 0 | 0 | 0.02 | 0 | 0 | 0.02 | 0 | 0 | 0 | 0 |
| 5.85 | 0.71 | 0.79 | 1.04 | 1.15 | 0.56 | 0 | 0 | 0 | 0 | 0 | 0 | 0 | 0 | 0 | 0 |
| 5.95 | 0.54 | 1.00 | 1.53 | 2.08 | 0.82 | 0 | 0 | 0 | 0.01 | 0 | 0 | 0.02 | 0 | 0 | 0.02 |

At 500 K:

| r (Å) | Br–Br | Br–Gd | Br–Ho | Br–Sc | Br–Sn | Gd–Gd | Gd–Ho | Gd–Sc | Gd–Sn | Ho–Ho | Ho–Sc | Ho–Sn | Sc–Sc | Sc–Sn | Sn–Sn |
| --- | --- | --- | --- | --- | --- | --- | --- | --- | --- | --- | --- | --- | --- | --- | --- |
| 2.35 | 0 | 0 | 0 | 0.07 | 0 | 0 | 0 | 0 | 0 | 0 | 0 | 0 | 0 | 0 | 0 |
| 2.45 | 0 | 0 | 0 | 1.61 | 0.01 | 0 | 0 | 0 | 0 | 0 | 0 | 0 | 0 | 0 | 0 |
| 2.55 | 0 | 0.11 | 0.54 | 6.88 | 0.21 | 0 | 0 | 0 | 0 | 0 | 0 | 0 | 0 | 0 | 0 |
| 2.65 | 0 | 1.34 | 3.93 | 10.07 | 1.36 | 0 | 0 | 0 | 0 | 0 | 0 | 0 | 0 | 0 | 0 |
| 2.75 | 0 | 5.11 | 8.61 | 6.93 | 3.58 | 0 | 0 | 0 | 0 | 0 | 0 | 0 | 0 | 0 | 0 |
| 2.85 | 0 | 7.72 | 7.71 | 2.42 | 4.19 | 0 | 0 | 0 | 0 | 0 | 0 | 0 | 0 | 0 | 0 |
| 2.95 | 0 | 6.21 | 3.77 | 0.67 | 3.63 | 0 | 0 | 0 | 0 | 0 | 0 | 0 | 0 | 0 | 0 |
| 3.05 | 0 | 3.78 | 1.30 | 0.14 | 3.11 | 0 | 0 | 0 | 0 | 0 | 0 | 0 | 0 | 0 | 0 |
| 3.15 | 0.04 | 1.70 | 0.51 | 0.02 | 2.45 | 0 | 0 | 0 | 0 | 0 | 0 | 0 | 0 | 0 | 0 |
| 3.25 | 0.16 | 0.80 | 0.24 | 0 | 2.16 | 0 | 0 | 0 | 0 | 0 | 0 | 0 | 0 | 0 | 0 |
| 3.35 | 0.53 | 0.40 | 0.12 | 0 | 1.88 | 0 | 0 | 0 | 0 | 0 | 0 | 0 | 0 | 0 | 0 |
| 3.45 | 1.23 | 0.21 | 0.07 | 0 | 1.45 | 0 | 0 | 0 | 0 | 0 | 0 | 0 | 0 | 0 | 0 |
| 3.55 | 2.09 | 0.21 | 0.06 | 0 | 1.16 | 0 | 0 | 0 | 0 | 0 | 0 | 0 | 0.05 | 0 | 0 |
| 3.65 | 3.00 | 0.17 | 0.05 | 0 | 0.78 | 0 | 0 | 0 | 0.14 | 0.05 | 0.05 | 0.07 | 0.43 | 0 | 0 |
| 3.75 | 3.62 | 0.17 | 0.08 | 0 | 0.61 | 0 | 0 | 0.09 | 1.47 | 0.14 | 0.68 | 0.41 | 1.49 | 0 | 0 |
| 3.85 | 3.59 | 0.20 | 0.07 | 0 | 0.44 | 0 | 0.02 | 0.51 | 3.68 | 0.56 | 2.19 | 1.61 | 4.26 | 0 | 0 |
| 3.95 | 3.31 | 0.28 | 0.08 | 0.01 | 0.33 | 0 | 0 | 1.45 | 6.54 | 3.06 | 3.54 | 2.25 | 7.48 | 0 | 0 |
| 4.05 | 2.68 | 0.25 | 0.10 | 0.03 | 0.23 | 0 | 0 | 3.02 | 8.44 | 5.75 | 3.24 | 3.20 | 5.85 | 0 | 0.08 |
| 4.15 | 2.09 | 0.22 | 0.12 | 0.06 | 0.16 | 0 | 0 | 3.04 | 7.78 | 7.76 | 1.60 | 2.33 | 3.01 | 0.02 | 0.11 |
| 4.25 | 1.49 | 0.31 | 0.19 | 0.15 | 0.17 | 0.03 | 0.07 | 1.93 | 4.06 | 3.48 | 0.52 | 1.28 | 0.92 | 0 | 0.95 |
| 4.35 | 0.99 | 0.38 | 0.30 | 0.36 | 0.22 | 0.24 | 0.13 | 1.15 | 2.23 | 0.95 | 0.07 | 0.76 | 0.20 | 0.15 | 1.35 |
| 4.45 | 0.63 | 0.39 | 0.58 | 0.59 | 0.27 | 0.58 | 0.67 | 1.00 | 1.86 | 0.42 | 0.13 | 0.87 | 0 | 0.27 | 2.71 |
| 4.55 | 0.36 | 0.49 | 0.79 | 1.07 | 0.46 | 0.95 | 1.39 | 1.84 | 2.41 | 0 | 0.35 | 1.20 | 0 | 0.91 | 3.36 |
| 4.65 | 0.21 | 0.62 | 1.17 | 1.47 | 0.61 | 1.54 | 2.52 | 2.44 | 3.04 | 0 | 0.59 | 1.51 | 0 | 1.56 | 3.64 |
| 4.75 | 0.14 | 0.74 | 1.32 | 1.71 | 0.85 | 1.89 | 3.82 | 2.59 | 3.06 | 0 | 0.73 | 1.92 | 0 | 2.70 | 2.55 |
| 4.85 | 0.13 | 0.87 | 1.44 | 1.62 | 0.95 | 1.42 | 4.20 | 2.23 | 2.67 | 0 | 0.87 | 1.97 | 0 | 2.80 | 1.61 |
| 4.95 | 0.18 | 0.94 | 1.47 | 1.55 | 1.13 | 0.86 | 3.44 | 1.25 | 1.51 | 0 | 0.65 | 2.19 | 0 | 2.88 | 0.83 |
| 5.05 | 0.26 | 1.02 | 1.24 | 1.19 | 1.06 | 0.50 | 1.98 | 0.78 | 1.04 | 0 | 0.58 | 2.04 | 0 | 2.18 | 0.30 |
| 5.15 | 0.41 | 1.07 | 0.90 | 0.88 | 1.02 | 0.24 | 1.13 | 0.30 | 0.43 | 0 | 0.72 | 1.74 | 0 | 1.15 | 0.15 |
| 5.25 | 0.58 | 1.04 | 0.62 | 0.51 | 0.88 | 0.05 | 0.56 | 0.57 | 0.31 | 0 | 1.62 | 0.97 | 0 | 0.78 | 0.02 |
| 5.35 | 0.74 | 0.90 | 0.45 | 0.29 | 0.85 | 0.02 | 0.11 | 0.84 | 0.13 | 0 | 2.62 | 0.54 | 0 | 0.22 | 0 |
| 5.45 | 0.87 | 0.87 | 0.39 | 0.21 | 0.73 | 0 | 0.01 | 1.05 | 0 | 0 | 2.67 | 0.18 | 0 | 0.08 | 0 |
| 5.55 | 0.96 | 0.74 | 0.42 | 0.21 | 0.67 | 0 | 0 | 0.52 | 0.02 | 0 | 1.38 | 0.06 | 0 | 0.02 | 0 |
| 5.65 | 0.92 | 0.69 | 0.48 | 0.38 | 0.65 | 0 | 0 | 0.18 | 0 | 0 | 0.51 | 0.05 | 0 | 0 | 0 |
| 5.75 | 0.86 | 0.69 | 0.68 | 0.74 | 0.62 | 0 | 0 | 0.03 | 0.01 | 0 | 0.17 | 0.01 | 0 | 0 | 0 |
| 5.85 | 0.74 | 0.79 | 1.01 | 1.28 | 0.73 | 0 | 0 | 0 | 0.02 | 0 | 0.04 | 0.01 | 0 | 0 | 0 |
| 5.95 | 0.64 | 1.00 | 1.53 | 1.88 | 0.88 | 0.02 | 0 | 0 | 0.05 | 0 | 0.04 | 0.01 | 0 | 0.01 | 0.09 |

At 700 K:

| r (Å) | Br–Br | Br–Gd | Br–Ho | Br–Sc | Br–Sn | Gd–Gd | Gd–Ho | Gd–Sc | Gd–Sn | Ho–Ho | Ho–Sc | Ho–Sn | Sc–Sc | Sc–Sn | Sn–Sn |
| --- | --- | --- | --- | --- | --- | --- | --- | --- | --- | --- | --- | --- | --- | --- | --- |
| 2.35 | 0 | 0 | 0 | 0.19 | 0 | 0 | 0 | 0 | 0 | 0 | 0 | 0 | 0 | 0 | 0 |
| 2.45 | 0 | 0 | 0.03 | 2.23 | 0.03 | 0 | 0 | 0 | 0 | 0 | 0 | 0 | 0 | 0 | 0 |
| 2.55 | 0 | 0.25 | 0.76 | 6.85 | 0.44 | 0 | 0 | 0 | 0 | 0 | 0 | 0 | 0 | 0 | 0 |
| 2.65 | 0 | 1.82 | 4.41 | 8.92 | 1.62 | 0 | 0 | 0 | 0 | 0 | 0 | 0 | 0 | 0 | 0 |
| 2.75 | 0 | 5.37 | 7.82 | 6.45 | 3.32 | 0 | 0 | 0 | 0 | 0 | 0 | 0 | 0 | 0 | 0 |
| 2.85 | 0 | 6.85 | 6.94 | 3.06 | 3.72 | 0 | 0 | 0 | 0 | 0 | 0 | 0 | 0 | 0 | 0 |
| 2.95 | 0 | 5.54 | 3.96 | 1.15 | 3.62 | 0 | 0 | 0 | 0 | 0 | 0 | 0 | 0 | 0 | 0 |
| 3.05 | 0.01 | 3.65 | 1.78 | 0.36 | 3.12 | 0 | 0 | 0 | 0 | 0 | 0 | 0 | 0 | 0 | 0 |
| 3.15 | 0.08 | 2.10 | 0.77 | 0.13 | 2.53 | 0 | 0 | 0 | 0 | 0 | 0 | 0 | 0 | 0 | 0 |
| 3.25 | 0.26 | 1.10 | 0.41 | 0.03 | 2.13 | 0 | 0 | 0 | 0 | 0 | 0 | 0 | 0 | 0 | 0 |
| 3.35 | 0.69 | 0.65 | 0.21 | 0.02 | 1.83 | 0 | 0 | 0 | 0 | 0 | 0 | 0 | 0 | 0 | 0 |
| 3.45 | 1.36 | 0.38 | 0.12 | 0 | 1.49 | 0 | 0 | 0 | 0.03 | 0 | 0 | 0 | 0 | 0 | 0 |
| 3.55 | 2.06 | 0.25 | 0.11 | 0 | 1.23 | 0 | 0 | 0 | 0.15 | 0 | 0 | 0.05 | 0.05 | 0 | 0 |
| 3.65 | 2.75 | 0.24 | 0.08 | 0 | 0.83 | 0 | 0 | 0 | 0.71 | 0 | 0.20 | 0.25 | 0.49 | 0 | 0 |
| 3.75 | 3.17 | 0.18 | 0.07 | 0 | 0.63 | 0 | 0 | 0.21 | 1.88 | 0.14 | 0.61 | 0.44 | 1.72 | 0 | 0 |
| 3.85 | 3.22 | 0.19 | 0.07 | 0 | 0.50 | 0 | 0 | 0.79 | 3.36 | 1.19 | 1.70 | 1.37 | 4.12 | 0 | 0 |
| 3.95 | 2.90 | 0.22 | 0.08 | 0.02 | 0.36 | 0 | 0 | 1.22 | 6.20 | 2.64 | 2.86 | 1.87 | 5.67 | 0 | 0.08 |
| 4.05 | 2.59 | 0.24 | 0.08 | 0.03 | 0.34 | 0 | 0 | 2.48 | 6.92 | 5.64 | 3.11 | 2.36 | 6.00 | 0 | 0.24 |
| 4.15 | 2.08 | 0.25 | 0.15 | 0.09 | 0.24 | 0 | 0.02 | 2.78 | 6.39 | 5.98 | 2.25 | 2.42 | 3.20 | 0.06 | 0.38 |
| 4.25 | 1.63 | 0.28 | 0.20 | 0.16 | 0.24 | 0.18 | 0.13 | 2.31 | 4.55 | 4.33 | 0.95 | 1.55 | 2.00 | 0.13 | 1.13 |
| 4.35 | 1.21 | 0.32 | 0.36 | 0.34 | 0.25 | 0.31 | 0.31 | 1.25 | 3.87 | 2.08 | 0.37 | 1.39 | 0.69 | 0.33 | 1.42 |
| 4.45 | 0.89 | 0.42 | 0.50 | 0.57 | 0.35 | 0.76 | 0.78 | 1.42 | 2.57 | 0.53 | 0.17 | 1.17 | 0.07 | 0.45 | 2.65 |
| 4.55 | 0.61 | 0.46 | 0.75 | 0.95 | 0.48 | 0.76 | 1.36 | 1.47 | 2.42 | 0.06 | 0.35 | 1.06 | 0.03 | 0.77 | 2.57 |
| 4.65 | 0.42 | 0.62 | 0.98 | 1.22 | 0.55 | 1.04 | 2.08 | 2.07 | 2.79 | 0 | 0.47 | 1.35 | 0 | 1.24 | 2.58 |
| 4.75 | 0.31 | 0.67 | 1.13 | 1.47 | 0.75 | 1.48 | 2.80 | 2.19 | 2.21 | 0 | 0.59 | 1.48 | 0 | 1.95 | 2.65 |
| 4.85 | 0.23 | 0.81 | 1.27 | 1.50 | 0.91 | 1.12 | 3.39 | 2.01 | 2.36 | 0 | 0.68 | 1.39 | 0 | 2.26 | 1.51 |
| 4.95 | 0.25 | 0.84 | 1.25 | 1.41 | 0.94 | 1.24 | 3.23 | 1.53 | 2.04 | 0 | 0.67 | 2.16 | 0 | 2.61 | 1.02 |
| 5.05 | 0.30 | 1.00 | 1.28 | 1.22 | 0.97 | 0.69 | 2.34 | 1.22 | 1.32 | 0 | 0.58 | 1.78 | 0 | 2.20 | 0.88 |
| 5.15 | 0.41 | 0.96 | 1.02 | 1.06 | 0.95 | 0.40 | 1.78 | 0.80 | 0.66 | 0 | 1.07 | 1.66 | 0 | 1.63 | 0.49 |
| 5.25 | 0.55 | 1.00 | 0.82 | 0.73 | 0.95 | 0.21 | 1.06 | 0.76 | 0.49 | 0 | 2.03 | 1.25 | 0 | 0.94 | 0.17 |
| 5.35 | 0.66 | 0.92 | 0.66 | 0.53 | 0.83 | 0.11 | 0.46 | 0.91 | 0.26 | 0 | 2.56 | 1.06 | 0 | 0.71 | 0.12 |
| 5.45 | 0.77 | 0.90 | 0.51 | 0.38 | 0.82 | 0.07 | 0.28 | 0.78 | 0.26 | 0 | 2.23 | 0.55 | 0 | 0.31 | 0.07 |
| 5.55 | 0.84 | 0.86 | 0.53 | 0.37 | 0.68 | 0.04 | 0.13 | 0.56 | 0.05 | 0 | 1.50 | 0.36 | 0 | 0.21 | 0.02 |
| 5.65 | 0.85 | 0.81 | 0.60 | 0.51 | 0.71 | 0 | 0.04 | 0.32 | 0.08 | 0 | 0.69 | 0.20 | 0 | 0.04 | 0.02 |
| 5.75 | 0.79 | 0.85 | 0.78 | 0.82 | 0.72 | 0 | 0.02 | 0.06 | 0.03 | 0 | 0.26 | 0.06 | 0 | 0.02 | 0.04 |
| 5.85 | 0.72 | 0.80 | 1.08 | 1.15 | 0.83 | 0.04 | 0 | 0.05 | 0.07 | 0.02 | 0.04 | 0.07 | 0.04 | 0 | 0 |
| 5.95 | 0.68 | 0.93 | 1.32 | 1.62 | 1.04 | 0.02 | 0.02 | 0.03 | 0.11 | 0.04 | 0.07 | 0.01 | 0 | 0 | 0.15 |

At 900 K:

| r (Å) | Br–Br | Br–Gd | Br–Ho | Br–Sc | Br–Sn | Gd–Gd | Gd–Ho | Gd–Sc | Gd–Sn | Ho–Ho | Ho–Sc | Ho–Sn | Sc–Sc | Sc–Sn | Sn–Sn |
| --- | --- | --- | --- | --- | --- | --- | --- | --- | --- | --- | --- | --- | --- | --- | --- |
| 2.15 | 0 | 0 | 0 | 0.01 | 0 | 0 | 0 | 0 | 0 | 0 | 0 | 0 | 0 | 0 | 0 |
| 2.25 | 0 | 0 | 0 | 0.01 | 0 | 0 | 0 | 0 | 0 | 0 | 0 | 0 | 0 | 0 | 0 |
| 2.35 | 0 | 0 | 0 | 0.53 | 0 | 0 | 0 | 0 | 0 | 0 | 0 | 0 | 0 | 0 | 0 |
| 2.45 | 0 | 0.04 | 0.11 | 2.76 | 0.08 | 0 | 0 | 0 | 0 | 0 | 0 | 0 | 0 | 0 | 0 |
| 2.55 | 0 | 0.47 | 1.47 | 6.43 | 0.50 | 0 | 0 | 0 | 0 | 0 | 0 | 0 | 0 | 0 | 0 |
| 2.65 | 0 | 2.44 | 4.62 | 8.04 | 1.78 | 0 | 0 | 0 | 0 | 0 | 0 | 0 | 0 | 0 | 0 |
| 2.75 | 0 | 5.18 | 7.16 | 5.58 | 3.04 | 0 | 0 | 0 | 0 | 0 | 0 | 0 | 0 | 0 | 0 |
| 2.85 | 0 | 6.06 | 6.07 | 3.24 | 3.86 | 0 | 0 | 0 | 0 | 0 | 0 | 0 | 0 | 0 | 0 |
| 2.95 | 0 | 5.25 | 3.86 | 1.75 | 3.31 | 0 | 0 | 0 | 0 | 0 | 0 | 0 | 0 | 0 | 0 |
| 3.05 | 0.04 | 3.42 | 2.07 | 0.67 | 3.03 | 0 | 0 | 0 | 0 | 0 | 0 | 0 | 0 | 0 | 0 |
| 3.15 | 0.12 | 2.02 | 0.99 | 0.27 | 2.55 | 0 | 0 | 0 | 0 | 0 | 0 | 0 | 0 | 0 | 0 |
| 3.25 | 0.37 | 1.29 | 0.50 | 0.09 | 2.05 | 0 | 0 | 0 | 0 | 0 | 0 | 0 | 0 | 0 | 0 |
| 3.35 | 0.78 | 0.73 | 0.25 | 0.06 | 1.79 | 0 | 0 | 0 | 0 | 0 | 0 | 0.03 | 0 | 0 | 0 |
| 3.45 | 1.44 | 0.56 | 0.15 | 0.02 | 1.53 | 0 | 0 | 0 | 0 | 0 | 0 | 0.06 | 0.05 | 0 | 0 |
| 3.55 | 2.14 | 0.33 | 0.13 | 0.01 | 1.09 | 0 | 0 | 0.03 | 0.21 | 0 | 0.16 | 0.08 | 0.16 | 0 | 0 |
| 3.65 | 2.64 | 0.31 | 0.09 | 0 | 0.89 | 0 | 0 | 0.05 | 0.77 | 0.05 | 0.25 | 0.30 | 0.94 | 0 | 0.05 |
| 3.75 | 2.87 | 0.26 | 0.10 | 0.01 | 0.70 | 0 | 0 | 0.30 | 2.21 | 0.47 | 0.82 | 0.68 | 2.07 | 0 | 0 |
| 3.85 | 3.04 | 0.25 | 0.11 | 0.01 | 0.57 | 0 | 0 | 0.63 | 3.20 | 1.34 | 1.63 | 1.47 | 3.79 | 0 | 0.09 |
| 3.95 | 2.73 | 0.21 | 0.12 | 0.03 | 0.43 | 0 | 0 | 0.91 | 5.38 | 3.22 | 2.39 | 1.70 | 5.15 | 0 | 0.08 |
| 4.05 | 2.49 | 0.24 | 0.13 | 0.05 | 0.35 | 0 | 0.08 | 2.38 | 5.70 | 4.12 | 2.57 | 1.98 | 4.81 | 0.02 | 0.57 |
| 4.15 | 2.03 | 0.25 | 0.18 | 0.11 | 0.35 | 0 | 0.02 | 2.69 | 6.20 | 5.32 | 2.05 | 2.41 | 3.48 | 0.08 | 0.38 |
| 4.25 | 1.62 | 0.32 | 0.27 | 0.23 | 0.34 | 0.11 | 0.18 | 2.51 | 5.34 | 3.91 | 1.18 | 1.58 | 1.95 | 0.18 | 0.77 |
| 4.35 | 1.32 | 0.36 | 0.38 | 0.39 | 0.32 | 0.39 | 0.42 | 1.42 | 3.91 | 2.84 | 0.46 | 1.35 | 1.12 | 0.23 | 1.40 |
| 4.45 | 0.97 | 0.40 | 0.50 | 0.66 | 0.40 | 0.37 | 0.94 | 1.24 | 3.10 | 0.97 | 0.50 | 1.12 | 0.57 | 0.45 | 2.24 |
| 4.55 | 0.70 | 0.45 | 0.76 | 0.89 | 0.51 | 1.21 | 1.25 | 1.65 | 2.80 | 0.29 | 0.42 | 1.15 | 0.10 | 0.58 | 1.98 |
| 4.65 | 0.51 | 0.61 | 0.93 | 1.14 | 0.54 | 1.13 | 1.98 | 1.81 | 2.12 | 0.15 | 0.44 | 1.46 | 0.03 | 1.15 | 2.21 |
| 4.75 | 0.38 | 0.66 | 1.11 | 1.37 | 0.69 | 1.26 | 2.31 | 2.16 | 2.34 | 0 | 0.48 | 1.51 | 0 | 1.85 | 2.20 |
| 4.85 | 0.33 | 0.76 | 1.15 | 1.42 | 0.77 | 1.21 | 2.80 | 1.98 | 2.24 | 0 | 0.49 | 1.72 | 0 | 2.03 | 2.06 |
| 4.95 | 0.30 | 0.84 | 1.19 | 1.34 | 0.85 | 0.68 | 2.74 | 1.22 | 1.49 | 0.03 | 0.76 | 1.81 | 0 | 2.29 | 1.27 |
| 5.05 | 0.33 | 0.92 | 1.17 | 1.21 | 0.91 | 0.52 | 2.25 | 1.37 | 1.47 | 0 | 0.75 | 1.79 | 0 | 1.85 | 1.06 |
| 5.15 | 0.43 | 0.97 | 0.93 | 0.97 | 0.91 | 0.65 | 2.07 | 0.83 | 0.96 | 0 | 1.27 | 1.50 | 0 | 1.92 | 0.45 |
| 5.25 | 0.54 | 0.97 | 0.84 | 0.75 | 0.86 | 0.48 | 1.34 | 1.00 | 0.90 | 0 | 1.67 | 1.41 | 0 | 1.14 | 0.46 |
| 5.35 | 0.66 | 0.88 | 0.72 | 0.60 | 0.82 | 0.18 | 0.70 | 0.82 | 0.51 | 0 | 2.19 | 1.01 | 0 | 1.01 | 0.23 |
| 5.45 | 0.75 | 0.83 | 0.66 | 0.48 | 0.82 | 0.13 | 0.65 | 0.75 | 0.26 | 0 | 2.23 | 0.57 | 0 | 0.54 | 0.09 |
| 5.55 | 0.79 | 0.85 | 0.59 | 0.54 | 0.75 | 0.07 | 0.25 | 0.67 | 0.22 | 0 | 1.52 | 0.36 | 0 | 0.19 | 0.13 |
| 5.65 | 0.78 | 0.81 | 0.67 | 0.67 | 0.83 | 0 | 0.11 | 0.41 | 0.06 | 0.04 | 0.94 | 0.21 | 0 | 0.11 | 0.15 |
| 5.75 | 0.76 | 0.87 | 0.86 | 0.89 | 0.83 | 0.04 | 0.05 | 0.22 | 0.13 | 0.06 | 0.42 | 0.17 | 0 | 0.10 | 0.04 |
| 5.85 | 0.72 | 0.90 | 1.06 | 1.16 | 0.91 | 0.04 | 0.03 | 0.08 | 0.11 | 0.08 | 0.23 | 0.06 | 0.06 | 0.02 | 0.12 |
| 5.95 | 0.71 | 0.98 | 1.32 | 1.52 | 1.07 | 0.09 | 0.04 | 0.02 | 0.11 | 0.11 | 0.12 | 0.04 | 0.07 | 0.04 | 0.09 |

At 1100 K:

| r (Å) | Br–Br | Br–Gd | Br–Ho | Br–Sc | Br–Sn | Gd–Gd | Gd–Ho | Gd–Sc | Gd–Sn | Ho–Ho | Ho–Sc | Ho–Sn | Sc–Sc | Sc–Sn | Sn–Sn |
| --- | --- | --- | --- | --- | --- | --- | --- | --- | --- | --- | --- | --- | --- | --- | --- |
| 2.15 | 0 | 0 | 0 | 0.01 | 0 | 0 | 0 | 0 | 0 | 0 | 0 | 0 | 0 | 0 | 0 |
| 2.25 | 0 | 0 | 0 | 0.08 | 0 | 0 | 0 | 0 | 0 | 0 | 0 | 0 | 0 | 0 | 0 |
| 2.35 | 0 | 0 | 0.03 | 0.83 | 0.02 | 0 | 0 | 0 | 0 | 0 | 0 | 0 | 0 | 0 | 0 |
| 2.45 | 0 | 0.10 | 0.30 | 3.04 | 0.24 | 0 | 0 | 0 | 0 | 0 | 0 | 0 | 0 | 0 | 0 |
| 2.55 | 0 | 0.94 | 1.72 | 6.30 | 0.78 | 0 | 0 | 0 | 0 | 0 | 0 | 0 | 0 | 0 | 0 |
| 2.65 | 0 | 2.86 | 4.78 | 7.49 | 2.07 | 0 | 0 | 0 | 0 | 0 | 0 | 0 | 0 | 0 | 0 |
| 2.75 | 0 | 5.25 | 6.36 | 5.39 | 3.01 | 0 | 0 | 0 | 0 | 0 | 0 | 0 | 0 | 0 | 0 |
| 2.85 | 0 | 5.72 | 5.89 | 3.57 | 3.35 | 0 | 0 | 0 | 0 | 0 | 0 | 0 | 0 | 0 | 0 |
| 2.95 | 0.01 | 4.66 | 4.08 | 1.84 | 3.15 | 0 | 0 | 0 | 0 | 0 | 0 | 0 | 0 | 0 | 0 |
| 3.05 | 0.06 | 3.21 | 2.18 | 0.94 | 2.92 | 0 | 0 | 0 | 0 | 0 | 0 | 0 | 0 | 0 | 0 |
| 3.15 | 0.21 | 2.21 | 1.20 | 0.42 | 2.52 | 0 | 0 | 0 | 0 | 0 | 0 | 0 | 0 | 0 | 0 |
| 3.25 | 0.50 | 1.35 | 0.69 | 0.29 | 2.12 | 0 | 0 | 0 | 0 | 0 | 0 | 0 | 0 | 0 | 0 |
| 3.35 | 0.93 | 0.86 | 0.36 | 0.13 | 1.69 | 0 | 0 | 0 | 0.03 | 0 | 0 | 0 | 0.06 | 0 | 0 |
| 3.45 | 1.50 | 0.55 | 0.27 | 0.05 | 1.37 | 0 | 0 | 0 | 0.20 | 0 | 0.06 | 0.03 | 0.06 | 0 | 0.06 |
| 3.55 | 2.00 | 0.42 | 0.14 | 0.03 | 1.17 | 0 | 0 | 0 | 0.33 | 0 | 0.05 | 0.08 | 0.27 | 0 | 0 |
| 3.65 | 2.40 | 0.35 | 0.18 | 0.02 | 0.97 | 0 | 0.05 | 0.05 | 0.88 | 0.26 | 0.15 | 0.36 | 0.98 | 0 | 0.05 |
| 3.75 | 2.58 | 0.33 | 0.11 | 0.02 | 0.79 | 0 | 0.02 | 0.39 | 1.76 | 0.49 | 0.83 | 0.79 | 1.67 | 0 | 0.05 |
| 3.85 | 2.63 | 0.28 | 0.10 | 0.04 | 0.61 | 0 | 0.05 | 0.70 | 3.52 | 1.35 | 1.54 | 1.19 | 3.26 | 0 | 0.09 |
| 3.95 | 2.46 | 0.25 | 0.12 | 0.05 | 0.54 | 0.04 | 0.11 | 1.63 | 4.45 | 2.84 | 2.50 | 1.28 | 5.49 | 0.07 | 0.31 |
| 4.05 | 2.31 | 0.29 | 0.14 | 0.08 | 0.44 | 0.04 | 0.11 | 2.01 | 5.35 | 3.91 | 2.30 | 1.58 | 4.72 | 0.04 | 0.38 |
| 4.15 | 1.94 | 0.28 | 0.21 | 0.13 | 0.44 | 0 | 0.30 | 2.03 | 5.72 | 4.58 | 2.11 | 1.97 | 3.14 | 0.30 | 0.32 |
| 4.25 | 1.68 | 0.28 | 0.31 | 0.25 | 0.40 | 0.08 | 0.48 | 2.22 | 5.38 | 4.09 | 1.55 | 1.97 | 2.53 | 0.50 | 1.03 |
| 4.35 | 1.34 | 0.39 | 0.43 | 0.38 | 0.41 | 0.26 | 0.53 | 1.86 | 4.04 | 3.08 | 1.28 | 1.61 | 1.72 | 0.46 | 1.46 |
| 4.45 | 1.10 | 0.41 | 0.48 | 0.56 | 0.46 | 0.59 | 0.94 | 1.62 | 3.61 | 1.71 | 0.44 | 1.45 | 0.52 | 0.57 | 1.39 |
| 4.55 | 0.92 | 0.44 | 0.64 | 0.74 | 0.44 | 0.60 | 1.58 | 1.50 | 2.90 | 0.80 | 0.45 | 1.42 | 0.40 | 1.12 | 2.01 |
| 4.65 | 0.74 | 0.56 | 0.74 | 0.96 | 0.48 | 1.02 | 1.46 | 1.63 | 2.46 | 0.22 | 0.19 | 1.46 | 0.03 | 1.05 | 1.56 |
| 4.75 | 0.60 | 0.64 | 0.91 | 1.21 | 0.60 | 0.98 | 2.24 | 1.46 | 2.13 | 0.06 | 0.52 | 1.52 | 0.03 | 1.28 | 1.96 |
| 4.85 | 0.52 | 0.74 | 0.97 | 1.29 | 0.66 | 1.14 | 2.07 | 1.29 | 1.95 | 0 | 0.41 | 1.48 | 0.03 | 1.50 | 1.53 |
| 4.95 | 0.46 | 0.83 | 1.07 | 1.21 | 0.77 | 0.62 | 1.90 | 1.31 | 1.77 | 0 | 0.66 | 1.61 | 0 | 1.46 | 1.41 |
| 5.05 | 0.48 | 0.82 | 1.13 | 1.14 | 0.76 | 0.76 | 2.13 | 1.22 | 1.18 | 0 | 0.91 | 1.19 | 0.03 | 1.61 | 1.30 |
| 5.15 | 0.51 | 0.87 | 1.03 | 1.04 | 0.84 | 0.50 | 1.78 | 1.20 | 1.08 | 0 | 1.40 | 1.30 | 0 | 1.35 | 0.94 |
| 5.25 | 0.57 | 0.85 | 0.96 | 0.92 | 0.86 | 0.40 | 1.30 | 1.39 | 1.27 | 0 | 1.95 | 1.15 | 0 | 1.25 | 0.53 |
| 5.35 | 0.64 | 0.93 | 0.83 | 0.81 | 0.87 | 0.29 | 1.18 | 1.26 | 1.02 | 0.02 | 2.11 | 1.04 | 0 | 1.10 | 0.46 |
| 5.45 | 0.69 | 0.89 | 0.83 | 0.78 | 0.88 | 0.32 | 0.71 | 0.92 | 0.51 | 0 | 1.84 | 0.80 | 0.02 | 0.64 | 0.51 |
| 5.55 | 0.71 | 0.88 | 0.75 | 0.75 | 0.90 | 0.25 | 0.51 | 0.82 | 0.51 | 0 | 1.29 | 0.74 | 0 | 0.58 | 0.36 |
| 5.65 | 0.73 | 0.87 | 0.79 | 0.79 | 0.87 | 0.15 | 0.43 | 0.53 | 0.30 | 0.04 | 1.08 | 0.72 | 0 | 0.43 | 0.35 |
| 5.75 | 0.74 | 0.94 | 0.97 | 0.93 | 0.86 | 0.19 | 0.25 | 0.34 | 0.29 | 0 | 0.57 | 0.43 | 0.02 | 0.33 | 0.38 |
| 5.85 | 0.72 | 0.95 | 1.04 | 1.17 | 1.05 | 0.26 | 0.30 | 0.27 | 0.16 | 0.08 | 0.40 | 0.20 | 0.04 | 0.25 | 0.24 |
| 5.95 | 0.70 | 1.06 | 1.21 | 1.39 | 1.14 | 0.18 | 0.16 | 0.13 | 0.27 | 0.17 | 0.25 | 0.23 | 0.12 | 0.05 | 0.31 |

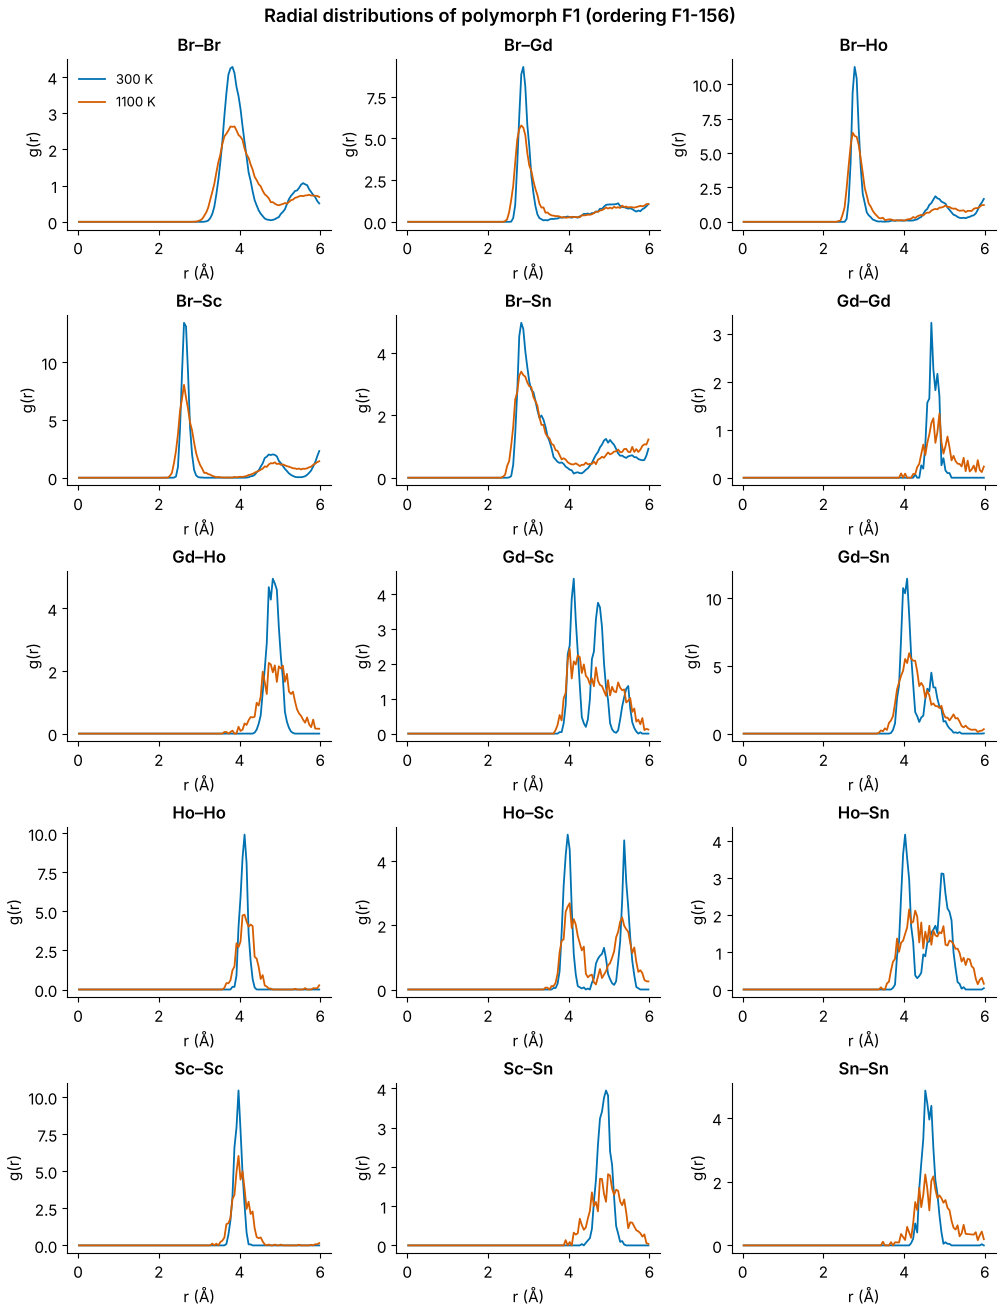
The radial distribution of each pair of elements in polymorph F1 (ordering F1-156), at 300 and 1100 K.

The number of neighbours is the integral of 4πr²ρ g(r) out to the minimum after the first peak, on the finer steps. A peak under 0.8 doesn't count, and a pair is left out unless g(r), smoothed, then falls to under 1 and under 0.6 of the peak within the range gathered.

| T (K) | Pair | Peak (Å) | Height | Minimum (Å) | Of the second round the first | Of the first round the second |
| --- | --- | --- | --- | --- | --- | --- |
| 300 | Br–Br | 3.83 | 4.3 | 4.80 | 11.65 | 11.65 |
| 500 | Br–Br | 3.78 | 3.7 | 4.85 | 11.69 | 11.69 |
| 700 | Br–Br | 3.83 | 3.2 | 4.90 | 11.70 | 11.70 |
| 900 | Br–Br | 3.83 | 3.0 | 4.95 | 11.74 | 11.74 |
| 1100 | Br–Br | 3.88 | 2.6 | 5.00 | 11.59 | 11.59 |
| 300 | Br–Gd | 2.88 | 9.3 | 3.45 | 0.62 | 6.77 |
| 500 | Br–Gd | 2.83 | 8.0 | 3.70 | 0.63 | 6.96 |
| 700 | Br–Gd | 2.83 | 6.9 | 3.85 | 0.64 | 7.06 |
| 900 | Br–Gd | 2.88 | 6.1 | 4.00 | 0.65 | 7.16 |
| 1100 | Br–Gd | 2.83 | 5.8 | 3.95 | 0.63 | 6.94 |
| 300 | Br–Ho | 2.78 | 11.3 | 3.55 | 0.57 | 6.26 |
| 500 | Br–Ho | 2.78 | 9.0 | 3.60 | 0.57 | 6.27 |
| 700 | Br–Ho | 2.78 | 8.5 | 3.80 | 0.57 | 6.32 |
| 900 | Br–Ho | 2.78 | 7.4 | 3.75 | 0.57 | 6.27 |
| 1100 | Br–Ho | 2.73 | 6.5 | 3.90 | 0.57 | 6.29 |
| 300 | Br–Sc | 2.62 | 13.4 | 3.25 | 0.55 | 6.00 |
| 500 | Br–Sc | 2.62 | 10.1 | 3.40 | 0.55 | 6.00 |
| 700 | Br–Sc | 2.62 | 9.2 | 3.55 | 0.55 | 6.00 |
| 900 | Br–Sc | 2.62 | 8.3 | 3.65 | 0.55 | 6.00 |
| 1100 | Br–Sc | 2.62 | 8.1 | 3.75 | 0.55 | 6.00 |
| 300 | Br–Sn | 2.83 | 5.0 | 4.25 | 0.73 | 8.00 |
| 500 | Br–Sn | 2.88 | 4.3 | 4.20 | 0.72 | 7.90 |
| 700 | Br–Sn | 2.93 | 3.9 | 4.25 | 0.72 | 7.88 |
| 900 | Br–Sn | 2.88 | 3.9 | 4.35 | 0.73 | 8.02 |
| 1100 | Br–Sn | 2.83 | 3.4 | 4.30 | 0.71 | 7.76 |
| 300 | Gd–Gd | 4.67 | 3.2 | 5.30 | 0.50 | 0.50 |
| 500 | Gd–Gd | 4.78 | 2.2 | 5.55 | 0.50 | 0.50 |
| 700 | Gd–Gd | 4.78 | 1.8 | 5.75 | 0.50 | 0.50 |
| 900 | Gd–Gd | 4.78 | 1.7 | 5.70 | 0.50 | 0.50 |
| 1100 | Gd–Gd | 4.73 | 1.2 | 5.70 | 0.47 | 0.47 |
| 300 | Gd–Ho | 4.83 | 5.0 | 5.50 | 1.25 | 1.25 |
| 500 | Gd–Ho | 4.83 | 4.3 | 5.60 | 1.25 | 1.25 |
| 300 | Gd–Sc | 4.12 | 4.4 | 4.45 | 0.51 | 0.51 |
| 700 | Gd–Sn | 4.03 | 7.1 | 5.80 | 2.50 | 2.50 |
| 900 | Gd–Sn | 4.12 | 6.5 | 5.70 | 2.49 | 2.49 |
| 1100 | Gd–Sn | 4.12 | 5.9 | 5.85 | 2.51 | 2.51 |
| 300 | Ho–Ho | 4.12 | 9.9 | 4.55 | 1.00 | 1.00 |
| 500 | Ho–Ho | 4.12 | 8.2 | 4.65 | 1.00 | 1.00 |
| 700 | Ho–Ho | 4.17 | 6.0 | 4.75 | 1.00 | 1.00 |
| 900 | Ho–Ho | 4.12 | 5.7 | 4.85 | 1.00 | 1.00 |
| 1100 | Ho–Ho | 4.12 | 4.8 | 4.95 | 1.00 | 1.00 |
| 300 | Ho–Sc | 3.98 | 4.8 | 4.45 | 0.50 | 0.50 |
| 500 | Ho–Sc | 3.98 | 3.6 | 4.40 | 0.50 | 0.50 |
| 700 | Ho–Sc | 4.03 | 3.6 | 4.50 | 0.51 | 0.51 |
| 900 | Ho–Sc | 4.03 | 2.9 | 4.55 | 0.51 | 0.51 |
| 1100 | Ho–Sc | 4.03 | 2.7 | 4.65 | 0.55 | 0.55 |
| 300 | Ho–Sn | 4.03 | 4.2 | 4.40 | 0.51 | 0.51 |
| 500 | Ho–Sn | 4.03 | 3.3 | 4.40 | 0.52 | 0.52 |
| 300 | Sc–Sc | 3.98 | 10.4 | 4.45 | 1.00 | 1.00 |
| 500 | Sc–Sc | 3.98 | 8.3 | 4.50 | 1.00 | 1.00 |
| 700 | Sc–Sc | 3.98 | 6.1 | 4.75 | 1.00 | 1.00 |
| 900 | Sc–Sc | 3.93 | 5.8 | 4.85 | 1.00 | 1.00 |
| 1100 | Sc–Sc | 3.98 | 6.0 | 5.20 | 1.00 | 1.00 |
| 300 | Sc–Sn | 4.93 | 3.9 | 5.55 | 1.00 | 1.00 |
| 500 | Sc–Sn | 4.93 | 3.0 | 5.70 | 1.00 | 1.00 |
| 300 | Sn–Sn | 4.53 | 4.9 | 5.30 | 1.00 | 1.00 |
| 500 | Sn–Sn | 4.62 | 4.0 | 5.45 | 1.00 | 1.00 |
| 700 | Sn–Sn | 4.62 | 3.0 | 5.85 | 1.01 | 1.01 |
| 900 | Sn–Sn | 4.78 | 2.3 | 5.80 | 1.01 | 1.01 |
| 1100 | Sn–Sn | 4.73 | 2.2 | 5.85 | 1.04 | 1.04 |

#### Vibrational spectra

Each element's spectrum is the power of the Fourier transform of its velocities, in overlapping windows of 4 ps, with the frequencies corrected for the time step. For comparison the 1080 harmonic modes of the same box were found at 0 K by finite displacements, up to 8.6 THz, and none is imaginary beyond 0.3i THz. The difference between the two is from expansion and anharmonic motion.

The spectrum of Br in 1/THz, smoothed by a Gaussian of σ = 0.15 THz, up to 9.6 THz and without the empty rows:

| THz | Harmonic | 300 K | 500 K | 700 K | 900 K | 1100 K |
| --- | --- | --- | --- | --- | --- | --- |
| 0.12 | 0.006 | 0.004 | 0.007 | 0.006 | 0.007 | 0.016 |
| 0.38 | 0.012 | 0.025 | 0.032 | 0.031 | 0.031 | 0.056 |
| 0.62 | 0.050 | 0.068 | 0.074 | 0.076 | 0.080 | 0.111 |
| 0.88 | 0.122 | 0.121 | 0.120 | 0.122 | 0.132 | 0.153 |
| 1.12 | 0.181 | 0.166 | 0.159 | 0.169 | 0.169 | 0.181 |
| 1.38 | 0.184 | 0.188 | 0.181 | 0.204 | 0.195 | 0.212 |
| 1.62 | 0.187 | 0.209 | 0.206 | 0.238 | 0.232 | 0.243 |
| 1.88 | 0.253 | 0.239 | 0.236 | 0.262 | 0.258 | 0.254 |
| 2.12 | 0.273 | 0.253 | 0.246 | 0.252 | 0.252 | 0.251 |
| 2.38 | 0.228 | 0.231 | 0.234 | 0.235 | 0.242 | 0.244 |
| 2.62 | 0.180 | 0.206 | 0.224 | 0.230 | 0.237 | 0.238 |
| 2.88 | 0.183 | 0.213 | 0.231 | 0.234 | 0.235 | 0.232 |
| 3.12 | 0.223 | 0.223 | 0.232 | 0.231 | 0.241 | 0.226 |
| 3.38 | 0.215 | 0.227 | 0.232 | 0.226 | 0.236 | 0.216 |
| 3.62 | 0.226 | 0.236 | 0.238 | 0.224 | 0.219 | 0.199 |
| 3.88 | 0.251 | 0.234 | 0.226 | 0.210 | 0.199 | 0.177 |
| 4.12 | 0.233 | 0.213 | 0.199 | 0.186 | 0.180 | 0.158 |
| 4.38 | 0.203 | 0.191 | 0.179 | 0.169 | 0.161 | 0.144 |
| 4.62 | 0.203 | 0.165 | 0.158 | 0.146 | 0.138 | 0.128 |
| 4.88 | 0.129 | 0.141 | 0.132 | 0.121 | 0.116 | 0.110 |
| 5.12 | 0.123 | 0.124 | 0.113 | 0.102 | 0.097 | 0.091 |
| 5.38 | 0.112 | 0.099 | 0.094 | 0.080 | 0.077 | 0.074 |
| 5.62 | 0.087 | 0.068 | 0.065 | 0.055 | 0.055 | 0.055 |
| 5.88 | 0.046 | 0.037 | 0.037 | 0.035 | 0.038 | 0.040 |
| 6.12 | 0.014 | 0.017 | 0.021 | 0.023 | 0.026 | 0.030 |
| 6.38 | 0.004 | 0.010 | 0.014 | 0.017 | 0.020 | 0.023 |
| 6.62 | 0.003 | 0.008 | 0.012 | 0.014 | 0.017 | 0.019 |
| 6.88 | 0.002 | 0.008 | 0.012 | 0.013 | 0.015 | 0.016 |
| 7.12 | 0.006 | 0.011 | 0.013 | 0.013 | 0.014 | 0.014 |
| 7.38 | 0.014 | 0.012 | 0.013 | 0.012 | 0.012 | 0.012 |
| 7.62 | 0.012 | 0.012 | 0.012 | 0.011 | 0.011 | 0.011 |
| 7.88 | 0.012 | 0.010 | 0.010 | 0.009 | 0.009 | 0.009 |
| 8.12 | 0.007 | 0.007 | 0.008 | 0.007 | 0.007 | 0.007 |
| 8.38 | 0.006 | 0.005 | 0.005 | 0.006 | 0.006 | 0.006 |
| 8.62 | 0.004 | 0.003 | 0.004 | 0.004 | 0.005 | 0.005 |
| 8.88 | 0.000 | 0.002 | 0.003 | 0.003 | 0.004 | 0.004 |
| 9.12 | 0.000 | 0.001 | 0.002 | 0.003 | 0.003 | 0.003 |
| 9.38 | 0.000 | 0.001 | 0.002 | 0.002 | 0.003 | 0.003 |
| 9.62 | 0.000 | 0.001 | 0.001 | 0.002 | 0.002 | 0.002 |

The spectrum of Gd in 1/THz, smoothed by a Gaussian of σ = 0.15 THz, up to 9.6 THz and without the empty rows:

| THz | Harmonic | 300 K | 500 K | 700 K | 900 K | 1100 K |
| --- | --- | --- | --- | --- | --- | --- |
| 0.12 | 0.011 | 0.008 | 0.015 | 0.015 | 0.016 | 0.042 |
| 0.38 | 0.027 | 0.049 | 0.069 | 0.069 | 0.072 | 0.139 |
| 0.62 | 0.107 | 0.145 | 0.165 | 0.168 | 0.187 | 0.261 |
| 0.88 | 0.271 | 0.268 | 0.273 | 0.269 | 0.307 | 0.315 |
| 1.12 | 0.313 | 0.320 | 0.325 | 0.338 | 0.342 | 0.311 |
| 1.38 | 0.320 | 0.307 | 0.306 | 0.334 | 0.303 | 0.285 |
| 1.62 | 0.267 | 0.269 | 0.257 | 0.280 | 0.263 | 0.252 |
| 1.88 | 0.194 | 0.213 | 0.216 | 0.242 | 0.237 | 0.223 |
| 2.12 | 0.178 | 0.206 | 0.212 | 0.218 | 0.211 | 0.195 |
| 2.38 | 0.219 | 0.217 | 0.211 | 0.193 | 0.190 | 0.168 |
| 2.62 | 0.216 | 0.173 | 0.168 | 0.156 | 0.157 | 0.139 |
| 2.88 | 0.092 | 0.113 | 0.116 | 0.119 | 0.117 | 0.108 |
| 3.12 | 0.075 | 0.092 | 0.100 | 0.099 | 0.099 | 0.092 |
| 3.38 | 0.078 | 0.099 | 0.104 | 0.092 | 0.095 | 0.093 |
| 3.62 | 0.105 | 0.102 | 0.101 | 0.094 | 0.096 | 0.098 |
| 3.88 | 0.121 | 0.095 | 0.097 | 0.103 | 0.104 | 0.105 |
| 4.12 | 0.090 | 0.110 | 0.112 | 0.122 | 0.117 | 0.115 |
| 4.38 | 0.142 | 0.147 | 0.144 | 0.147 | 0.135 | 0.125 |
| 4.62 | 0.186 | 0.185 | 0.181 | 0.168 | 0.157 | 0.128 |
| 4.88 | 0.197 | 0.233 | 0.212 | 0.179 | 0.169 | 0.134 |
| 5.12 | 0.324 | 0.231 | 0.192 | 0.158 | 0.152 | 0.136 |
| 5.38 | 0.226 | 0.154 | 0.132 | 0.114 | 0.117 | 0.120 |
| 5.62 | 0.093 | 0.086 | 0.080 | 0.079 | 0.083 | 0.095 |
| 5.88 | 0.061 | 0.049 | 0.049 | 0.054 | 0.058 | 0.070 |
| 6.12 | 0.020 | 0.027 | 0.032 | 0.037 | 0.042 | 0.048 |
| 6.38 | 0.006 | 0.018 | 0.023 | 0.026 | 0.030 | 0.035 |
| 6.62 | 0.010 | 0.013 | 0.018 | 0.020 | 0.023 | 0.027 |
| 6.88 | 0.006 | 0.010 | 0.014 | 0.018 | 0.020 | 0.021 |
| 7.12 | 0.005 | 0.010 | 0.013 | 0.015 | 0.017 | 0.018 |
| 7.38 | 0.010 | 0.010 | 0.012 | 0.013 | 0.015 | 0.015 |
| 7.62 | 0.009 | 0.008 | 0.010 | 0.011 | 0.012 | 0.012 |
| 7.88 | 0.006 | 0.007 | 0.009 | 0.009 | 0.009 | 0.010 |
| 8.12 | 0.003 | 0.005 | 0.006 | 0.007 | 0.007 | 0.008 |
| 8.38 | 0.002 | 0.004 | 0.005 | 0.005 | 0.006 | 0.006 |
| 8.62 | 0.002 | 0.003 | 0.004 | 0.004 | 0.004 | 0.005 |
| 8.88 | 0.000 | 0.002 | 0.003 | 0.003 | 0.004 | 0.004 |
| 9.12 | 0.000 | 0.001 | 0.002 | 0.003 | 0.003 | 0.004 |
| 9.38 | 0.000 | 0.001 | 0.002 | 0.002 | 0.003 | 0.003 |
| 9.62 | 0.000 | 0.001 | 0.001 | 0.002 | 0.002 | 0.003 |

The spectrum of Ho in 1/THz, smoothed by a Gaussian of σ = 0.15 THz, up to 9.6 THz and without the empty rows:

| THz | Harmonic | 300 K | 500 K | 700 K | 900 K | 1100 K |
| --- | --- | --- | --- | --- | --- | --- |
| 0.12 | 0.012 | 0.007 | 0.015 | 0.013 | 0.014 | 0.030 |
| 0.38 | 0.026 | 0.045 | 0.066 | 0.062 | 0.064 | 0.099 |
| 0.62 | 0.103 | 0.132 | 0.154 | 0.156 | 0.170 | 0.209 |
| 0.88 | 0.294 | 0.264 | 0.262 | 0.260 | 0.292 | 0.298 |
| 1.12 | 0.368 | 0.345 | 0.320 | 0.333 | 0.342 | 0.318 |
| 1.38 | 0.302 | 0.324 | 0.296 | 0.331 | 0.308 | 0.284 |
| 1.62 | 0.245 | 0.253 | 0.249 | 0.272 | 0.257 | 0.239 |
| 1.88 | 0.190 | 0.195 | 0.214 | 0.218 | 0.211 | 0.205 |
| 2.12 | 0.185 | 0.185 | 0.200 | 0.183 | 0.174 | 0.183 |
| 2.38 | 0.170 | 0.181 | 0.183 | 0.164 | 0.159 | 0.173 |
| 2.62 | 0.181 | 0.149 | 0.156 | 0.157 | 0.151 | 0.162 |
| 2.88 | 0.121 | 0.109 | 0.128 | 0.142 | 0.131 | 0.138 |
| 3.12 | 0.091 | 0.085 | 0.103 | 0.115 | 0.110 | 0.112 |
| 3.38 | 0.080 | 0.073 | 0.084 | 0.088 | 0.095 | 0.098 |
| 3.62 | 0.063 | 0.067 | 0.075 | 0.081 | 0.096 | 0.097 |
| 3.88 | 0.065 | 0.083 | 0.086 | 0.097 | 0.114 | 0.104 |
| 4.12 | 0.093 | 0.114 | 0.116 | 0.121 | 0.139 | 0.120 |
| 4.38 | 0.136 | 0.147 | 0.147 | 0.146 | 0.155 | 0.135 |
| 4.62 | 0.164 | 0.173 | 0.176 | 0.168 | 0.159 | 0.147 |
| 4.88 | 0.171 | 0.220 | 0.205 | 0.183 | 0.163 | 0.154 |
| 5.12 | 0.273 | 0.241 | 0.210 | 0.184 | 0.159 | 0.151 |
| 5.38 | 0.239 | 0.216 | 0.184 | 0.158 | 0.135 | 0.131 |
| 5.62 | 0.215 | 0.163 | 0.128 | 0.110 | 0.101 | 0.093 |
| 5.88 | 0.124 | 0.084 | 0.067 | 0.063 | 0.066 | 0.062 |
| 6.12 | 0.026 | 0.031 | 0.033 | 0.035 | 0.040 | 0.044 |
| 6.38 | 0.002 | 0.013 | 0.019 | 0.023 | 0.028 | 0.033 |
| 6.62 | 0.002 | 0.009 | 0.014 | 0.018 | 0.023 | 0.026 |
| 6.88 | 0.001 | 0.008 | 0.013 | 0.016 | 0.020 | 0.023 |
| 7.12 | 0.003 | 0.010 | 0.013 | 0.016 | 0.019 | 0.020 |
| 7.38 | 0.009 | 0.012 | 0.014 | 0.015 | 0.017 | 0.017 |
| 7.62 | 0.011 | 0.013 | 0.014 | 0.014 | 0.015 | 0.014 |
| 7.88 | 0.015 | 0.011 | 0.012 | 0.012 | 0.012 | 0.012 |
| 8.12 | 0.008 | 0.008 | 0.009 | 0.009 | 0.010 | 0.010 |
| 8.38 | 0.002 | 0.005 | 0.007 | 0.007 | 0.007 | 0.008 |
| 8.62 | 0.001 | 0.004 | 0.005 | 0.005 | 0.006 | 0.006 |
| 8.88 | 0.000 | 0.003 | 0.004 | 0.004 | 0.005 | 0.005 |
| 9.12 | 0.000 | 0.003 | 0.003 | 0.004 | 0.004 | 0.004 |
| 9.38 | 0.000 | 0.002 | 0.003 | 0.003 | 0.003 | 0.004 |
| 9.62 | 0.000 | 0.001 | 0.002 | 0.002 | 0.003 | 0.003 |

The spectrum of Sc in 1/THz, smoothed by a Gaussian of σ = 0.15 THz, up to 9.6 THz and without the empty rows:

| THz | Harmonic | 300 K | 500 K | 700 K | 900 K | 1100 K |
| --- | --- | --- | --- | --- | --- | --- |
| 0.12 | 0.003 | 0.002 | 0.003 | 0.002 | 0.002 | 0.006 |
| 0.38 | 0.006 | 0.010 | 0.014 | 0.011 | 0.011 | 0.018 |
| 0.62 | 0.017 | 0.024 | 0.027 | 0.025 | 0.025 | 0.038 |
| 0.88 | 0.036 | 0.041 | 0.037 | 0.038 | 0.040 | 0.052 |
| 1.12 | 0.052 | 0.054 | 0.047 | 0.051 | 0.051 | 0.056 |
| 1.38 | 0.058 | 0.067 | 0.058 | 0.065 | 0.061 | 0.064 |
| 1.62 | 0.085 | 0.083 | 0.070 | 0.075 | 0.069 | 0.075 |
| 1.88 | 0.082 | 0.087 | 0.072 | 0.076 | 0.074 | 0.081 |
| 2.12 | 0.091 | 0.084 | 0.073 | 0.075 | 0.077 | 0.082 |
| 2.38 | 0.067 | 0.072 | 0.066 | 0.068 | 0.073 | 0.077 |
| 2.62 | 0.033 | 0.053 | 0.054 | 0.059 | 0.062 | 0.070 |
| 2.88 | 0.040 | 0.050 | 0.054 | 0.057 | 0.058 | 0.066 |
| 3.12 | 0.048 | 0.055 | 0.055 | 0.054 | 0.060 | 0.069 |
| 3.38 | 0.058 | 0.057 | 0.056 | 0.054 | 0.062 | 0.074 |
| 3.62 | 0.050 | 0.056 | 0.056 | 0.058 | 0.062 | 0.073 |
| 3.88 | 0.036 | 0.052 | 0.052 | 0.059 | 0.062 | 0.070 |
| 4.12 | 0.035 | 0.051 | 0.050 | 0.056 | 0.061 | 0.067 |
| 4.38 | 0.044 | 0.053 | 0.052 | 0.055 | 0.061 | 0.065 |
| 4.62 | 0.058 | 0.048 | 0.050 | 0.053 | 0.060 | 0.063 |
| 4.88 | 0.033 | 0.037 | 0.042 | 0.049 | 0.060 | 0.062 |
| 5.12 | 0.020 | 0.031 | 0.040 | 0.052 | 0.063 | 0.065 |
| 5.38 | 0.021 | 0.037 | 0.053 | 0.068 | 0.073 | 0.073 |
| 5.62 | 0.024 | 0.064 | 0.078 | 0.091 | 0.090 | 0.087 |
| 5.88 | 0.080 | 0.086 | 0.096 | 0.107 | 0.107 | 0.108 |
| 6.12 | 0.125 | 0.088 | 0.098 | 0.120 | 0.129 | 0.131 |
| 6.38 | 0.079 | 0.092 | 0.107 | 0.138 | 0.165 | 0.152 |
| 6.62 | 0.083 | 0.109 | 0.143 | 0.176 | 0.213 | 0.185 |
| 6.88 | 0.057 | 0.189 | 0.227 | 0.237 | 0.258 | 0.221 |
| 7.12 | 0.220 | 0.326 | 0.324 | 0.290 | 0.270 | 0.232 |
| 7.38 | 0.530 | 0.409 | 0.364 | 0.310 | 0.256 | 0.228 |
| 7.62 | 0.459 | 0.410 | 0.354 | 0.294 | 0.237 | 0.216 |
| 7.88 | 0.482 | 0.345 | 0.316 | 0.250 | 0.207 | 0.191 |
| 8.12 | 0.314 | 0.265 | 0.237 | 0.195 | 0.168 | 0.160 |
| 8.38 | 0.317 | 0.192 | 0.150 | 0.140 | 0.131 | 0.133 |
| 8.62 | 0.234 | 0.104 | 0.094 | 0.099 | 0.098 | 0.106 |
| 8.88 | 0.018 | 0.047 | 0.062 | 0.076 | 0.076 | 0.082 |
| 9.12 | 0.000 | 0.030 | 0.046 | 0.058 | 0.062 | 0.065 |
| 9.38 | 0.000 | 0.024 | 0.037 | 0.044 | 0.050 | 0.052 |
| 9.62 | 0.000 | 0.019 | 0.031 | 0.033 | 0.039 | 0.041 |

The spectrum of Sn in 1/THz, smoothed by a Gaussian of σ = 0.15 THz, up to 9.6 THz and without the empty rows:

| THz | Harmonic | 300 K | 500 K | 700 K | 900 K | 1100 K |
| --- | --- | --- | --- | --- | --- | --- |
| 0.12 | 0.009 | 0.007 | 0.013 | 0.013 | 0.016 | 0.042 |
| 0.38 | 0.020 | 0.043 | 0.061 | 0.063 | 0.071 | 0.137 |
| 0.62 | 0.079 | 0.120 | 0.142 | 0.155 | 0.189 | 0.262 |
| 0.88 | 0.190 | 0.225 | 0.241 | 0.259 | 0.325 | 0.341 |
| 1.12 | 0.342 | 0.333 | 0.339 | 0.380 | 0.402 | 0.364 |
| 1.38 | 0.406 | 0.383 | 0.379 | 0.428 | 0.389 | 0.335 |
| 1.62 | 0.349 | 0.349 | 0.352 | 0.348 | 0.311 | 0.276 |
| 1.88 | 0.297 | 0.298 | 0.295 | 0.273 | 0.250 | 0.242 |
| 2.12 | 0.298 | 0.291 | 0.266 | 0.262 | 0.236 | 0.240 |
| 2.38 | 0.284 | 0.269 | 0.258 | 0.249 | 0.226 | 0.227 |
| 2.62 | 0.246 | 0.223 | 0.222 | 0.207 | 0.199 | 0.199 |
| 2.88 | 0.177 | 0.179 | 0.168 | 0.167 | 0.168 | 0.167 |
| 3.12 | 0.123 | 0.142 | 0.136 | 0.140 | 0.151 | 0.142 |
| 3.38 | 0.134 | 0.124 | 0.128 | 0.126 | 0.134 | 0.126 |
| 3.62 | 0.108 | 0.116 | 0.127 | 0.126 | 0.120 | 0.112 |
| 3.88 | 0.112 | 0.121 | 0.126 | 0.117 | 0.113 | 0.099 |
| 4.12 | 0.123 | 0.131 | 0.119 | 0.100 | 0.101 | 0.089 |
| 4.38 | 0.156 | 0.124 | 0.106 | 0.092 | 0.092 | 0.084 |
| 4.62 | 0.139 | 0.102 | 0.096 | 0.089 | 0.088 | 0.079 |
| 4.88 | 0.080 | 0.098 | 0.099 | 0.088 | 0.087 | 0.078 |
| 5.12 | 0.120 | 0.100 | 0.094 | 0.080 | 0.080 | 0.074 |
| 5.38 | 0.106 | 0.077 | 0.069 | 0.061 | 0.061 | 0.062 |
| 5.62 | 0.051 | 0.046 | 0.043 | 0.043 | 0.043 | 0.046 |
| 5.88 | 0.022 | 0.025 | 0.027 | 0.030 | 0.032 | 0.034 |
| 6.12 | 0.004 | 0.014 | 0.017 | 0.020 | 0.024 | 0.025 |
| 6.38 | 0.001 | 0.009 | 0.012 | 0.014 | 0.018 | 0.019 |
| 6.62 | 0.001 | 0.007 | 0.009 | 0.011 | 0.014 | 0.015 |
| 6.88 | 0.001 | 0.006 | 0.008 | 0.009 | 0.011 | 0.012 |
| 7.12 | 0.002 | 0.006 | 0.008 | 0.008 | 0.009 | 0.010 |
| 7.38 | 0.005 | 0.006 | 0.007 | 0.007 | 0.007 | 0.008 |
| 7.62 | 0.004 | 0.005 | 0.005 | 0.005 | 0.005 | 0.007 |
| 7.88 | 0.002 | 0.004 | 0.004 | 0.004 | 0.004 | 0.005 |
| 8.12 | 0.001 | 0.003 | 0.003 | 0.003 | 0.004 | 0.004 |
| 8.38 | 0.001 | 0.002 | 0.002 | 0.003 | 0.003 | 0.004 |
| 8.62 | 0.000 | 0.001 | 0.002 | 0.002 | 0.002 | 0.003 |
| 8.88 | 0.000 | 0.001 | 0.001 | 0.002 | 0.002 | 0.003 |
| 9.12 | 0.000 | 0.001 | 0.001 | 0.001 | 0.002 | 0.002 |
| 9.38 | 0.000 | 0.001 | 0.001 | 0.001 | 0.001 | 0.002 |
| 9.62 | 0.000 | 0.000 | 0.001 | 0.001 | 0.001 | 0.002 |

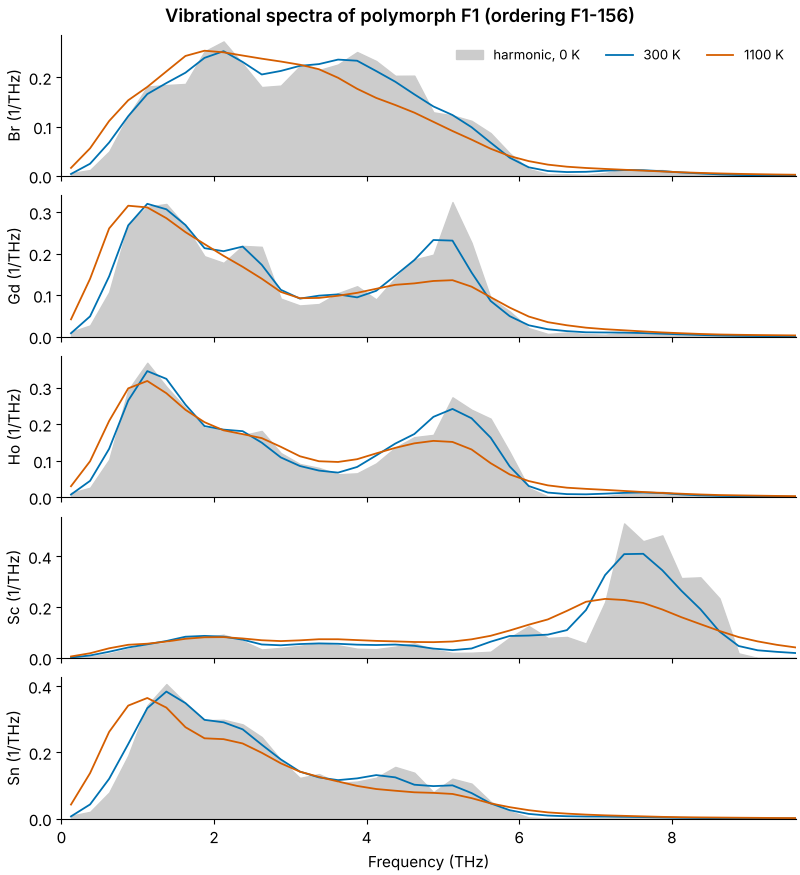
Each element's vibrational spectrum in polymorph F1 (ordering F1-156), from its velocities at 300 and 1100 K, over the harmonic spectrum of the same box at 0 K (grey). Each curve has an area of 1.

Each element's mean frequency is the first moment of its spectrum before smoothing, from 0.2 THz to a quarter above the highest harmonic mode. Broad tails count in it, so it can rise while the peaks fall. The table has it in THz, with the error from the scatter between parts of the run, and its change from the harmonic one.

| Element | Harmonic | 300 K | 500 K | 700 K | 900 K | 1100 K |
| --- | --- | --- | --- | --- | --- | --- |
| Br | 3.19 | 3.15 ± 0.02 (−1.1%) | 3.15 ± 0.01 (−1.2%) | 3.08 ± 0.01 (−3.4%) | 3.08 ± 0.02 (−3.4%) | 2.99 ± 0.02 (−6.2%) |
| Gd | 3.03 | 2.95 ± 0.06 (−2.4%) | 2.91 ± 0.03 (−3.9%) | 2.86 ± 0.02 (−5.5%) | 2.86 ± 0.04 (−5.5%) | 2.79 ± 0.03 (−7.7%) |
| Ho | 3.08 | 3.09 ± 0.05 (+0.1%) | 3.03 ± 0.01 (−1.7%) | 2.98 ± 0.04 (−3.4%) | 2.97 ± 0.03 (−3.5%) | 2.92 ± 0.07 (−5.4%) |
| Sc | 6.41 | 6.21 ± 0.05 (−3.2%) | 6.25 ± 0.04 (−2.6%) | 6.14 ± 0.04 (−4.3%) | 6.07 ± 0.04 (−5.4%) | 5.90 ± 0.05 (−8.0%) |
| Sn | 2.60 | 2.57 ± 0.06 (−1.1%) | 2.54 ± 0.02 (−2.2%) | 2.47 ± 0.02 (−4.8%) | 2.46 ± 0.03 (−5.3%) | 2.40 ± 0.03 (−7.7%) |

In the heating the potential warned, for 98% of the configurations, that its answers are less reliable.

In the runs beside the melt the potential warned, for 99% of the configurations, that its answers are less reliable.

In the runs at fixed temperatures the potential warned, for 100% of the configurations, that its answers are less reliable.

### Ordering F1-1

#### The box

Relaxed again in the learned potential, the cell has 60 atoms, with a = 6.682, b = 15.418 and c = 18.038 Å, α = 93.1°, β = 98.0° and γ = 97.0°. Its volume is 30.356 Å³ per atom, 1.6% less than in r²SCAN+rVV10. This is the smallest cell with its shortest edges, and all directions below refer to it.

| Atom | Element | x | y | z |
| --- | --- | --- | --- | --- |
| 1 | Sc | 0.9716 | 0.3364 | 0.8609 |
| 2 | Sc | 0.7322 | 0.0945 | 0.8603 |
| 3 | Sc | 0.0284 | 0.6636 | 0.1391 |
| 4 | Sc | 0.2678 | 0.9055 | 0.1397 |
| 5 | Br | 0.8390 | 0.0683 | 0.7277 |
| 6 | Br | 0.3392 | 0.4258 | 0.9006 |
| 7 | Br | 0.4306 | 0.2036 | 0.2744 |
| 8 | Br | 0.1374 | 0.0536 | 0.0989 |
| 9 | Br | 0.3277 | 0.1221 | 0.6348 |
| 10 | Br | 0.4884 | 0.2171 | 0.4694 |
| 11 | Br | 0.3685 | 0.0023 | 0.8148 |
| 12 | Br | 0.1508 | 0.5146 | 0.1850 |
| 13 | Br | 0.6194 | 0.1211 | 0.9938 |
| 14 | Br | 0.7787 | 0.0440 | 0.5331 |
| 15 | Br | 0.9332 | 0.1399 | 0.3591 |
| 16 | Br | 0.0662 | 0.2964 | 0.7285 |
| 17 | Br | 0.0894 | 0.1886 | 0.9087 |
| 18 | Br | 0.6592 | 0.4323 | 0.2749 |
| 19 | Br | 0.3971 | 0.3133 | 0.0877 |
| 20 | Br | 0.5630 | 0.3602 | 0.6399 |
| 21 | Br | 0.7227 | 0.4571 | 0.4683 |
| 22 | Br | 0.6056 | 0.2438 | 0.8190 |
| 23 | Br | 0.9029 | 0.2532 | 0.1768 |
| 24 | Br | 0.8740 | 0.3780 | 0.9937 |
| 25 | Br | 0.0098 | 0.2824 | 0.5321 |
| 26 | Br | 0.1686 | 0.3774 | 0.3644 |
| 27 | Br | 0.3408 | 0.5677 | 0.7251 |
| 28 | Br | 0.8626 | 0.9464 | 0.9011 |
| 29 | Br | 0.9338 | 0.7036 | 0.2715 |
| 30 | Br | 0.6608 | 0.5742 | 0.0994 |
| 31 | Br | 0.8314 | 0.6226 | 0.6356 |
| 32 | Br | 0.9902 | 0.7176 | 0.4679 |
| 33 | Br | 0.8492 | 0.4854 | 0.8150 |
| 34 | Br | 0.6315 | 0.9977 | 0.1852 |
| 35 | Br | 0.1260 | 0.6220 | 0.0063 |
| 36 | Br | 0.2773 | 0.5429 | 0.5317 |
| 37 | Br | 0.4370 | 0.6398 | 0.3601 |
| 38 | Br | 0.5694 | 0.7964 | 0.7256 |
| 39 | Br | 0.6029 | 0.6867 | 0.9123 |
| 40 | Br | 0.1610 | 0.9317 | 0.2723 |
| 41 | Br | 0.9106 | 0.8114 | 0.0913 |
| 42 | Br | 0.0668 | 0.8601 | 0.6409 |
| 43 | Br | 0.2213 | 0.9560 | 0.4669 |
| 44 | Br | 0.0971 | 0.7468 | 0.8232 |
| 45 | Br | 0.3944 | 0.7562 | 0.1810 |
| 46 | Br | 0.3806 | 0.8790 | 0.0062 |
| 47 | Br | 0.5116 | 0.7829 | 0.5306 |
| 48 | Br | 0.6723 | 0.8779 | 0.3652 |
| 49 | Sn | 0.5644 | 0.0490 | 0.3868 |
| 50 | Sn | 0.9347 | 0.4511 | 0.6140 |
| 51 | Sn | 0.0653 | 0.5489 | 0.3860 |
| 52 | Sn | 0.4356 | 0.9510 | 0.6132 |
| 53 | Gd | 0.7221 | 0.2004 | 0.6205 |
| 54 | Gd | 0.7748 | 0.2999 | 0.3817 |
| 55 | Gd | 0.2252 | 0.7001 | 0.6183 |
| 56 | Gd | 0.2779 | 0.7996 | 0.3795 |
| 57 | Ho | 0.5181 | 0.1555 | 0.1343 |
| 58 | Ho | 0.7761 | 0.4120 | 0.1352 |
| 59 | Ho | 0.4819 | 0.8445 | 0.8657 |
| 60 | Ho | 0.2239 | 0.5880 | 0.8648 |

It was repeated 3×2×1 times, which gives 360 atoms and a box 17.8 Å wide at its narrowest. The time step was 3 fs, set by the lightest atom.

#### Heating until it flows

Three independent runs began at 100 K and were heated at 20 K/ps at zero pressure, with the cell free to change size and shape. The first run's table has every element. Each row is a mean over 2 ps. An element's order is the projection of its 20 strongest Bragg amplitudes on those of the crystal at rest, Re Σ F(hkl) F₀(hkl)* / Σ |F₀(hkl)|². Vibration lowers it gently, and melting takes it to 0. Its move is the mean squared shift, in Å², of its atoms' mean positions since two rows before. The order counts as lost from where its mean over the atoms stays under 0.25, which sliding layers or turning groups can bring about too. The box flows from where every element's move stays over 1.5 Å².

| T (K) | Enthalpy (meV/atom) | V (Å³/atom) | Sc order | Br order | Sn order | Gd order | Ho order | Mean order | Sc move | Br move | Sn move | Gd move | Ho move |
| --- | --- | --- | --- | --- | --- | --- | --- | --- | --- | --- | --- | --- | --- |
| 120 | 0.0 | 30.600 | 0.99 | 0.96 | 0.99 | 0.99 | 0.99 | 0.97 | 0.00 | 0.00 | 0.00 | 0.00 | 0.00 |
| 160 | 9.0 | 30.711 | 0.99 | 0.95 | 0.99 | 0.99 | 0.98 | 0.96 | 0.00 | 0.00 | 0.00 | 0.00 | 0.00 |
| 199 | 18.9 | 30.692 | 0.98 | 0.93 | 0.98 | 0.99 | 0.98 | 0.95 | 0.00 | 0.00 | 0.00 | 0.00 | 0.00 |
| 239 | 28.8 | 30.772 | 0.98 | 0.93 | 0.98 | 0.99 | 0.98 | 0.94 | 0.00 | 0.00 | 0.00 | 0.00 | 0.00 |
| 279 | 38.9 | 30.907 | 0.98 | 0.92 | 0.98 | 0.98 | 0.98 | 0.93 | 0.00 | 0.00 | 0.00 | 0.00 | 0.00 |
| 319 | 51.2 | 31.025 | 0.98 | 0.90 | 0.97 | 0.98 | 0.97 | 0.92 | 0.00 | 0.00 | 0.00 | 0.00 | 0.00 |
| 358 | 58.5 | 31.140 | 0.98 | 0.89 | 0.97 | 0.98 | 0.97 | 0.91 | 0.00 | 0.00 | 0.00 | 0.00 | 0.00 |
| 398 | 71.4 | 31.286 | 0.97 | 0.87 | 0.96 | 0.98 | 0.97 | 0.90 | 0.00 | 0.00 | 0.01 | 0.00 | 0.00 |
| 438 | 83.2 | 31.405 | 0.97 | 0.86 | 0.96 | 0.97 | 0.96 | 0.89 | 0.00 | 0.00 | 0.00 | 0.00 | 0.00 |
| 478 | 98.2 | 31.547 | 0.97 | 0.84 | 0.96 | 0.97 | 0.95 | 0.87 | 0.00 | 0.01 | 0.01 | 0.01 | 0.01 |
| 518 | 107.2 | 31.495 | 0.97 | 0.83 | 0.96 | 0.97 | 0.96 | 0.87 | 0.00 | 0.00 | 0.01 | 0.01 | 0.00 |
| 557 | 121.9 | 31.551 | 0.96 | 0.82 | 0.95 | 0.96 | 0.96 | 0.86 | 0.01 | 0.01 | 0.01 | 0.01 | 0.01 |
| 597 | 128.0 | 31.783 | 0.95 | 0.81 | 0.95 | 0.96 | 0.95 | 0.85 | 0.01 | 0.01 | 0.01 | 0.01 | 0.01 |
| 637 | 135.4 | 31.864 | 0.95 | 0.80 | 0.94 | 0.96 | 0.95 | 0.84 | 0.01 | 0.01 | 0.01 | 0.01 | 0.01 |
| 677 | 142.8 | 31.993 | 0.95 | 0.79 | 0.94 | 0.96 | 0.95 | 0.84 | 0.01 | 0.01 | 0.02 | 0.01 | 0.01 |
| 716 | 160.4 | 32.119 | 0.94 | 0.76 | 0.92 | 0.95 | 0.93 | 0.81 | 0.01 | 0.01 | 0.01 | 0.01 | 0.01 |
| 756 | 177.0 | 32.124 | 0.94 | 0.76 | 0.92 | 0.95 | 0.93 | 0.81 | 0.01 | 0.01 | 0.02 | 0.01 | 0.01 |
| 796 | 189.5 | 32.479 | 0.93 | 0.73 | 0.91 | 0.94 | 0.92 | 0.78 | 0.01 | 0.01 | 0.02 | 0.01 | 0.01 |
| 836 | 195.3 | 32.502 | 0.93 | 0.72 | 0.91 | 0.94 | 0.90 | 0.77 | 0.01 | 0.02 | 0.03 | 0.02 | 0.02 |
| 876 | 206.4 | 32.715 | 0.93 | 0.69 | 0.90 | 0.93 | 0.91 | 0.75 | 0.02 | 0.03 | 0.05 | 0.03 | 0.03 |
| 915 | 221.3 | 32.834 | 0.92 | 0.69 | 0.90 | 0.93 | 0.91 | 0.75 | 0.01 | 0.02 | 0.03 | 0.02 | 0.01 |
| 955 | 234.2 | 32.776 | 0.91 | 0.66 | 0.89 | 0.91 | 0.89 | 0.72 | 0.02 | 0.04 | 0.06 | 0.04 | 0.03 |
| 995 | 236.0 | 32.636 | 0.91 | 0.65 | 0.87 | 0.91 | 0.89 | 0.72 | 0.03 | 0.03 | 0.05 | 0.04 | 0.02 |
| 1035 | 257.7 | 32.976 | 0.91 | 0.65 | 0.85 | 0.89 | 0.89 | 0.71 | 0.01 | 0.05 | 0.10 | 0.07 | 0.02 |
| 1074 | 268.7 | 32.846 | 0.91 | 0.66 | 0.87 | 0.90 | 0.88 | 0.72 | 0.02 | 0.03 | 0.06 | 0.05 | 0.03 |
| 1114 | 281.7 | 33.546 | 0.90 | 0.62 | 0.85 | 0.87 | 0.89 | 0.69 | 0.02 | 0.05 | 0.11 | 0.11 | 0.03 |
| 1154 | 293.1 | 33.552 | 0.90 | 0.61 | 0.85 | 0.87 | 0.86 | 0.68 | 0.02 | 0.04 | 0.07 | 0.06 | 0.05 |
| 1194 | 304.5 | 34.133 | 0.88 | 0.56 | 0.81 | 0.85 | 0.84 | 0.64 | 0.03 | 0.05 | 0.15 | 0.13 | 0.04 |
| 1234 | 327.5 | 34.275 | 0.85 | 0.50 | 0.81 | 0.83 | 0.81 | 0.58 | 0.04 | 0.10 | 0.19 | 0.20 | 0.07 |
| 1273 | 330.9 | 33.882 | 0.88 | 0.56 | 0.78 | 0.86 | 0.85 | 0.63 | 0.05 | 0.07 | 0.17 | 0.12 | 0.05 |
| 1313 | 341.5 | 34.239 | 0.87 | 0.54 | 0.78 | 0.83 | 0.85 | 0.62 | 0.06 | 0.13 | 0.28 | 0.27 | 0.09 |
| 1353 | 356.3 | 34.797 | 0.87 | 0.50 | 0.73 | 0.79 | 0.82 | 0.58 | 0.05 | 0.11 | 0.45 | 0.36 | 0.07 |
| 1393 | 388.9 | 35.511 | 0.83 | 0.43 | 0.67 | 0.74 | 0.75 | 0.52 | 0.08 | 0.21 | 1.01 | 0.52 | 0.23 |
| 1433 | 404.7 | 36.183 | 0.75 | 0.34 | 0.49 | 0.60 | 0.70 | 0.42 | 0.19 | 0.66 | 2.63 | 1.35 | 0.74 |
| 1472 | 439.8 | 36.677 | 0.74 | 0.26 | 0.39 | 0.56 | 0.60 | 0.34 | 0.36 | 1.01 | 2.36 | 1.29 | 0.74 |
| 1512 | 471.4 | 38.668 | 0.37 | 0.09 | 0.21 | 0.33 | 0.38 | 0.15 | 2.03 | 3.84 | 4.68 | 4.21 | 2.03 |
| 1552 | 511.1 | 41.840 | 0.10 | 0.00 | 0.09 | 0.13 | 0.07 | 0.02 | 4.26 | 10.38 | 13.91 | 8.25 | 6.69 |
| 1592 | 514.8 | 43.228 | 0.02 | 0.00 | 0.05 | 0.06 | 0.00 | 0.01 | 6.20 | 14.11 | 18.32 | 8.21 | 8.52 |
| 1631 | 539.7 | 44.536 | -0.03 | -0.01 | 0.05 | 0.03 | 0.00 | 0.00 | 7.48 | 13.59 | 17.16 | 8.29 | 8.08 |
| 1671 | 546.3 | 44.733 | 0.04 | -0.01 | -0.04 | 0.06 | 0.06 | 0.00 | 8.91 | 15.53 | 18.84 | 10.43 | 10.09 |
| 1711 | 566.8 | 45.004 | 0.04 | -0.01 | -0.03 | 0.04 | 0.03 | 0.00 | 6.58 | 15.46 | 17.86 | 10.25 | 9.59 |

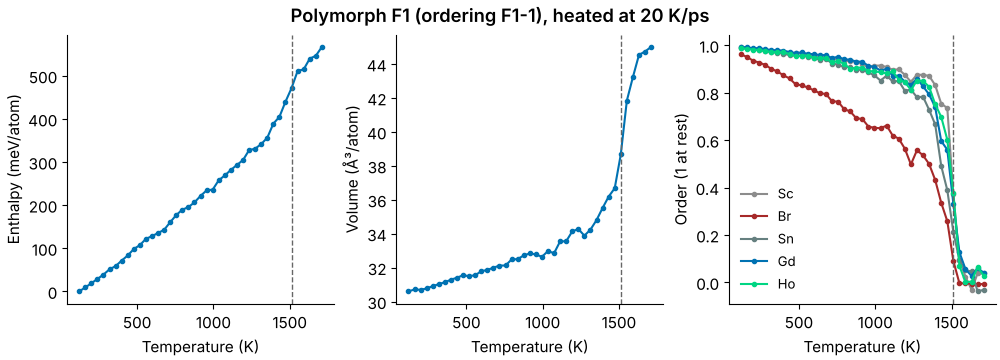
The enthalpy (from the first point), volume and each element's order as polymorph F1 (ordering F1-1) is heated at 20 K/ps in the learned potential. The dashed line, at 1512 K, is where the order's mean over the atoms falls under 0.25 for good.

Heated at 20 K/ps, the crystal lost its order at about 1512 K and flowed from there. A perfect crystal with no surface superheats at this rate, so it would melt below where it flowed.

Another run, with the order's mean over the atoms, and the least move among the elements:

| T (K) | Enthalpy (meV/atom) | V (Å³/atom) | Mean order | Move |
| --- | --- | --- | --- | --- |
| 120 | 0.0 | 30.502 | 0.96 | 0.00 |
| 160 | 8.0 | 30.597 | 0.96 | 0.00 |
| 199 | 19.9 | 30.715 | 0.94 | 0.00 |
| 239 | 32.3 | 30.793 | 0.92 | 0.00 |
| 279 | 40.4 | 30.892 | 0.92 | 0.00 |
| 319 | 51.4 | 30.935 | 0.91 | 0.00 |
| 358 | 59.9 | 31.069 | 0.91 | 0.00 |
| 398 | 72.0 | 30.895 | 0.90 | 0.00 |
| 438 | 81.6 | 31.278 | 0.89 | 0.00 |
| 478 | 98.1 | 31.474 | 0.88 | 0.01 |
| 518 | 105.5 | 31.599 | 0.86 | 0.00 |
| 557 | 115.1 | 31.488 | 0.86 | 0.01 |
| 597 | 127.6 | 31.586 | 0.86 | 0.00 |
| 637 | 137.8 | 31.531 | 0.86 | 0.01 |
| 677 | 152.8 | 32.033 | 0.84 | 0.00 |
| 716 | 158.6 | 32.408 | 0.82 | 0.01 |
| 756 | 173.6 | 32.740 | 0.79 | 0.01 |
| 796 | 182.4 | 32.536 | 0.78 | 0.01 |
| 836 | 191.9 | 32.927 | 0.76 | 0.01 |
| 876 | 209.8 | 33.035 | 0.74 | 0.02 |
| 915 | 221.6 | 33.209 | 0.73 | 0.01 |
| 955 | 234.4 | 33.201 | 0.71 | 0.02 |
| 995 | 247.8 | 33.535 | 0.67 | 0.03 |
| 1035 | 260.3 | 33.834 | 0.64 | 0.04 |
| 1074 | 269.9 | 33.838 | 0.65 | 0.04 |
| 1114 | 274.2 | 33.928 | 0.68 | 0.03 |
| 1154 | 290.8 | 33.564 | 0.66 | 0.04 |
| 1194 | 302.8 | 34.138 | 0.62 | 0.03 |
| 1234 | 326.1 | 34.351 | 0.60 | 0.07 |
| 1273 | 345.7 | 34.673 | 0.59 | 0.06 |
| 1313 | 361.4 | 35.038 | 0.54 | 0.10 |
| 1353 | 389.2 | 36.427 | 0.43 | 0.19 |
| 1393 | 408.4 | 37.076 | 0.37 | 0.28 |
| 1433 | 436.6 | 38.057 | 0.20 | 0.98 |
| 1472 | 472.6 | 40.572 | 0.08 | 3.04 |
| 1512 | 493.2 | 42.616 | 0.04 | 5.55 |
| 1552 | 510.0 | 44.106 | 0.02 | 7.36 |
| 1592 | 539.0 | 44.677 | 0.01 | 9.41 |
| 1631 | 547.9 | 45.211 | 0.00 | 8.95 |
| 1671 | 551.7 | 45.095 | 0.00 | 11.00 |

Another run, with the order's mean over the atoms, and the least move among the elements:

| T (K) | Enthalpy (meV/atom) | V (Å³/atom) | Mean order | Move |
| --- | --- | --- | --- | --- |
| 120 | 0.0 | 30.552 | 0.97 | 0.00 |
| 160 | 9.2 | 30.686 | 0.96 | 0.00 |
| 199 | 19.7 | 30.593 | 0.95 | 0.00 |
| 239 | 29.6 | 30.763 | 0.93 | 0.00 |
| 279 | 40.0 | 30.747 | 0.93 | 0.00 |
| 319 | 51.4 | 30.885 | 0.92 | 0.00 |
| 358 | 66.2 | 31.170 | 0.89 | 0.00 |
| 398 | 70.0 | 31.123 | 0.90 | 0.00 |
| 438 | 83.6 | 31.094 | 0.88 | 0.00 |
| 478 | 97.5 | 31.528 | 0.87 | 0.00 |
| 518 | 105.3 | 31.394 | 0.86 | 0.00 |
| 557 | 112.5 | 31.440 | 0.87 | 0.00 |
| 597 | 123.7 | 31.527 | 0.85 | 0.00 |
| 637 | 133.7 | 31.705 | 0.84 | 0.00 |
| 677 | 145.4 | 31.475 | 0.83 | 0.01 |
| 716 | 158.2 | 31.949 | 0.83 | 0.00 |
| 756 | 169.8 | 32.297 | 0.80 | 0.01 |
| 796 | 182.6 | 32.190 | 0.79 | 0.00 |
| 836 | 199.2 | 32.389 | 0.75 | 0.01 |
| 876 | 203.4 | 32.557 | 0.75 | 0.01 |
| 915 | 217.4 | 32.629 | 0.76 | 0.01 |
| 955 | 232.5 | 32.915 | 0.75 | 0.02 |
| 995 | 242.9 | 32.867 | 0.73 | 0.03 |
| 1035 | 256.2 | 32.753 | 0.72 | 0.01 |
| 1074 | 275.3 | 32.939 | 0.71 | 0.02 |
| 1114 | 292.8 | 33.135 | 0.70 | 0.03 |
| 1154 | 289.7 | 33.200 | 0.69 | 0.02 |
| 1194 | 297.7 | 33.705 | 0.67 | 0.01 |
| 1234 | 314.9 | 34.043 | 0.63 | 0.02 |
| 1273 | 328.5 | 34.226 | 0.63 | 0.03 |
| 1313 | 341.8 | 34.516 | 0.60 | 0.04 |
| 1353 | 359.7 | 34.446 | 0.55 | 0.08 |
| 1393 | 366.8 | 34.543 | 0.53 | 0.12 |
| 1433 | 401.4 | 35.272 | 0.46 | 0.26 |
| 1472 | 419.9 | 35.851 | 0.39 | 0.35 |
| 1512 | 457.8 | 36.875 | 0.21 | 0.99 |
| 1552 | 493.7 | 38.765 | 0.08 | 2.93 |
| 1592 | 525.3 | 40.842 | 0.01 | 6.36 |
| 1631 | 531.7 | 43.091 | 0.01 | 7.99 |
| 1671 | 564.0 | 43.861 | 0.01 | 5.83 |
| 1711 | 578.8 | 45.374 | 0.00 | 7.50 |

Read in the same way, the runs give:

| Run | Order lost (K) | Flows (K) |
| --- | --- | --- |
| 1 | 1512 | 1512 |
| 2 | 1433 | 1472 |
| 3 | 1512 | 1552 |

Over 3 independent heating runs the order was lost at 1486 ± 27 K. That error is the runs' scatter, and leaves out the potential's own. It is the standard error of the mean, or half the step between rows if that is larger.

#### The crystal beside its own melt

A second copy of the box was melted, and cooled to 1070 K. That melt and the crystal were each followed there for 8 ps at zero pressure. The enthalpy is from the crystal at rest. Errors are from five blocks, and are doubled, since blocks so short are correlated.

|  | Enthalpy (meV/atom) | V (Å³/atom) |
| --- | --- | --- |
| Crystal | 301.4 ± 9.4 | 33.455 ± 0.104 |
| Melt | 405.0 ± 4.0 | 43.878 ± 0.857 |

So the heat of melting at that temperature is 405.0 − 301.4 = 104 ± 10 meV per atom, and the volume changes by 43.878/33.455 − 1 = 31%. A melt that is thick at that temperature may not have had time to settle, which those errors leave out.

A surface takes away the barrier to melting, so such a melt was stacked on a slab of the crystal 36.9 Å thick, cut across the c axis where that leaves the least dipole. That gave 1080 atoms, 63.6 Å long, with two interfaces of 640 Å². Copies settled for 4 ps at each temperature and then ran for 40 ps at zero pressure. Melting takes up heat and freezing gives it out, so the enthalpy shows which side grows. The table has it in meV per atom, from the mean of each run's first three values.

| Time (ps) | 870 K | 980 K | 1090 K | 1190 K | 1300 K | 1410 K |
| --- | --- | --- | --- | --- | --- | --- |
| 1 | -1.8 | -2.8 | -1.5 | 0.7 | 2.0 | -5.4 |
| 3 | 3.1 | 0.3 | 3.5 | -3.4 | -2.6 | -0.5 |
| 5 | -1.2 | 2.5 | -2.0 | 2.6 | 0.6 | 6.0 |
| 7 | -2.2 | -0.1 | -1.7 | 6.7 | 7.0 | 12.2 |
| 9 | -0.4 | 1.6 | 5.2 | 9.3 | 10.9 | 18.5 |
| 11 | -1.6 | -0.9 | 6.7 | 6.6 | 12.0 | 23.0 |
| 13 | -2.8 | 2.7 | 5.6 | 7.9 | 15.8 | 20.9 |
| 15 | -0.9 | -0.2 | 3.6 | 8.8 | 28.9 | 28.8 |
| 17 | -7.8 | -2.6 | 0.8 | 21.4 | 37.8 | 27.9 |
| 19 | -2.2 | -6.2 | -0.1 | 27.4 | 36.3 | 31.5 |
| 21 | -2.6 | -6.1 | 4.2 | 36.7 | 37.1 | 35.1 |
| 23 | -2.6 | -4.5 | 3.0 | 39.6 | 39.9 | 37.5 |
| 25 | -5.5 | -2.4 | 4.4 | 44.8 | 44.2 | 37.1 |
| 27 | -1.6 | -3.9 | 14.1 | 38.8 | 36.5 | 29.9 |
| 29 | -2.6 | -8.4 | 10.9 | 31.1 | 44.1 | 33.5 |
| 31 | -2.1 | -7.3 | 10.0 | 42.0 | 41.7 | 35.7 |
| 33 | -4.0 | -4.1 | 15.0 | 42.9 | 41.0 | 38.1 |
| 35 | -6.1 | -1.7 | 17.1 | 47.6 | 41.6 | 39.3 |
| 37 | -5.9 | 0.6 | 12.8 | 50.0 | 33.9 | 37.7 |
| 39 | -4.2 | -9.2 | 13.7 | 45.0 | 43.1 | 34.8 |

The mean of the last three values, over the heat of melting of 104 meV per atom, is the run's rise, which is about the share of the box that melted between those times. It misses what melted sooner, so it can be small in a hot run whose slab has gone. Its error is from the scatter between successive values, taken 1.6 times since they are correlated. The table also gives the share of each element's atoms in the slab that ended within 1.5 Å of where they began, and the share of the melt's atoms within 0.7 Å of the crystal's lattice, carried on beyond its faces, at the start and at the end. A run melts if its rise is over 6% and over twice its error. If instead no element kept 30% of its places, its slab counts as gone, by melting while it settled, provided that a colder run melted. Otherwise it has only left its places, as sliding would do too. It grows if half the melt ends on the lattice, or if the enthalpy fell by 6% and the share on the lattice rose by 10 points, since a cold melt also gives out heat by relaxing.

| T (K) | Rise (%) | Sc kept (%) | Br kept (%) | Sn kept (%) | Gd kept (%) | Ho kept (%) | Melt on the lattice (%) | Verdict |
| --- | --- | --- | --- | --- | --- | --- | --- | --- |
| 870 | -5 ± 3 | 100 | 87 | 54 | 79 | 100 | 5 to 2 | steady |
| 980 | -3 ± 3 | 100 | 84 | 52 | 77 | 100 | 3 to 2 | steady |
| 1090 | 14 ± 3 | 98 | 77 | 52 | 65 | 92 | 1 to 2 | melts |
| 1190 | 46 ± 5 | 2 | 2 | 4 | 4 | 6 | 2 to 3 | melts |
| 1300 | 38 ± 5 | 4 | 1 | 0 | 0 | 0 | 3 to 2 | melts |
| 1410 | 36 ± 3 | 2 | 0 | 0 | 0 | 0 | 1 to 1 | melts |

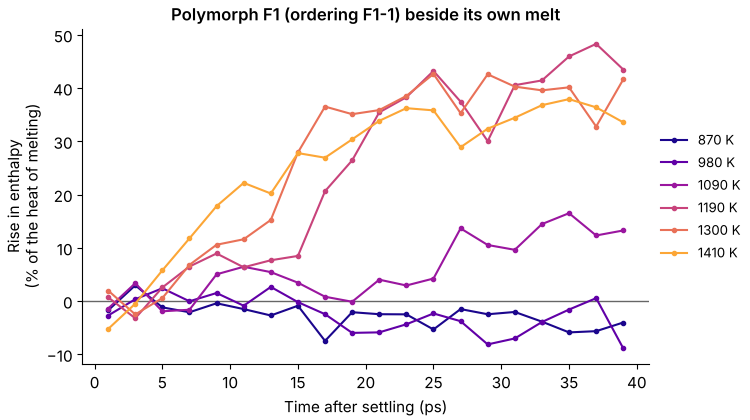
The enthalpy of a box of polymorph F1 (ordering F1-1) and its melt against time, at 6 temperatures, from each run's start and as a share of the heat of melting. A rising line is melting, and a falling one is growth or a relaxing melt. A level line is a slab that neither melts nor grows, or one that has already gone.

Beside its own melt it melted from 1090 K, and at 980 K did not clearly melt in 40 ps. It was never seen to grow, so the melting point may be well below 1090 K, and below runs in which the slab stood. A complex crystal grows far more slowly than it melts, and a slab this thin can melt a little below the bulk. This is melting to a liquid of the same composition, and a real sample may first split into other compounds, which takes longer than any of these runs.

#### Runs at fixed temperatures

Independent runs began from the crystal at rest. Each settled for 10 ps and was measured for 20 ps at zero pressure, and then ran for 20 ps in its mean cell with a weak thermostat, so that the vibrations are undisturbed. The temperatures were chosen from the runs above. The enthalpy is measured from the crystal at rest, and errors are from five blocks.

| T set (K) | T found (K) | Enthalpy (meV/atom) | V (Å³/atom) | a (Å) | b (Å) | c (Å) | α (°) | β (°) | γ (°) |
| --- | --- | --- | --- | --- | --- | --- | --- | --- | --- |
| 300 | 301 | 79.0 ± 1.0 | 31.063 ± 0.033 | 6.756 ± 0.008 | 15.527 ± 0.008 | 18.126 ± 0.014 | 93.34 ± 0.12 | 97.35 ± 0.18 | 97.54 ± 0.11 |
| 475 | 468 | 123.7 ± 1.1 | 31.457 ± 0.083 | 6.822 ± 0.016 | 15.484 ± 0.036 | 18.217 ± 0.024 | 93.03 ± 0.08 | 97.70 ± 0.23 | 97.12 ± 0.17 |
| 650 | 652 | 173.8 ± 1.2 | 31.892 ± 0.032 | 6.863 ± 0.015 | 15.613 ± 0.014 | 18.222 ± 0.017 | 93.57 ± 0.20 | 97.04 ± 0.21 | 97.81 ± 0.07 |
| 825 | 830 | 224.4 ± 1.2 | 32.352 ± 0.078 | 6.864 ± 0.018 | 15.724 ± 0.036 | 18.362 ± 0.035 | 93.17 ± 0.18 | 97.36 ± 0.15 | 97.93 ± 0.34 |
| 1000 | 996 | 275.3 ± 3.2 | 33.166 ± 0.074 | 6.980 ± 0.010 | 15.748 ± 0.036 | 18.463 ± 0.048 | 93.90 ± 0.14 | 96.21 ± 0.34 | 98.06 ± 0.20 |

A run that is still changing shows a drift. These are successive tenths of each measured stretch, as the enthalpy in meV per atom and V in Å³ per atom.

| Tenth | 300 K | 475 K | 650 K | 825 K | 1000 K |
| --- | --- | --- | --- | --- | --- |
| 1 | 78.3, 31.042 | 126.7, 31.398 | 170.8, 31.881 | 230.2, 32.649 | 265.9, 33.005 |
| 2 | 77.3, 31.238 | 126.7, 31.425 | 172.7, 31.710 | 223.5, 32.398 | 276.1, 33.007 |
| 3 | 79.7, 31.034 | 120.0, 31.728 | 171.6, 31.845 | 231.1, 32.043 | 281.6, 33.187 |
| 4 | 79.0, 30.938 | 122.8, 31.690 | 172.4, 31.914 | 223.9, 32.518 | 275.5, 33.222 |
| 5 | 81.9, 31.006 | 123.8, 31.529 | 176.6, 31.943 | 222.1, 32.176 | 267.4, 33.063 |
| 6 | 81.3, 30.959 | 120.6, 31.389 | 172.8, 32.036 | 226.1, 32.181 | 265.2, 32.948 |
| 7 | 82.0, 31.086 | 124.3, 31.518 | 168.7, 31.863 | 229.0, 32.341 | 269.2, 33.125 |
| 8 | 79.1, 31.108 | 127.5, 31.504 | 176.1, 31.975 | 213.0, 32.763 | 282.2, 33.311 |
| 9 | 74.0, 31.073 | 124.5, 31.302 | 180.5, 31.871 | 225.0, 32.275 | 281.8, 33.236 |
| 10 | 77.7, 31.148 | 119.9, 31.087 | 175.4, 31.882 | 220.5, 32.178 | 288.4, 33.555 |

Straight lines were put through the runs at 300, 475, 650, 825 and 1000 K. They take the two coldest runs, and further ones for as long as the framework stands, no element diffuses and the relaxed frame stays within 3 meV per atom of the coldest's (below). A line's slope is Σ (T − T̄) y / Σ (T − T̄)², where T is the temperature found and Σ (T − T̄)² = 307043 K². With y = ln V, the volume's expansion is 27.829/307043 = 91 ± 8 × 10⁻⁶/K. The same for a, b and c gives 41 ± 8, 25 ± 6 and 25 ± 4 × 10⁻⁶/K. With y the enthalpy in meV, the heat capacity is 86441/307043 = 0.2815 meV/K per atom, or 3.27 ± 0.05 k. The errors are from the blocks' errors, or from the points' scatter about the line where that is larger. These are means over that range with classical nuclei, and a classical harmonic crystal has exactly 3 k.

#### Whether it survives

The last frame of each run was relaxed at 0 K, cell and all. A crystal that only vibrated returns to its starting energy, one that gathered defects ends above it, and an end below it is a lower structure or distortion that this box can hold. The framework counts as standing if the order's mean over the atoms is over 0.2 and some element's is over 0.3.

| T (K) | Sc order | Br order | Sn order | Gd order | Ho order | Mean order | Relaxed energy (meV/atom) | Relaxed V (Å³/atom) | Atoms off their sites |
| --- | --- | --- | --- | --- | --- | --- | --- | --- | --- |
| 300 | 0.98 | 0.90 | 0.97 | 0.98 | 0.97 | 0.92 | 0.0 | 30.358 | 0 |
| 475 | 0.97 | 0.86 | 0.96 | 0.97 | 0.96 | 0.89 | 0.0 | 30.349 | 0 |
| 650 | 0.95 | 0.79 | 0.94 | 0.95 | 0.94 | 0.83 | 0.0 | 30.351 | 0 |
| 825 | 0.92 | 0.72 | 0.91 | 0.93 | 0.91 | 0.77 | 0.0 | 30.357 | 0 |
| 1000 | 0.92 | 0.67 | 0.89 | 0.93 | 0.90 | 0.73 | 0.0 | 30.355 | 0 |

The framework stood for 50 ps at 300, 475, 650, 825 and 1000 K. Relaxed at 0 K, the last frame from 300, 475, 650, 825 and 1000 K returned to the starting structure. No element's own diffusion was resolved while the framework stood.

#### Thermal motion

The atoms' paths were followed over the last 40 ps of each run.

The mean squared displacement of Sc, in Å²:

| Time (ps) | 300 K | 475 K | 650 K | 825 K | 1000 K |
| --- | --- | --- | --- | --- | --- |
| 0.05 | 0.030 | 0.047 | 0.064 | 0.082 | 0.102 |
| 0.10 | 0.044 | 0.072 | 0.103 | 0.137 | 0.171 |
| 0.15 | 0.058 | 0.094 | 0.136 | 0.177 | 0.221 |
| 0.26 | 0.082 | 0.137 | 0.201 | 0.263 | 0.326 |
| 0.46 | 0.091 | 0.151 | 0.234 | 0.300 | 0.387 |
| 0.77 | 0.094 | 0.155 | 0.248 | 0.316 | 0.417 |
| 1.33 | 0.087 | 0.135 | 0.225 | 0.311 | 0.382 |
| 2.29 | 0.075 | 0.125 | 0.186 | 0.258 | 0.340 |
| 3.98 | 0.089 | 0.131 | 0.220 | 0.294 | 0.356 |
| 6.02 | 0.085 | 0.132 | 0.195 | 0.251 | 0.378 |
| 8.01 | 0.081 | 0.130 | 0.196 | 0.273 | 0.393 |
| 10.00 | 0.084 | 0.130 | 0.241 | 0.304 | 0.361 |
| 11.98 | 0.093 | 0.144 | 0.220 | 0.261 | 0.395 |
| 13.97 | 0.084 | 0.146 | 0.187 | 0.263 | 0.369 |
| 16.01 | 0.082 | 0.133 | 0.199 | 0.299 | 0.385 |

The mean squared displacement of Br, in Å²:

| Time (ps) | 300 K | 475 K | 650 K | 825 K | 1000 K |
| --- | --- | --- | --- | --- | --- |
| 0.05 | 0.022 | 0.035 | 0.049 | 0.062 | 0.074 |
| 0.10 | 0.067 | 0.105 | 0.148 | 0.189 | 0.229 |
| 0.15 | 0.102 | 0.162 | 0.230 | 0.298 | 0.365 |
| 0.26 | 0.133 | 0.216 | 0.312 | 0.405 | 0.512 |
| 0.46 | 0.147 | 0.242 | 0.359 | 0.463 | 0.611 |
| 0.77 | 0.138 | 0.228 | 0.356 | 0.467 | 0.640 |
| 1.33 | 0.132 | 0.200 | 0.328 | 0.437 | 0.573 |
| 2.29 | 0.117 | 0.195 | 0.289 | 0.399 | 0.532 |
| 3.98 | 0.136 | 0.206 | 0.324 | 0.431 | 0.553 |
| 6.02 | 0.130 | 0.196 | 0.291 | 0.379 | 0.560 |
| 8.01 | 0.122 | 0.203 | 0.294 | 0.412 | 0.591 |
| 10.00 | 0.124 | 0.204 | 0.334 | 0.432 | 0.566 |
| 11.98 | 0.139 | 0.201 | 0.319 | 0.403 | 0.578 |
| 13.97 | 0.123 | 0.210 | 0.295 | 0.400 | 0.557 |
| 16.01 | 0.116 | 0.198 | 0.301 | 0.417 | 0.578 |

The mean squared displacement of Sn, in Å²:

| Time (ps) | 300 K | 475 K | 650 K | 825 K | 1000 K |
| --- | --- | --- | --- | --- | --- |
| 0.05 | 0.015 | 0.025 | 0.033 | 0.042 | 0.051 |
| 0.10 | 0.050 | 0.082 | 0.110 | 0.138 | 0.171 |
| 0.15 | 0.087 | 0.144 | 0.195 | 0.246 | 0.308 |
| 0.26 | 0.143 | 0.246 | 0.337 | 0.430 | 0.561 |
| 0.46 | 0.172 | 0.309 | 0.436 | 0.590 | 0.845 |
| 0.77 | 0.130 | 0.237 | 0.360 | 0.517 | 0.818 |
| 1.33 | 0.138 | 0.229 | 0.363 | 0.501 | 0.744 |
| 2.29 | 0.123 | 0.220 | 0.316 | 0.466 | 0.726 |
| 3.98 | 0.141 | 0.237 | 0.351 | 0.505 | 0.746 |
| 6.02 | 0.141 | 0.217 | 0.303 | 0.427 | 0.737 |
| 8.01 | 0.128 | 0.243 | 0.317 | 0.475 | 0.785 |
| 10.00 | 0.132 | 0.233 | 0.358 | 0.515 | 0.768 |
| 11.98 | 0.146 | 0.222 | 0.361 | 0.475 | 0.791 |
| 13.97 | 0.126 | 0.242 | 0.317 | 0.481 | 0.759 |
| 16.01 | 0.123 | 0.226 | 0.332 | 0.502 | 0.791 |

The mean squared displacement of Gd, in Å²:

| Time (ps) | 300 K | 475 K | 650 K | 825 K | 1000 K |
| --- | --- | --- | --- | --- | --- |
| 0.05 | 0.011 | 0.018 | 0.025 | 0.031 | 0.038 |
| 0.10 | 0.035 | 0.055 | 0.078 | 0.098 | 0.120 |
| 0.15 | 0.057 | 0.092 | 0.131 | 0.166 | 0.208 |
| 0.26 | 0.096 | 0.159 | 0.231 | 0.298 | 0.386 |
| 0.46 | 0.123 | 0.212 | 0.316 | 0.425 | 0.597 |
| 0.77 | 0.099 | 0.173 | 0.286 | 0.398 | 0.607 |
| 1.33 | 0.100 | 0.157 | 0.275 | 0.376 | 0.522 |
| 2.29 | 0.084 | 0.148 | 0.221 | 0.337 | 0.495 |
| 3.98 | 0.103 | 0.164 | 0.265 | 0.370 | 0.528 |
| 6.02 | 0.104 | 0.152 | 0.232 | 0.316 | 0.539 |
| 8.01 | 0.093 | 0.163 | 0.235 | 0.357 | 0.547 |
| 10.00 | 0.098 | 0.160 | 0.263 | 0.380 | 0.551 |
| 11.98 | 0.103 | 0.161 | 0.261 | 0.324 | 0.550 |
| 13.97 | 0.093 | 0.174 | 0.248 | 0.332 | 0.534 |
| 16.01 | 0.091 | 0.156 | 0.264 | 0.352 | 0.559 |

The mean squared displacement of Ho, in Å²:

| Time (ps) | 300 K | 475 K | 650 K | 825 K | 1000 K |
| --- | --- | --- | --- | --- | --- |
| 0.05 | 0.011 | 0.017 | 0.024 | 0.030 | 0.036 |
| 0.10 | 0.033 | 0.051 | 0.072 | 0.092 | 0.111 |
| 0.15 | 0.053 | 0.084 | 0.118 | 0.153 | 0.186 |
| 0.26 | 0.091 | 0.149 | 0.209 | 0.268 | 0.325 |
| 0.46 | 0.124 | 0.212 | 0.299 | 0.382 | 0.470 |
| 0.77 | 0.100 | 0.171 | 0.263 | 0.341 | 0.447 |
| 1.33 | 0.101 | 0.156 | 0.249 | 0.328 | 0.403 |
| 2.29 | 0.089 | 0.147 | 0.204 | 0.291 | 0.351 |
| 3.98 | 0.101 | 0.152 | 0.250 | 0.315 | 0.379 |
| 6.02 | 0.097 | 0.155 | 0.204 | 0.261 | 0.395 |
| 8.01 | 0.082 | 0.148 | 0.214 | 0.302 | 0.410 |
| 10.00 | 0.090 | 0.148 | 0.260 | 0.316 | 0.385 |
| 11.98 | 0.102 | 0.145 | 0.241 | 0.296 | 0.414 |
| 13.97 | 0.091 | 0.159 | 0.224 | 0.293 | 0.389 |
| 16.01 | 0.087 | 0.145 | 0.224 | 0.292 | 0.390 |

U is the variance of an atom's position along one direction, for the atoms that kept to one site, with their mean position over each picosecond within 1 Å of it, and B = 8π²U is the thermal factor that diffraction would measure. Their errors are from the scatter among copies of one site, and from how far the run was off its temperature, and are doubled, since the copies don't move independently. The counts and the furthest move compare an atom's mean position in the last picosecond with that in the first, so they leave out vibration and fast turning. D is a sixth of the slope of the mean squared displacement, between a tenth and four tenths of the run. It is resolved if it's over three times its error, from resampling the atoms, and ten atoms went beyond 2 Å, or if it's over twice its error and five went beyond 6 Å. The element then diffuses if two went beyond 6 Å, and otherwise D is an upper limit. Short of that, it changes place if any atom went beyond 2 Å, and strays if over a quarter of its atoms didn't keep to one site. Otherwise it vibrates, off its site if half its atoms ended over 0.5 Å from any.

| T (K) | Element | Atoms | Kept one site | Median from a site (Å) | U (Å²) | B (Å²) | Over 2 Å | Over 6 Å | Furthest (Å) | D (cm²/s) | Verdict |
| --- | --- | --- | --- | --- | --- | --- | --- | --- | --- | --- | --- |
| 300 | Sc | 24 | 24 | 0.08 | 0.0136 ± 0.0003 | 1.08 ± 0.03 | 0 | 0 | 0.1 | not resolved | vibrates |
| 300 | Br | 264 | 264 | 0.09 | 0.0207 ± 0.0003 | 1.63 ± 0.02 | 0 | 0 | 0.2 | not resolved | vibrates |
| 300 | Sn | 24 | 24 | 0.09 | 0.0217 ± 0.0009 | 1.71 ± 0.07 | 0 | 0 | 0.2 | not resolved | vibrates |
| 300 | Gd | 24 | 24 | 0.09 | 0.0157 ± 0.0005 | 1.24 ± 0.04 | 0 | 0 | 0.2 | not resolved | vibrates |
| 300 | Ho | 24 | 24 | 0.07 | 0.0152 ± 0.0005 | 1.20 ± 0.04 | 0 | 0 | 0.2 | not resolved | vibrates |
| 475 | Sc | 24 | 24 | 0.07 | 0.0223 ± 0.0009 | 1.76 ± 0.07 | 0 | 0 | 0.3 | not resolved | vibrates |
| 475 | Br | 264 | 264 | 0.09 | 0.0335 ± 0.0011 | 2.65 ± 0.08 | 0 | 0 | 0.4 | not resolved | vibrates |
| 475 | Sn | 24 | 24 | 0.08 | 0.0380 ± 0.0017 | 3.00 ± 0.13 | 0 | 0 | 0.2 | not resolved | vibrates |
| 475 | Gd | 24 | 24 | 0.08 | 0.0263 ± 0.0012 | 2.08 ± 0.10 | 0 | 0 | 0.2 | not resolved | vibrates |
| 475 | Ho | 24 | 24 | 0.08 | 0.0252 ± 0.0012 | 1.99 ± 0.09 | 0 | 0 | 0.3 | not resolved | vibrates |
| 650 | Sc | 24 | 24 | 0.08 | 0.0353 ± 0.0010 | 2.79 ± 0.08 | 0 | 0 | 0.3 | not resolved | vibrates |
| 650 | Br | 264 | 264 | 0.11 | 0.0520 ± 0.0006 | 4.10 ± 0.04 | 0 | 0 | 0.5 | not resolved | vibrates |
| 650 | Sn | 24 | 24 | 0.12 | 0.0565 ± 0.0014 | 4.46 ± 0.11 | 0 | 0 | 0.4 | not resolved | vibrates |
| 650 | Gd | 24 | 24 | 0.11 | 0.0425 ± 0.0012 | 3.35 ± 0.10 | 0 | 0 | 0.4 | not resolved | vibrates |
| 650 | Ho | 24 | 24 | 0.09 | 0.0383 ± 0.0014 | 3.03 ± 0.11 | 0 | 0 | 0.3 | not resolved | vibrates |
| 825 | Sc | 24 | 24 | 0.17 | 0.0468 ± 0.0012 | 3.70 ± 0.10 | 0 | 0 | 0.3 | not resolved | vibrates |
| 825 | Br | 264 | 264 | 0.19 | 0.0688 ± 0.0011 | 5.43 ± 0.09 | 0 | 0 | 0.6 | not resolved | vibrates |
| 825 | Sn | 24 | 24 | 0.20 | 0.0790 ± 0.0027 | 6.24 ± 0.21 | 0 | 0 | 0.5 | not resolved | vibrates |
| 825 | Gd | 24 | 24 | 0.20 | 0.0585 ± 0.0020 | 4.62 ± 0.16 | 0 | 0 | 0.5 | not resolved | vibrates |
| 825 | Ho | 24 | 24 | 0.17 | 0.0504 ± 0.0019 | 3.98 ± 0.15 | 0 | 0 | 0.4 | not resolved | vibrates |
| 1000 | Sc | 24 | 24 | 0.13 | 0.0602 ± 0.0019 | 4.76 ± 0.15 | 0 | 0 | 0.6 | not resolved | vibrates |
| 1000 | Br | 264 | 264 | 0.21 | 0.0921 ± 0.0013 | 7.27 ± 0.10 | 0 | 0 | 1.0 | not resolved | vibrates |
| 1000 | Sn | 24 | 22 | 0.21 | 0.1150 ± 0.0060 | 9.08 ± 0.47 | 0 | 0 | 0.6 | not resolved | vibrates |
| 1000 | Gd | 24 | 24 | 0.20 | 0.0855 ± 0.0036 | 6.75 ± 0.29 | 0 | 0 | 0.8 | not resolved | vibrates |
| 1000 | Ho | 24 | 24 | 0.16 | 0.0639 ± 0.0030 | 5.05 ± 0.24 | 0 | 0 | 0.5 | not resolved | vibrates |

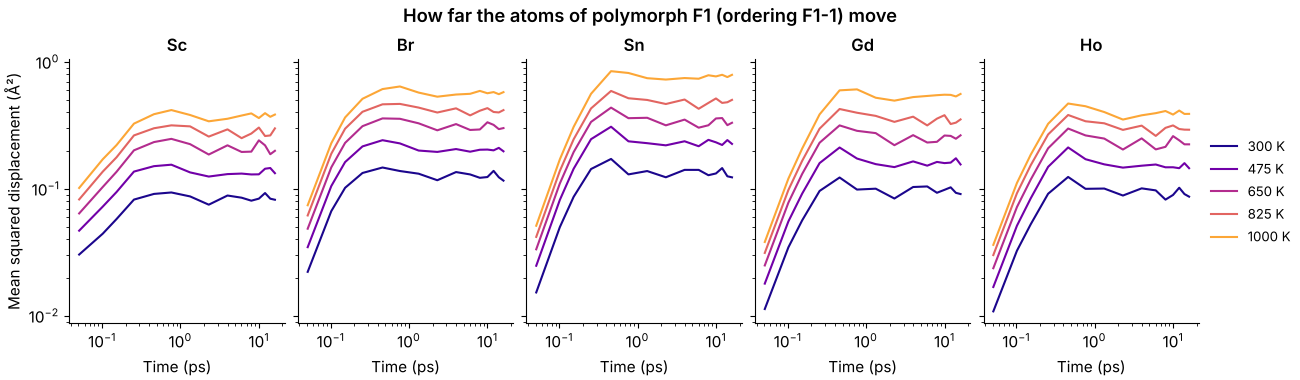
Each element's mean squared displacement against time in polymorph F1 (ordering F1-1), with no defects put in. A level line is bounded motion, such as vibration or a group's turning, and one that keeps rising is hopping, diffusion or the sliding of layers or chains.

#### Radial distributions

g(r) is the density of one element's atoms at a distance r from another's, over their mean density. It was gathered in the mean cell in steps of 0.05 Å, and is printed in steps of 0.1 Å from the first that isn't empty.

At 300 K:

| r (Å) | Sc–Sc | Sc–Br | Sc–Sn | Sc–Gd | Sc–Ho | Br–Br | Br–Sn | Br–Gd | Br–Ho | Sn–Sn | Sn–Gd | Sn–Ho | Gd–Gd | Gd–Ho | Ho–Ho |
| --- | --- | --- | --- | --- | --- | --- | --- | --- | --- | --- | --- | --- | --- | --- | --- |
| 2.35 | 0 | 0.01 | 0 | 0 | 0 | 0 | 0 | 0 | 0 | 0 | 0 | 0 | 0 | 0 | 0 |
| 2.45 | 0 | 0.67 | 0 | 0 | 0 | 0 | 0 | 0 | 0 | 0 | 0 | 0 | 0 | 0 | 0 |
| 2.55 | 0 | 7.15 | 0 | 0 | 0 | 0 | 0.05 | 0 | 0.14 | 0 | 0 | 0 | 0 | 0 | 0 |
| 2.65 | 0 | 12.76 | 0 | 0 | 0 | 0 | 0.93 | 0.63 | 3.22 | 0 | 0 | 0 | 0 | 0 | 0 |
| 2.75 | 0 | 6.62 | 0 | 0 | 0 | 0 | 3.89 | 4.13 | 11.33 | 0 | 0 | 0 | 0 | 0 | 0 |
| 2.85 | 0 | 1.29 | 0 | 0 | 0 | 0 | 4.90 | 8.27 | 8.74 | 0 | 0 | 0 | 0 | 0 | 0 |
| 2.95 | 0 | 0.18 | 0 | 0 | 0 | 0 | 3.68 | 7.97 | 2.19 | 0 | 0 | 0 | 0 | 0 | 0 |
| 3.05 | 0 | 0.01 | 0 | 0 | 0 | 0 | 2.73 | 4.35 | 0.29 | 0 | 0 | 0 | 0 | 0 | 0 |
| 3.15 | 0 | 0 | 0 | 0 | 0 | 0 | 2.39 | 1.72 | 0.02 | 0 | 0 | 0 | 0 | 0 | 0 |
| 3.25 | 0 | 0 | 0 | 0 | 0 | 0.06 | 2.09 | 0.44 | 0.01 | 0 | 0 | 0 | 0 | 0 | 0 |
| 3.35 | 0 | 0 | 0 | 0 | 0 | 0.30 | 1.91 | 0.16 | 0 | 0 | 0 | 0 | 0 | 0 | 0 |
| 3.45 | 0 | 0 | 0 | 0 | 0 | 0.89 | 1.56 | 0.11 | 0 | 0 | 0 | 0 | 0 | 0 | 0 |
| 3.55 | 0 | 0 | 0 | 0 | 0 | 1.95 | 1.11 | 0.14 | 0 | 0 | 0 | 0 | 0 | 0 | 0 |
| 3.65 | 0.66 | 0 | 0 | 0 | 0 | 3.19 | 0.72 | 0.23 | 0 | 0 | 0.09 | 0 | 0 | 0 | 0 |
| 3.75 | 3.49 | 0 | 0 | 0 | 0.11 | 4.17 | 0.54 | 0.31 | 0 | 0 | 1.20 | 0 | 0 | 0 | 0 |
| 3.85 | 9.89 | 0 | 0 | 0 | 1.20 | 4.18 | 0.46 | 0.37 | 0 | 0 | 5.08 | 0 | 0 | 0 | 0.13 |
| 3.95 | 7.74 | 0 | 0 | 0 | 6.18 | 3.67 | 0.35 | 0.36 | 0 | 0 | 11.75 | 0 | 0 | 0 | 1.16 |
| 4.05 | 2.16 | 0 | 0 | 0 | 8.53 | 2.88 | 0.23 | 0.33 | 0 | 0 | 14.00 | 0 | 0 | 0 | 5.87 |
| 4.15 | 0.59 | 0.02 | 0 | 0 | 5.60 | 2.03 | 0.13 | 0.36 | 0.02 | 0.04 | 9.21 | 0 | 0 | 0 | 9.79 |
| 4.25 | 0 | 0.07 | 0 | 0 | 0.95 | 1.31 | 0.11 | 0.37 | 0.03 | 0.31 | 3.39 | 0 | 0 | 0 | 3.99 |
| 4.35 | 0 | 0.23 | 0.02 | 0.07 | 0.08 | 0.75 | 0.15 | 0.36 | 0.23 | 1.10 | 1.47 | 0 | 0.03 | 0 | 0.74 |
| 4.45 | 0 | 0.63 | 0.02 | 0.52 | 0 | 0.39 | 0.27 | 0.43 | 0.52 | 2.93 | 1.65 | 0.02 | 0.41 | 0.08 | 0 |
| 4.55 | 0 | 1.09 | 0.32 | 2.16 | 0 | 0.16 | 0.45 | 0.29 | 0.96 | 3.74 | 3.90 | 0.12 | 2.34 | 0.33 | 0 |
| 4.65 | 0 | 1.68 | 0.94 | 4.25 | 0 | 0.07 | 0.72 | 0.21 | 1.59 | 4.55 | 5.13 | 0.60 | 4.05 | 1.05 | 0 |
| 4.75 | 0 | 1.83 | 2.06 | 4.60 | 0 | 0.04 | 0.92 | 0.29 | 2.14 | 2.58 | 3.50 | 2.02 | 4.73 | 2.38 | 0 |
| 4.85 | 0 | 1.88 | 3.34 | 3.40 | 0 | 0.06 | 1.16 | 0.46 | 2.13 | 1.29 | 1.72 | 3.03 | 3.49 | 4.42 | 0 |
| 4.95 | 0 | 1.73 | 3.91 | 1.19 | 0 | 0.13 | 1.20 | 0.75 | 1.87 | 0.67 | 0.39 | 3.95 | 1.24 | 4.05 | 0 |
| 5.05 | 0 | 1.27 | 2.74 | 0.35 | 0 | 0.24 | 1.12 | 1.04 | 1.16 | 0.17 | 0.14 | 2.72 | 0.20 | 2.28 | 0 |
| 5.15 | 0 | 0.72 | 1.38 | 0.04 | 0.17 | 0.43 | 0.92 | 1.23 | 0.63 | 0.02 | 0.05 | 1.80 | 0.05 | 0.75 | 0 |
| 5.25 | 0 | 0.34 | 0.47 | 0 | 1.82 | 0.67 | 0.74 | 1.26 | 0.25 | 0 | 0 | 0.70 | 0.02 | 0.15 | 0 |
| 5.35 | 0 | 0.10 | 0.09 | 0 | 4.97 | 0.78 | 0.65 | 1.31 | 0.06 | 0 | 0 | 0.17 | 0 | 0.01 | 0 |
| 5.45 | 0 | 0.03 | 0 | 0 | 4.05 | 0.92 | 0.68 | 1.08 | 0.03 | 0 | 0 | 0.01 | 0 | 0 | 0 |
| 5.55 | 0 | 0.07 | 0 | 0 | 1.49 | 1.04 | 0.73 | 0.97 | 0.07 | 0 | 0 | 0 | 0 | 0 | 0 |
| 5.65 | 0 | 0.19 | 0 | 0 | 0.23 | 1.01 | 0.71 | 0.81 | 0.20 | 0 | 0 | 0 | 0 | 0 | 0 |
| 5.75 | 0 | 0.59 | 0 | 0 | 0.02 | 0.87 | 0.58 | 0.60 | 0.47 | 0 | 0 | 0 | 0 | 0 | 0 |
| 5.85 | 0 | 1.24 | 0 | 0 | 0 | 0.71 | 0.57 | 0.62 | 1.07 | 0 | 0.02 | 0 | 0 | 0 | 0 |
| 5.95 | 0 | 2.29 | 0 | 0 | 0 | 0.54 | 0.77 | 0.60 | 1.94 | 0 | 0.02 | 0 | 0 | 0 | 0 |

At 475 K:

| r (Å) | Sc–Sc | Sc–Br | Sc–Sn | Sc–Gd | Sc–Ho | Br–Br | Br–Sn | Br–Gd | Br–Ho | Sn–Sn | Sn–Gd | Sn–Ho | Gd–Gd | Gd–Ho | Ho–Ho |
| --- | --- | --- | --- | --- | --- | --- | --- | --- | --- | --- | --- | --- | --- | --- | --- |
| 2.35 | 0 | 0.03 | 0 | 0 | 0 | 0 | 0 | 0 | 0 | 0 | 0 | 0 | 0 | 0 | 0 |
| 2.45 | 0 | 1.41 | 0 | 0 | 0 | 0 | 0.02 | 0 | 0 | 0 | 0 | 0 | 0 | 0 | 0 |
| 2.55 | 0 | 6.84 | 0 | 0 | 0 | 0 | 0.19 | 0.07 | 0.39 | 0 | 0 | 0 | 0 | 0 | 0 |
| 2.65 | 0 | 10.72 | 0 | 0 | 0 | 0 | 1.41 | 1.07 | 4.11 | 0 | 0 | 0 | 0 | 0 | 0 |
| 2.75 | 0 | 6.78 | 0 | 0 | 0 | 0 | 3.45 | 4.36 | 9.68 | 0 | 0 | 0 | 0 | 0 | 0 |
| 2.85 | 0 | 2.35 | 0 | 0 | 0 | 0 | 4.39 | 7.56 | 7.91 | 0 | 0 | 0 | 0 | 0 | 0 |
| 2.95 | 0 | 0.59 | 0 | 0 | 0 | 0 | 3.62 | 6.96 | 3.07 | 0 | 0 | 0 | 0 | 0 | 0 |
| 3.05 | 0 | 0.09 | 0 | 0 | 0 | 0 | 3.10 | 4.29 | 0.81 | 0 | 0 | 0 | 0 | 0 | 0 |
| 3.15 | 0 | 0.02 | 0 | 0 | 0 | 0.02 | 2.46 | 1.97 | 0.15 | 0 | 0 | 0 | 0 | 0 | 0 |
| 3.25 | 0 | 0.01 | 0 | 0 | 0 | 0.12 | 2.10 | 0.96 | 0.01 | 0 | 0 | 0 | 0 | 0 | 0 |
| 3.35 | 0 | 0 | 0 | 0 | 0 | 0.43 | 1.84 | 0.43 | 0.01 | 0 | 0 | 0 | 0 | 0 | 0 |
| 3.45 | 0.05 | 0 | 0 | 0 | 0 | 1.12 | 1.44 | 0.30 | 0 | 0 | 0 | 0 | 0 | 0 | 0 |
| 3.55 | 0.05 | 0 | 0 | 0 | 0 | 2.05 | 1.09 | 0.21 | 0 | 0 | 0.02 | 0 | 0 | 0 | 0 |
| 3.65 | 0.62 | 0 | 0 | 0 | 0.02 | 3.02 | 0.75 | 0.21 | 0 | 0 | 0.45 | 0 | 0 | 0 | 0 |
| 3.75 | 3.43 | 0 | 0 | 0 | 0.13 | 3.70 | 0.58 | 0.21 | 0 | 0 | 1.78 | 0 | 0 | 0 | 0.04 |
| 3.85 | 6.97 | 0 | 0 | 0 | 2.26 | 3.72 | 0.48 | 0.26 | 0.01 | 0 | 5.63 | 0 | 0 | 0 | 0.52 |
| 3.95 | 7.62 | 0.01 | 0 | 0 | 5.26 | 3.50 | 0.35 | 0.32 | 0 | 0 | 9.86 | 0 | 0 | 0 | 2.25 |
| 4.05 | 4.18 | 0.01 | 0 | 0 | 7.26 | 2.83 | 0.29 | 0.37 | 0.02 | 0.04 | 11.77 | 0 | 0 | 0 | 6.11 |
| 4.15 | 1.34 | 0.03 | 0 | 0 | 5.04 | 2.08 | 0.26 | 0.38 | 0.06 | 0.26 | 8.97 | 0 | 0 | 0 | 8.16 |
| 4.25 | 0.21 | 0.12 | 0.02 | 0.02 | 2.24 | 1.48 | 0.18 | 0.37 | 0.12 | 0.35 | 5.10 | 0.02 | 0.03 | 0 | 3.65 |
| 4.35 | 0 | 0.32 | 0.05 | 0.27 | 0.58 | 0.95 | 0.22 | 0.36 | 0.27 | 1.08 | 2.50 | 0.03 | 0.14 | 0.03 | 1.12 |
| 4.45 | 0 | 0.65 | 0.16 | 0.87 | 0.03 | 0.56 | 0.31 | 0.32 | 0.60 | 2.15 | 2.30 | 0.08 | 0.55 | 0.18 | 0.23 |
| 4.55 | 0 | 1.03 | 0.57 | 1.89 | 0 | 0.30 | 0.48 | 0.32 | 1.02 | 3.17 | 3.48 | 0.21 | 2.56 | 0.45 | 0 |
| 4.65 | 0 | 1.47 | 0.94 | 2.97 | 0 | 0.16 | 0.64 | 0.33 | 1.50 | 3.81 | 3.93 | 0.88 | 3.36 | 1.18 | 0 |
| 4.75 | 0 | 1.72 | 1.88 | 4.09 | 0 | 0.10 | 0.83 | 0.37 | 1.81 | 3.12 | 3.17 | 1.57 | 4.16 | 2.25 | 0 |
| 4.85 | 0 | 1.75 | 2.73 | 3.15 | 0 | 0.10 | 0.99 | 0.51 | 1.88 | 1.72 | 2.04 | 2.51 | 3.10 | 3.38 | 0 |
| 4.95 | 0 | 1.58 | 3.26 | 2.06 | 0.01 | 0.15 | 1.05 | 0.72 | 1.60 | 1.04 | 1.30 | 3.18 | 1.41 | 3.36 | 0 |
| 5.05 | 0 | 1.25 | 2.41 | 0.92 | 0.04 | 0.25 | 1.06 | 0.97 | 1.21 | 0.33 | 0.43 | 2.85 | 0.80 | 2.52 | 0 |
| 5.15 | 0 | 0.85 | 1.88 | 0.27 | 0.52 | 0.42 | 0.97 | 1.06 | 0.83 | 0.24 | 0.17 | 2.04 | 0.34 | 1.49 | 0 |
| 5.25 | 0 | 0.50 | 0.99 | 0.08 | 2.00 | 0.61 | 0.78 | 1.16 | 0.47 | 0.07 | 0.03 | 1.21 | 0.16 | 0.47 | 0 |
| 5.35 | 0 | 0.28 | 0.29 | 0 | 3.63 | 0.75 | 0.77 | 1.16 | 0.21 | 0 | 0.02 | 0.40 | 0.02 | 0.17 | 0 |
| 5.45 | 0 | 0.15 | 0.16 | 0 | 4.07 | 0.90 | 0.72 | 1.08 | 0.12 | 0 | 0 | 0.13 | 0 | 0.08 | 0 |
| 5.55 | 0 | 0.14 | 0.02 | 0 | 1.83 | 0.97 | 0.69 | 0.97 | 0.17 | 0 | 0 | 0.03 | 0 | 0.02 | 0 |
| 5.65 | 0 | 0.30 | 0.01 | 0 | 0.67 | 0.95 | 0.68 | 0.87 | 0.31 | 0 | 0 | 0.03 | 0 | 0 | 0 |
| 5.75 | 0 | 0.64 | 0 | 0 | 0.10 | 0.82 | 0.72 | 0.71 | 0.58 | 0 | 0 | 0 | 0 | 0 | 0 |
| 5.85 | 0 | 1.25 | 0 | 0 | 0 | 0.72 | 0.76 | 0.68 | 1.16 | 0.02 | 0.04 | 0 | 0 | 0 | 0.02 |
| 5.95 | 0 | 2.00 | 0 | 0 | 0.01 | 0.59 | 0.95 | 0.71 | 1.73 | 0.09 | 0.14 | 0 | 0.02 | 0 | 0 |

At 650 K:

| r (Å) | Sc–Sc | Sc–Br | Sc–Sn | Sc–Gd | Sc–Ho | Br–Br | Br–Sn | Br–Gd | Br–Ho | Sn–Sn | Sn–Gd | Sn–Ho | Gd–Gd | Gd–Ho | Ho–Ho |
| --- | --- | --- | --- | --- | --- | --- | --- | --- | --- | --- | --- | --- | --- | --- | --- |
| 2.35 | 0 | 0.17 | 0 | 0 | 0 | 0 | 0 | 0 | 0 | 0 | 0 | 0 | 0 | 0 | 0 |
| 2.45 | 0 | 1.96 | 0 | 0 | 0 | 0 | 0.03 | 0.01 | 0.04 | 0 | 0 | 0 | 0 | 0 | 0 |
| 2.55 | 0 | 7.26 | 0 | 0 | 0 | 0 | 0.39 | 0.20 | 0.79 | 0 | 0 | 0 | 0 | 0 | 0 |
| 2.65 | 0 | 9.09 | 0 | 0 | 0 | 0 | 1.67 | 1.54 | 4.68 | 0 | 0 | 0 | 0 | 0 | 0 |
| 2.75 | 0 | 6.47 | 0 | 0 | 0 | 0 | 3.25 | 4.67 | 8.27 | 0 | 0 | 0 | 0 | 0 | 0 |
| 2.85 | 0 | 2.73 | 0 | 0 | 0 | 0 | 4.04 | 6.85 | 7.04 | 0 | 0 | 0 | 0 | 0 | 0 |
| 2.95 | 0 | 1.01 | 0 | 0 | 0 | 0 | 3.67 | 6.03 | 3.76 | 0 | 0 | 0 | 0 | 0 | 0 |
| 3.05 | 0 | 0.32 | 0 | 0 | 0 | 0.01 | 2.83 | 4.12 | 1.31 | 0 | 0 | 0 | 0 | 0 | 0 |
| 3.15 | 0 | 0.08 | 0 | 0 | 0 | 0.06 | 2.49 | 2.33 | 0.37 | 0 | 0 | 0 | 0 | 0 | 0 |
| 3.25 | 0 | 0.02 | 0 | 0 | 0 | 0.24 | 2.16 | 1.30 | 0.09 | 0 | 0 | 0 | 0 | 0 | 0 |
| 3.35 | 0 | 0 | 0 | 0 | 0 | 0.63 | 1.80 | 0.70 | 0.02 | 0 | 0 | 0 | 0 | 0 | 0 |
| 3.45 | 0.05 | 0 | 0 | 0 | 0 | 1.30 | 1.45 | 0.41 | 0 | 0 | 0 | 0 | 0 | 0 | 0 |
| 3.55 | 0.41 | 0 | 0 | 0 | 0 | 2.08 | 1.17 | 0.27 | 0 | 0 | 0.18 | 0 | 0 | 0 | 0 |
| 3.65 | 1.01 | 0 | 0 | 0 | 0.10 | 2.89 | 0.80 | 0.23 | 0 | 0 | 0.82 | 0 | 0 | 0 | 0.05 |
| 3.75 | 3.76 | 0 | 0 | 0 | 0.71 | 3.35 | 0.66 | 0.25 | 0.01 | 0 | 2.18 | 0 | 0 | 0 | 0.05 |
| 3.85 | 5.76 | 0.01 | 0 | 0 | 2.91 | 3.31 | 0.50 | 0.28 | 0.01 | 0 | 5.78 | 0 | 0 | 0 | 0.57 |
| 3.95 | 6.25 | 0 | 0 | 0 | 4.30 | 3.12 | 0.42 | 0.29 | 0.01 | 0 | 8.65 | 0 | 0 | 0 | 2.16 |
| 4.05 | 4.67 | 0.02 | 0.02 | 0.02 | 5.98 | 2.62 | 0.27 | 0.29 | 0.04 | 0.08 | 9.55 | 0 | 0.04 | 0 | 5.83 |
| 4.15 | 2.11 | 0.07 | 0 | 0.06 | 4.62 | 2.09 | 0.25 | 0.33 | 0.11 | 0.23 | 8.96 | 0 | 0.04 | 0 | 5.78 |
| 4.25 | 0.61 | 0.21 | 0.04 | 0.09 | 2.80 | 1.60 | 0.23 | 0.30 | 0.22 | 0.68 | 6.16 | 0 | 0.11 | 0.04 | 4.38 |
| 4.35 | 0.07 | 0.38 | 0.14 | 0.49 | 1.25 | 1.13 | 0.26 | 0.29 | 0.35 | 1.20 | 3.98 | 0.15 | 0.51 | 0.09 | 2.20 |
| 4.45 | 0 | 0.68 | 0.28 | 1.18 | 0.31 | 0.77 | 0.35 | 0.33 | 0.60 | 1.96 | 2.76 | 0.26 | 0.75 | 0.18 | 0.89 |
| 4.55 | 0 | 1.00 | 0.75 | 2.06 | 0.03 | 0.48 | 0.40 | 0.35 | 0.87 | 3.12 | 3.11 | 0.42 | 1.85 | 0.70 | 0.16 |
| 4.65 | 0 | 1.30 | 1.33 | 2.77 | 0 | 0.32 | 0.62 | 0.37 | 1.29 | 3.17 | 3.55 | 1.05 | 3.05 | 1.54 | 0.03 |
| 4.75 | 0 | 1.43 | 1.78 | 3.01 | 0 | 0.22 | 0.77 | 0.42 | 1.50 | 2.50 | 2.78 | 1.62 | 3.36 | 2.18 | 0 |
| 4.85 | 0 | 1.51 | 2.39 | 2.86 | 0 | 0.19 | 0.95 | 0.58 | 1.59 | 2.07 | 2.22 | 2.06 | 2.78 | 2.67 | 0 |
| 4.95 | 0 | 1.44 | 2.32 | 2.09 | 0.07 | 0.21 | 0.99 | 0.73 | 1.52 | 1.11 | 1.34 | 2.79 | 2.12 | 2.93 | 0 |
| 5.05 | 0 | 1.22 | 2.35 | 1.31 | 0.15 | 0.29 | 0.95 | 0.89 | 1.32 | 0.89 | 0.79 | 2.36 | 1.09 | 2.58 | 0 |
| 5.15 | 0 | 0.96 | 1.66 | 0.51 | 0.85 | 0.42 | 0.99 | 1.03 | 0.99 | 0.29 | 0.35 | 2.10 | 0.59 | 1.48 | 0 |
| 5.25 | 0 | 0.67 | 1.23 | 0.22 | 2.29 | 0.57 | 0.90 | 1.12 | 0.64 | 0.12 | 0.13 | 1.15 | 0.38 | 0.83 | 0 |
| 5.35 | 0 | 0.45 | 0.68 | 0.07 | 3.82 | 0.71 | 0.84 | 1.13 | 0.40 | 0.02 | 0.08 | 0.87 | 0.02 | 0.37 | 0 |
| 5.45 | 0 | 0.34 | 0.32 | 0 | 2.99 | 0.81 | 0.77 | 1.05 | 0.32 | 0.04 | 0.03 | 0.38 | 0.02 | 0.11 | 0 |
| 5.55 | 0 | 0.36 | 0.19 | 0.03 | 1.70 | 0.85 | 0.69 | 0.94 | 0.34 | 0.02 | 0 | 0.09 | 0.02 | 0.03 | 0 |
| 5.65 | 0 | 0.48 | 0.04 | 0 | 0.90 | 0.85 | 0.70 | 0.90 | 0.47 | 0 | 0.02 | 0.02 | 0 | 0.01 | 0 |
| 5.75 | 0 | 0.86 | 0 | 0 | 0.24 | 0.82 | 0.71 | 0.77 | 0.72 | 0 | 0.02 | 0 | 0 | 0 | 0 |
| 5.85 | 0 | 1.24 | 0 | 0 | 0.08 | 0.74 | 0.79 | 0.73 | 1.13 | 0 | 0.03 | 0.01 | 0 | 0 | 0.04 |
| 5.95 | 0.02 | 1.82 | 0 | 0 | 0.02 | 0.67 | 1.01 | 0.73 | 1.57 | 0.07 | 0.11 | 0 | 0.07 | 0 | 0.06 |

At 825 K:

| r (Å) | Sc–Sc | Sc–Br | Sc–Sn | Sc–Gd | Sc–Ho | Br–Br | Br–Sn | Br–Gd | Br–Ho | Sn–Sn | Sn–Gd | Sn–Ho | Gd–Gd | Gd–Ho | Ho–Ho |
| --- | --- | --- | --- | --- | --- | --- | --- | --- | --- | --- | --- | --- | --- | --- | --- |
| 2.25 | 0 | 0.02 | 0 | 0 | 0 | 0 | 0 | 0 | 0 | 0 | 0 | 0 | 0 | 0 | 0 |
| 2.35 | 0 | 0.27 | 0 | 0 | 0 | 0 | 0 | 0 | 0 | 0 | 0 | 0 | 0 | 0 | 0 |
| 2.45 | 0 | 2.61 | 0 | 0 | 0 | 0 | 0.05 | 0.03 | 0.12 | 0 | 0 | 0 | 0 | 0 | 0 |
| 2.55 | 0 | 7.12 | 0 | 0 | 0 | 0 | 0.57 | 0.33 | 1.22 | 0 | 0 | 0 | 0 | 0 | 0 |
| 2.65 | 0 | 8.34 | 0 | 0 | 0 | 0 | 1.73 | 2.00 | 4.63 | 0 | 0 | 0 | 0 | 0 | 0 |
| 2.75 | 0 | 5.89 | 0 | 0 | 0 | 0 | 3.16 | 4.91 | 7.64 | 0 | 0 | 0 | 0 | 0 | 0 |
| 2.85 | 0 | 3.04 | 0 | 0 | 0 | 0 | 3.71 | 6.18 | 6.49 | 0 | 0 | 0 | 0 | 0 | 0 |
| 2.95 | 0 | 1.25 | 0 | 0 | 0 | 0 | 3.53 | 5.48 | 3.90 | 0 | 0 | 0 | 0 | 0 | 0 |
| 3.05 | 0 | 0.57 | 0 | 0 | 0 | 0.02 | 2.79 | 3.78 | 1.60 | 0 | 0 | 0 | 0 | 0 | 0 |
| 3.15 | 0 | 0.21 | 0 | 0 | 0 | 0.10 | 2.46 | 2.47 | 0.66 | 0 | 0 | 0 | 0 | 0 | 0 |
| 3.25 | 0 | 0.07 | 0 | 0 | 0 | 0.32 | 2.19 | 1.45 | 0.23 | 0 | 0 | 0 | 0 | 0 | 0 |
| 3.35 | 0 | 0.03 | 0 | 0 | 0 | 0.77 | 1.82 | 0.83 | 0.08 | 0 | 0 | 0 | 0 | 0 | 0 |
| 3.45 | 0.05 | 0.01 | 0 | 0 | 0 | 1.41 | 1.52 | 0.55 | 0.03 | 0 | 0.08 | 0 | 0 | 0 | 0 |
| 3.55 | 0.31 | 0 | 0 | 0 | 0.03 | 2.15 | 1.09 | 0.37 | 0.01 | 0 | 0.31 | 0 | 0 | 0 | 0 |
| 3.65 | 1.23 | 0 | 0 | 0 | 0.20 | 2.75 | 0.88 | 0.29 | 0.02 | 0 | 1.27 | 0 | 0 | 0 | 0 |
| 3.75 | 3.77 | 0 | 0 | 0 | 0.72 | 3.01 | 0.72 | 0.32 | 0.02 | 0 | 2.31 | 0 | 0 | 0 | 0.14 |
| 3.85 | 5.71 | 0.01 | 0.02 | 0 | 1.92 | 3.12 | 0.54 | 0.23 | 0.02 | 0.04 | 4.84 | 0 | 0 | 0 | 0.88 |
| 3.95 | 5.88 | 0.02 | 0 | 0 | 4.18 | 2.83 | 0.45 | 0.30 | 0.04 | 0.08 | 7.78 | 0 | 0 | 0 | 2.06 |
| 4.05 | 4.45 | 0.06 | 0 | 0 | 5.52 | 2.50 | 0.36 | 0.31 | 0.08 | 0.16 | 8.69 | 0 | 0 | 0.02 | 3.28 |
| 4.15 | 2.25 | 0.13 | 0.04 | 0.09 | 4.60 | 2.05 | 0.31 | 0.28 | 0.14 | 0.27 | 8.47 | 0.02 | 0.08 | 0.02 | 5.11 |
| 4.25 | 0.73 | 0.25 | 0.07 | 0.27 | 3.77 | 1.63 | 0.27 | 0.34 | 0.22 | 1.13 | 6.06 | 0.06 | 0.18 | 0.07 | 5.09 |
| 4.35 | 0.35 | 0.45 | 0.14 | 0.45 | 1.25 | 1.25 | 0.27 | 0.32 | 0.37 | 1.59 | 4.76 | 0.16 | 0.41 | 0.21 | 2.99 |
| 4.45 | 0.13 | 0.63 | 0.43 | 1.01 | 0.62 | 0.90 | 0.40 | 0.37 | 0.65 | 1.83 | 4.18 | 0.26 | 0.96 | 0.36 | 1.59 |
| 4.55 | 0.06 | 0.95 | 0.57 | 1.57 | 0.24 | 0.64 | 0.50 | 0.34 | 0.86 | 2.09 | 3.20 | 0.66 | 1.62 | 0.70 | 0.57 |
| 4.65 | 0 | 1.13 | 0.99 | 2.43 | 0.02 | 0.44 | 0.56 | 0.37 | 1.15 | 2.64 | 2.85 | 1.12 | 2.67 | 1.18 | 0.18 |
| 4.75 | 0 | 1.36 | 1.34 | 2.68 | 0.01 | 0.33 | 0.75 | 0.47 | 1.37 | 2.53 | 2.59 | 1.57 | 2.68 | 1.96 | 0.06 |
| 4.85 | 0 | 1.32 | 1.88 | 2.58 | 0.01 | 0.26 | 0.77 | 0.63 | 1.34 | 2.06 | 1.98 | 1.72 | 2.85 | 2.35 | 0 |
| 4.95 | 0 | 1.38 | 2.56 | 2.16 | 0.09 | 0.27 | 0.93 | 0.70 | 1.41 | 1.13 | 1.66 | 1.95 | 2.04 | 2.47 | 0 |
| 5.05 | 0 | 1.27 | 2.14 | 1.52 | 0.33 | 0.32 | 0.96 | 0.82 | 1.28 | 0.95 | 1.16 | 2.37 | 1.39 | 2.25 | 0 |
| 5.15 | 0 | 0.95 | 1.68 | 1.07 | 0.95 | 0.42 | 0.95 | 1.00 | 0.98 | 0.67 | 0.62 | 1.76 | 0.92 | 1.49 | 0 |
| 5.25 | 0 | 0.76 | 1.48 | 0.48 | 2.29 | 0.55 | 0.82 | 0.95 | 0.80 | 0.31 | 0.31 | 1.52 | 0.50 | 1.18 | 0 |
| 5.35 | 0 | 0.58 | 0.95 | 0.27 | 2.67 | 0.68 | 0.81 | 1.10 | 0.56 | 0.11 | 0.24 | 1.14 | 0.21 | 0.83 | 0 |
| 5.45 | 0 | 0.50 | 0.54 | 0.07 | 2.75 | 0.76 | 0.74 | 1.00 | 0.47 | 0.02 | 0.09 | 0.55 | 0.13 | 0.32 | 0 |
| 5.55 | 0 | 0.47 | 0.36 | 0.04 | 2.11 | 0.81 | 0.78 | 0.97 | 0.51 | 0.04 | 0.02 | 0.27 | 0.04 | 0.20 | 0.02 |
| 5.65 | 0 | 0.60 | 0.11 | 0 | 1.13 | 0.82 | 0.74 | 0.90 | 0.56 | 0.02 | 0.05 | 0.19 | 0.04 | 0.03 | 0 |
| 5.75 | 0 | 0.88 | 0.10 | 0.02 | 0.62 | 0.76 | 0.84 | 0.83 | 0.77 | 0.12 | 0.04 | 0.06 | 0.02 | 0.05 | 0.06 |
| 5.85 | 0.02 | 1.32 | 0.02 | 0 | 0.11 | 0.71 | 0.89 | 0.76 | 1.04 | 0.10 | 0.08 | 0.02 | 0 | 0.03 | 0.08 |
| 5.95 | 0.04 | 1.66 | 0.01 | 0 | 0.11 | 0.69 | 1.08 | 0.81 | 1.58 | 0.07 | 0.20 | 0.02 | 0.06 | 0.01 | 0.15 |

At 1000 K:

| r (Å) | Sc–Sc | Sc–Br | Sc–Sn | Sc–Gd | Sc–Ho | Br–Br | Br–Sn | Br–Gd | Br–Ho | Sn–Sn | Sn–Gd | Sn–Ho | Gd–Gd | Gd–Ho | Ho–Ho |
| --- | --- | --- | --- | --- | --- | --- | --- | --- | --- | --- | --- | --- | --- | --- | --- |
| 2.25 | 0 | 0.04 | 0 | 0 | 0 | 0 | 0 | 0 | 0 | 0 | 0 | 0 | 0 | 0 | 0 |
| 2.35 | 0 | 0.57 | 0 | 0 | 0 | 0 | 0 | 0.01 | 0 | 0 | 0 | 0 | 0 | 0 | 0 |
| 2.45 | 0 | 3.03 | 0 | 0 | 0 | 0 | 0.12 | 0.03 | 0.19 | 0 | 0 | 0 | 0 | 0 | 0 |
| 2.55 | 0 | 6.50 | 0 | 0 | 0 | 0 | 0.73 | 0.56 | 1.46 | 0 | 0 | 0 | 0 | 0 | 0 |
| 2.65 | 0 | 7.78 | 0 | 0 | 0 | 0 | 1.83 | 2.59 | 4.63 | 0 | 0 | 0 | 0 | 0 | 0 |
| 2.75 | 0 | 5.53 | 0 | 0 | 0 | 0 | 3.16 | 4.93 | 7.22 | 0 | 0 | 0 | 0 | 0 | 0 |
| 2.85 | 0 | 3.37 | 0 | 0 | 0 | 0 | 3.42 | 5.53 | 6.18 | 0 | 0 | 0 | 0 | 0 | 0 |
| 2.95 | 0 | 1.69 | 0 | 0 | 0 | 0.01 | 3.41 | 5.05 | 3.91 | 0 | 0 | 0 | 0 | 0 | 0 |
| 3.05 | 0 | 0.77 | 0 | 0 | 0 | 0.05 | 2.86 | 3.87 | 1.97 | 0 | 0 | 0 | 0 | 0 | 0 |
| 3.15 | 0 | 0.35 | 0 | 0 | 0 | 0.16 | 2.44 | 2.33 | 0.89 | 0 | 0 | 0 | 0 | 0 | 0 |
| 3.25 | 0 | 0.15 | 0 | 0 | 0 | 0.43 | 1.94 | 1.47 | 0.35 | 0 | 0 | 0 | 0 | 0 | 0 |
| 3.35 | 0.06 | 0.06 | 0 | 0 | 0 | 0.87 | 1.72 | 1.05 | 0.17 | 0 | 0.03 | 0 | 0 | 0 | 0 |
| 3.45 | 0.11 | 0.03 | 0 | 0 | 0 | 1.45 | 1.42 | 0.67 | 0.06 | 0 | 0.06 | 0 | 0 | 0 | 0 |
| 3.55 | 0.80 | 0.01 | 0.03 | 0 | 0 | 2.02 | 1.32 | 0.51 | 0.02 | 0 | 0.56 | 0 | 0 | 0 | 0 |
| 3.65 | 1.57 | 0.01 | 0 | 0 | 0.28 | 2.47 | 0.99 | 0.35 | 0.02 | 0 | 1.29 | 0 | 0 | 0 | 0.05 |
| 3.75 | 2.67 | 0.02 | 0 | 0 | 0.84 | 2.78 | 0.70 | 0.28 | 0.02 | 0 | 2.92 | 0 | 0 | 0 | 0.48 |
| 3.85 | 4.18 | 0.01 | 0 | 0.04 | 2.06 | 2.82 | 0.61 | 0.28 | 0.06 | 0 | 4.89 | 0 | 0 | 0 | 1.31 |
| 3.95 | 5.40 | 0.03 | 0 | 0 | 3.36 | 2.68 | 0.55 | 0.28 | 0.06 | 0.35 | 6.69 | 0.02 | 0 | 0 | 2.98 |
| 4.05 | 3.98 | 0.07 | 0.06 | 0.06 | 4.88 | 2.40 | 0.40 | 0.28 | 0.11 | 0.49 | 7.68 | 0 | 0.08 | 0.04 | 4.55 |
| 4.15 | 3.45 | 0.14 | 0.10 | 0.12 | 4.47 | 2.05 | 0.35 | 0.30 | 0.17 | 0.31 | 7.78 | 0.02 | 0.12 | 0.06 | 5.20 |
| 4.25 | 1.76 | 0.26 | 0.28 | 0.31 | 3.54 | 1.69 | 0.36 | 0.33 | 0.27 | 0.86 | 6.51 | 0.15 | 0.56 | 0.11 | 3.84 |
| 4.35 | 0.78 | 0.46 | 0.30 | 0.69 | 2.00 | 1.33 | 0.34 | 0.33 | 0.39 | 1.07 | 5.24 | 0.30 | 0.64 | 0.23 | 2.50 |
| 4.45 | 0.27 | 0.60 | 0.58 | 0.97 | 1.06 | 1.04 | 0.40 | 0.33 | 0.59 | 1.33 | 4.32 | 0.58 | 0.99 | 0.49 | 0.99 |
| 4.55 | 0.07 | 0.79 | 0.70 | 1.37 | 0.54 | 0.81 | 0.51 | 0.40 | 0.73 | 1.92 | 3.86 | 0.70 | 2.18 | 0.62 | 0.65 |
| 4.65 | 0.03 | 1.03 | 0.98 | 2.00 | 0.20 | 0.61 | 0.58 | 0.46 | 1.00 | 1.80 | 2.90 | 1.12 | 1.87 | 1.28 | 0.31 |
| 4.75 | 0.03 | 1.20 | 1.54 | 2.23 | 0.07 | 0.50 | 0.67 | 0.50 | 1.15 | 2.30 | 2.29 | 1.01 | 2.27 | 1.52 | 0.06 |
| 4.85 | 0 | 1.28 | 1.52 | 2.33 | 0.07 | 0.38 | 0.74 | 0.58 | 1.25 | 1.89 | 2.12 | 1.46 | 2.38 | 1.70 | 0.03 |
| 4.95 | 0 | 1.22 | 1.90 | 2.09 | 0.21 | 0.36 | 0.75 | 0.64 | 1.29 | 1.65 | 1.29 | 1.43 | 1.71 | 1.98 | 0 |
| 5.05 | 0 | 1.11 | 1.82 | 1.56 | 0.67 | 0.37 | 0.82 | 0.82 | 1.25 | 1.13 | 1.16 | 1.73 | 1.72 | 1.90 | 0 |
| 5.15 | 0 | 1.06 | 1.64 | 1.17 | 1.37 | 0.45 | 0.88 | 0.86 | 1.02 | 0.94 | 0.98 | 1.82 | 0.84 | 2.04 | 0 |
| 5.25 | 0 | 0.87 | 1.33 | 0.78 | 1.96 | 0.56 | 0.86 | 0.92 | 0.93 | 0.63 | 0.59 | 1.53 | 0.66 | 1.21 | 0 |
| 5.35 | 0 | 0.72 | 0.94 | 0.52 | 2.68 | 0.61 | 0.82 | 0.99 | 0.76 | 0.24 | 0.47 | 1.19 | 0.35 | 0.95 | 0 |
| 5.45 | 0 | 0.68 | 0.67 | 0.19 | 2.52 | 0.71 | 0.80 | 0.98 | 0.67 | 0.32 | 0.27 | 1.03 | 0.23 | 0.66 | 0 |
| 5.55 | 0 | 0.64 | 0.67 | 0.28 | 1.97 | 0.76 | 0.77 | 0.98 | 0.60 | 0.11 | 0.20 | 0.74 | 0.15 | 0.44 | 0.02 |
| 5.65 | 0 | 0.76 | 0.33 | 0.08 | 1.07 | 0.76 | 0.89 | 0.86 | 0.68 | 0.13 | 0.12 | 0.36 | 0.13 | 0.29 | 0.04 |
| 5.75 | 0 | 0.91 | 0.18 | 0.05 | 0.70 | 0.74 | 0.86 | 0.88 | 0.87 | 0.29 | 0.15 | 0.11 | 0.14 | 0.12 | 0 |
| 5.85 | 0.02 | 1.19 | 0.09 | 0 | 0.31 | 0.72 | 0.98 | 0.88 | 1.06 | 0.16 | 0.21 | 0.10 | 0.16 | 0.05 | 0.12 |
| 5.95 | 0.02 | 1.52 | 0.10 | 0.01 | 0.13 | 0.71 | 1.17 | 0.87 | 1.34 | 0.23 | 0.19 | 0.07 | 0.17 | 0.04 | 0.21 |

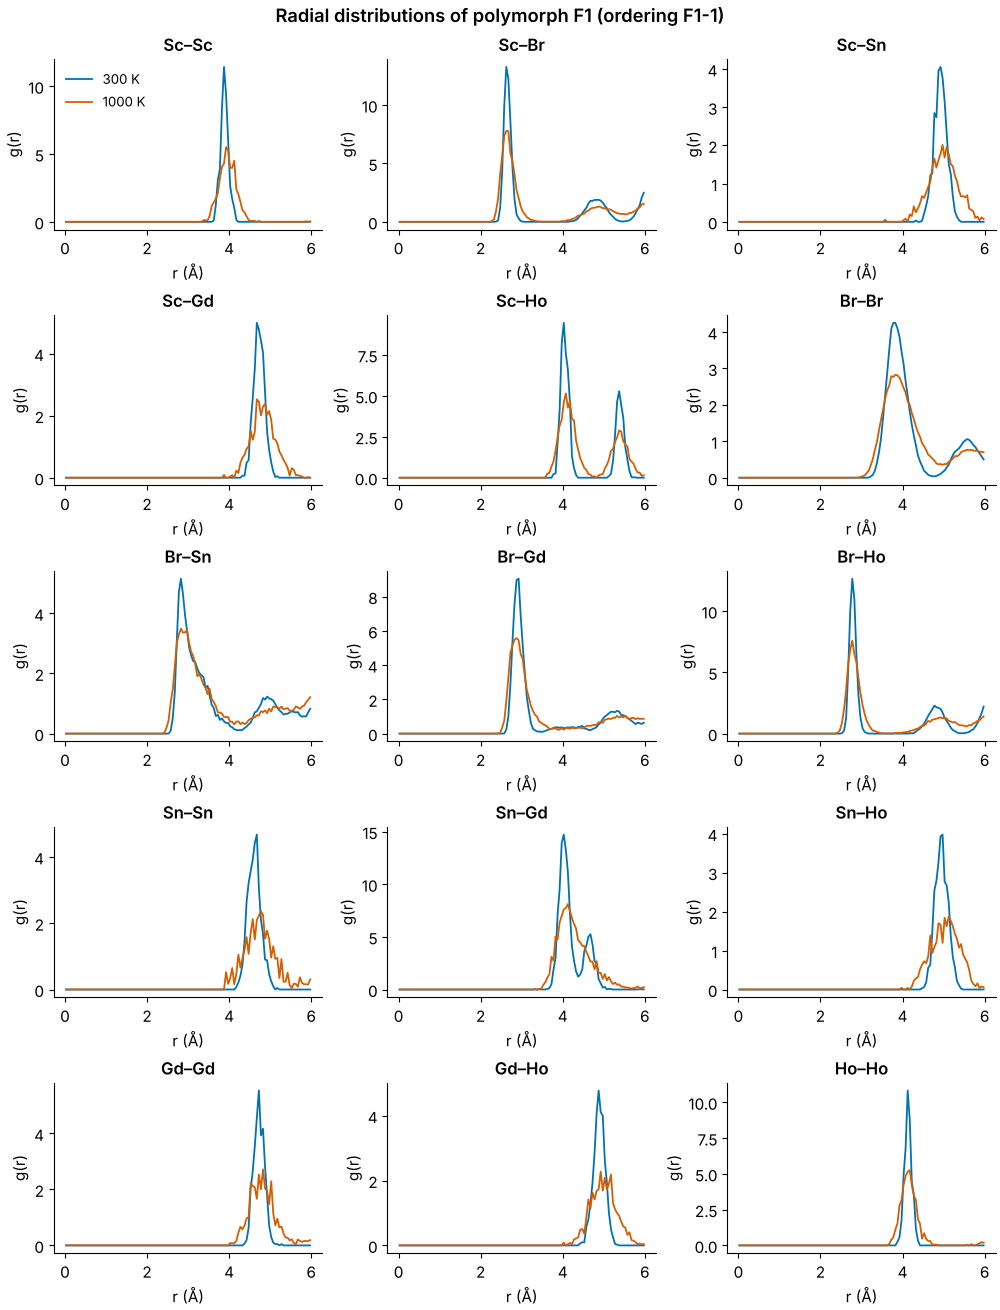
The radial distribution of each pair of elements in polymorph F1 (ordering F1-1), at 300 and 1000 K.

The number of neighbours is the integral of 4πr²ρ g(r) out to the minimum after the first peak, on the finer steps. A peak under 0.8 doesn't count, and a pair is left out unless g(r), smoothed, then falls to under 1 and under 0.6 of the peak within the range gathered.

| T (K) | Pair | Peak (Å) | Height | Minimum (Å) | Of the second round the first | Of the first round the second |
| --- | --- | --- | --- | --- | --- | --- |
| 300 | Sc–Sc | 3.88 | 11.4 | 4.35 | 1.00 | 1.00 |
| 475 | Sc–Sc | 3.93 | 8.4 | 4.45 | 1.00 | 1.00 |
| 650 | Sc–Sc | 3.98 | 7.1 | 4.50 | 1.00 | 1.00 |
| 825 | Sc–Sc | 3.98 | 6.6 | 4.70 | 1.00 | 1.00 |
| 1000 | Sc–Sc | 3.93 | 5.5 | 4.90 | 1.00 | 1.00 |
| 300 | Sc–Br | 2.62 | 13.3 | 3.20 | 6.00 | 0.55 |
| 475 | Sc–Br | 2.62 | 11.3 | 3.40 | 6.00 | 0.55 |
| 650 | Sc–Br | 2.62 | 9.8 | 3.50 | 6.00 | 0.55 |
| 825 | Sc–Br | 2.68 | 8.4 | 3.75 | 6.00 | 0.55 |
| 1000 | Sc–Br | 2.62 | 7.8 | 3.65 | 6.00 | 0.55 |
| 300 | Sc–Sn | 4.93 | 4.1 | 5.55 | 1.00 | 1.00 |
| 475 | Sc–Sn | 4.93 | 3.4 | 5.80 | 1.00 | 1.00 |
| 650 | Sc–Sn | 4.88 | 2.6 | 5.85 | 1.00 | 1.00 |
| 300 | Sc–Gd | 4.67 | 5.0 | 5.35 | 1.00 | 1.00 |
| 475 | Sc–Gd | 4.78 | 4.1 | 5.45 | 1.00 | 1.00 |
| 650 | Sc–Gd | 4.78 | 3.2 | 5.75 | 1.00 | 1.00 |
| 300 | Sc–Ho | 4.03 | 9.5 | 4.50 | 1.00 | 1.00 |
| 475 | Sc–Ho | 4.08 | 7.3 | 4.60 | 1.00 | 1.00 |
| 650 | Sc–Ho | 4.03 | 6.0 | 4.70 | 1.00 | 1.00 |
| 825 | Sc–Ho | 4.08 | 5.9 | 4.85 | 1.00 | 1.00 |
| 1000 | Sc–Ho | 4.08 | 5.2 | 4.80 | 1.00 | 1.00 |
| 300 | Br–Br | 3.78 | 4.3 | 4.80 | 11.65 | 11.65 |
| 475 | Br–Br | 3.78 | 3.8 | 4.80 | 11.64 | 11.64 |
| 650 | Br–Br | 3.78 | 3.4 | 4.90 | 11.73 | 11.73 |
| 825 | Br–Br | 3.83 | 3.2 | 4.95 | 11.77 | 11.77 |
| 1000 | Br–Br | 3.83 | 2.8 | 5.00 | 11.80 | 11.80 |
| 300 | Br–Sn | 2.83 | 5.2 | 4.25 | 0.73 | 8.00 |
| 475 | Br–Sn | 2.88 | 4.6 | 4.30 | 0.73 | 8.05 |
| 650 | Br–Sn | 2.88 | 4.1 | 4.25 | 0.72 | 7.94 |
| 825 | Br–Sn | 2.83 | 3.8 | 4.30 | 0.72 | 7.96 |
| 1000 | Br–Sn | 2.83 | 3.5 | 4.35 | 0.73 | 7.98 |
| 300 | Br–Gd | 2.93 | 9.0 | 3.50 | 0.64 | 7.05 |
| 475 | Br–Gd | 2.83 | 7.6 | 3.65 | 0.65 | 7.17 |
| 650 | Br–Gd | 2.88 | 7.2 | 3.65 | 0.65 | 7.17 |
| 825 | Br–Gd | 2.88 | 6.3 | 3.90 | 0.67 | 7.37 |
| 1000 | Br–Gd | 2.88 | 5.6 | 3.95 | 0.67 | 7.32 |
| 300 | Br–Ho | 2.78 | 12.6 | 3.40 | 0.55 | 6.00 |
| 475 | Br–Ho | 2.78 | 10.4 | 3.50 | 0.55 | 6.00 |
| 650 | Br–Ho | 2.78 | 8.6 | 3.55 | 0.55 | 6.00 |
| 825 | Br–Ho | 2.78 | 8.1 | 3.60 | 0.55 | 6.00 |
| 1000 | Br–Ho | 2.78 | 7.6 | 3.65 | 0.55 | 6.00 |
| 300 | Sn–Sn | 4.67 | 4.7 | 5.35 | 1.00 | 1.00 |
| 475 | Sn–Sn | 4.67 | 4.1 | 5.45 | 1.00 | 1.00 |
| 650 | Sn–Sn | 4.58 | 3.5 | 5.70 | 1.00 | 1.00 |
| 825 | Sn–Sn | 4.67 | 3.2 | 5.55 | 0.99 | 0.99 |
| 1000 | Sn–Sn | 4.78 | 2.4 | 5.60 | 0.98 | 0.98 |
| 650 | Sn–Gd | 4.12 | 10.4 | 5.60 | 3.00 | 3.00 |
| 825 | Sn–Gd | 4.12 | 9.0 | 5.60 | 3.00 | 3.00 |
| 1000 | Sn–Gd | 4.12 | 8.1 | 5.70 | 2.99 | 2.99 |
| 300 | Sn–Ho | 4.98 | 4.0 | 5.60 | 1.00 | 1.00 |
| 475 | Sn–Ho | 4.93 | 3.5 | 5.85 | 1.00 | 1.00 |
| 300 | Gd–Gd | 4.73 | 5.5 | 5.45 | 1.00 | 1.00 |
| 475 | Gd–Gd | 4.73 | 4.5 | 5.50 | 1.00 | 1.00 |
| 650 | Gd–Gd | 4.73 | 3.8 | 5.75 | 1.00 | 1.00 |
| 825 | Gd–Gd | 4.83 | 2.9 | 5.80 | 1.00 | 1.00 |
| 1000 | Gd–Gd | 4.83 | 2.7 | 5.65 | 0.97 | 0.97 |
| 300 | Gd–Ho | 4.88 | 4.8 | 5.50 | 1.00 | 1.00 |
| 475 | Gd–Ho | 4.93 | 3.6 | 5.75 | 1.00 | 1.00 |
| 650 | Gd–Ho | 5.03 | 3.1 | 5.80 | 1.00 | 1.00 |
| 300 | Ho–Ho | 4.12 | 10.8 | 4.55 | 1.00 | 1.00 |
| 475 | Ho–Ho | 4.12 | 8.6 | 4.65 | 1.00 | 1.00 |
| 650 | Ho–Ho | 4.08 | 6.8 | 4.80 | 1.00 | 1.00 |
| 825 | Ho–Ho | 4.28 | 5.2 | 4.95 | 1.00 | 1.00 |
| 1000 | Ho–Ho | 4.17 | 5.3 | 5.00 | 1.00 | 1.00 |

#### Vibrational spectra

Each element's spectrum is the power of the Fourier transform of its velocities, in overlapping windows of 4 ps, with the frequencies corrected for the time step. For comparison the 1080 harmonic modes of the same box were found at 0 K by finite displacements, up to 8.7 THz, and none is imaginary beyond 0.3i THz. The difference between the two is from expansion and anharmonic motion.

The spectrum of Sc in 1/THz, smoothed by a Gaussian of σ = 0.15 THz, up to 9.9 THz and without the empty rows:

| THz | Harmonic | 300 K | 475 K | 650 K | 825 K | 1000 K |
| --- | --- | --- | --- | --- | --- | --- |
| 0.12 | 0.003 | 0.002 | 0.001 | 0.003 | 0.005 | 0.003 |
| 0.38 | 0.006 | 0.010 | 0.006 | 0.011 | 0.014 | 0.013 |
| 0.62 | 0.018 | 0.021 | 0.018 | 0.024 | 0.026 | 0.029 |
| 0.88 | 0.036 | 0.034 | 0.034 | 0.039 | 0.043 | 0.043 |
| 1.12 | 0.052 | 0.045 | 0.047 | 0.048 | 0.057 | 0.054 |
| 1.38 | 0.053 | 0.056 | 0.057 | 0.058 | 0.068 | 0.068 |
| 1.62 | 0.080 | 0.076 | 0.075 | 0.074 | 0.082 | 0.078 |
| 1.88 | 0.093 | 0.082 | 0.087 | 0.080 | 0.088 | 0.078 |
| 2.12 | 0.088 | 0.077 | 0.088 | 0.077 | 0.085 | 0.081 |
| 2.38 | 0.072 | 0.064 | 0.074 | 0.069 | 0.074 | 0.076 |
| 2.62 | 0.034 | 0.049 | 0.054 | 0.060 | 0.062 | 0.065 |
| 2.88 | 0.043 | 0.045 | 0.051 | 0.058 | 0.057 | 0.059 |
| 3.12 | 0.045 | 0.046 | 0.055 | 0.056 | 0.056 | 0.056 |
| 3.38 | 0.058 | 0.053 | 0.059 | 0.060 | 0.059 | 0.063 |
| 3.62 | 0.053 | 0.053 | 0.059 | 0.064 | 0.061 | 0.070 |
| 3.88 | 0.035 | 0.047 | 0.054 | 0.059 | 0.061 | 0.067 |
| 4.12 | 0.032 | 0.048 | 0.054 | 0.056 | 0.058 | 0.062 |
| 4.38 | 0.043 | 0.052 | 0.055 | 0.055 | 0.055 | 0.059 |
| 4.62 | 0.052 | 0.046 | 0.046 | 0.049 | 0.053 | 0.055 |
| 4.88 | 0.033 | 0.036 | 0.037 | 0.043 | 0.050 | 0.053 |
| 5.12 | 0.030 | 0.030 | 0.035 | 0.041 | 0.051 | 0.057 |
| 5.38 | 0.026 | 0.027 | 0.034 | 0.043 | 0.058 | 0.067 |
| 5.62 | 0.018 | 0.025 | 0.037 | 0.055 | 0.074 | 0.087 |
| 5.88 | 0.009 | 0.031 | 0.059 | 0.087 | 0.108 | 0.117 |
| 6.12 | 0.003 | 0.079 | 0.121 | 0.142 | 0.148 | 0.145 |
| 6.38 | 0.058 | 0.168 | 0.197 | 0.190 | 0.185 | 0.174 |
| 6.62 | 0.279 | 0.231 | 0.244 | 0.211 | 0.208 | 0.199 |
| 6.88 | 0.221 | 0.283 | 0.265 | 0.232 | 0.228 | 0.213 |
| 7.12 | 0.344 | 0.315 | 0.276 | 0.269 | 0.250 | 0.231 |
| 7.38 | 0.385 | 0.303 | 0.279 | 0.294 | 0.255 | 0.244 |
| 7.62 | 0.351 | 0.291 | 0.265 | 0.285 | 0.249 | 0.238 |
| 7.88 | 0.261 | 0.288 | 0.263 | 0.251 | 0.230 | 0.212 |
| 8.12 | 0.213 | 0.311 | 0.270 | 0.210 | 0.189 | 0.173 |
| 8.38 | 0.513 | 0.273 | 0.207 | 0.159 | 0.137 | 0.135 |
| 8.62 | 0.322 | 0.153 | 0.112 | 0.106 | 0.097 | 0.108 |
| 8.88 | 0.035 | 0.064 | 0.061 | 0.069 | 0.073 | 0.082 |
| 9.12 | 0.001 | 0.030 | 0.040 | 0.049 | 0.058 | 0.063 |
| 9.38 | 0.000 | 0.021 | 0.030 | 0.038 | 0.046 | 0.051 |
| 9.62 | 0.000 | 0.017 | 0.029 | 0.033 | 0.039 | 0.042 |
| 9.88 | 0.000 | 0.017 | 0.029 | 0.029 | 0.033 | 0.034 |

The spectrum of Br in 1/THz, smoothed by a Gaussian of σ = 0.15 THz, up to 9.9 THz and without the empty rows:

| THz | Harmonic | 300 K | 475 K | 650 K | 825 K | 1000 K |
| --- | --- | --- | --- | --- | --- | --- |
| 0.12 | 0.006 | 0.005 | 0.003 | 0.007 | 0.010 | 0.009 |
| 0.38 | 0.012 | 0.025 | 0.017 | 0.028 | 0.034 | 0.037 |
| 0.62 | 0.051 | 0.061 | 0.059 | 0.071 | 0.073 | 0.087 |
| 0.88 | 0.125 | 0.112 | 0.119 | 0.122 | 0.120 | 0.136 |
| 1.12 | 0.177 | 0.156 | 0.162 | 0.156 | 0.160 | 0.171 |
| 1.38 | 0.178 | 0.175 | 0.178 | 0.176 | 0.191 | 0.208 |
| 1.62 | 0.187 | 0.208 | 0.205 | 0.213 | 0.231 | 0.248 |
| 1.88 | 0.258 | 0.246 | 0.254 | 0.248 | 0.262 | 0.265 |
| 2.12 | 0.273 | 0.248 | 0.272 | 0.246 | 0.259 | 0.257 |
| 2.38 | 0.229 | 0.231 | 0.246 | 0.236 | 0.249 | 0.244 |
| 2.62 | 0.183 | 0.220 | 0.219 | 0.232 | 0.241 | 0.238 |
| 2.88 | 0.185 | 0.220 | 0.218 | 0.226 | 0.235 | 0.238 |
| 3.12 | 0.216 | 0.221 | 0.227 | 0.222 | 0.234 | 0.233 |
| 3.38 | 0.205 | 0.234 | 0.240 | 0.230 | 0.237 | 0.227 |
| 3.62 | 0.230 | 0.248 | 0.248 | 0.238 | 0.228 | 0.213 |
| 3.88 | 0.261 | 0.241 | 0.232 | 0.227 | 0.205 | 0.189 |
| 4.12 | 0.240 | 0.220 | 0.205 | 0.208 | 0.179 | 0.170 |
| 4.38 | 0.199 | 0.197 | 0.182 | 0.187 | 0.158 | 0.154 |
| 4.62 | 0.198 | 0.164 | 0.153 | 0.156 | 0.140 | 0.133 |
| 4.88 | 0.128 | 0.132 | 0.127 | 0.129 | 0.124 | 0.111 |
| 5.12 | 0.130 | 0.113 | 0.111 | 0.108 | 0.104 | 0.092 |
| 5.38 | 0.113 | 0.093 | 0.088 | 0.083 | 0.077 | 0.071 |
| 5.62 | 0.083 | 0.065 | 0.058 | 0.056 | 0.051 | 0.050 |
| 5.88 | 0.041 | 0.034 | 0.033 | 0.035 | 0.034 | 0.036 |
| 6.12 | 0.008 | 0.017 | 0.020 | 0.024 | 0.025 | 0.028 |
| 6.38 | 0.002 | 0.013 | 0.016 | 0.019 | 0.020 | 0.022 |
| 6.62 | 0.011 | 0.013 | 0.015 | 0.016 | 0.016 | 0.018 |
| 6.88 | 0.008 | 0.012 | 0.013 | 0.014 | 0.014 | 0.015 |
| 7.12 | 0.010 | 0.012 | 0.012 | 0.013 | 0.013 | 0.014 |
| 7.38 | 0.010 | 0.010 | 0.011 | 0.012 | 0.011 | 0.012 |
| 7.62 | 0.009 | 0.010 | 0.010 | 0.011 | 0.010 | 0.011 |
| 7.88 | 0.007 | 0.009 | 0.009 | 0.009 | 0.009 | 0.009 |
| 8.12 | 0.005 | 0.009 | 0.008 | 0.007 | 0.007 | 0.007 |
| 8.38 | 0.011 | 0.007 | 0.006 | 0.006 | 0.006 | 0.006 |
| 8.62 | 0.006 | 0.004 | 0.004 | 0.004 | 0.004 | 0.005 |
| 8.88 | 0.001 | 0.002 | 0.003 | 0.003 | 0.003 | 0.004 |
| 9.12 | 0.000 | 0.001 | 0.002 | 0.003 | 0.003 | 0.003 |
| 9.38 | 0.000 | 0.001 | 0.002 | 0.002 | 0.002 | 0.003 |
| 9.62 | 0.000 | 0.001 | 0.001 | 0.002 | 0.002 | 0.002 |
| 9.88 | 0.000 | 0.001 | 0.001 | 0.001 | 0.002 | 0.002 |

The spectrum of Sn in 1/THz, smoothed by a Gaussian of σ = 0.15 THz, up to 9.9 THz and without the empty rows:

| THz | Harmonic | 300 K | 475 K | 650 K | 825 K | 1000 K |
| --- | --- | --- | --- | --- | --- | --- |
| 0.12 | 0.008 | 0.010 | 0.005 | 0.012 | 0.021 | 0.022 |
| 0.38 | 0.020 | 0.044 | 0.033 | 0.052 | 0.070 | 0.086 |
| 0.62 | 0.080 | 0.112 | 0.117 | 0.137 | 0.165 | 0.217 |
| 0.88 | 0.196 | 0.225 | 0.257 | 0.260 | 0.288 | 0.350 |
| 1.12 | 0.341 | 0.357 | 0.387 | 0.370 | 0.378 | 0.407 |
| 1.38 | 0.400 | 0.418 | 0.401 | 0.385 | 0.357 | 0.363 |
| 1.62 | 0.340 | 0.363 | 0.323 | 0.327 | 0.288 | 0.277 |
| 1.88 | 0.286 | 0.281 | 0.287 | 0.290 | 0.266 | 0.245 |
| 2.12 | 0.313 | 0.242 | 0.288 | 0.265 | 0.259 | 0.253 |
| 2.38 | 0.275 | 0.230 | 0.263 | 0.238 | 0.242 | 0.240 |
| 2.62 | 0.242 | 0.222 | 0.216 | 0.208 | 0.213 | 0.198 |
| 2.88 | 0.178 | 0.185 | 0.163 | 0.167 | 0.176 | 0.155 |
| 3.12 | 0.122 | 0.152 | 0.134 | 0.141 | 0.152 | 0.131 |
| 3.38 | 0.133 | 0.145 | 0.126 | 0.133 | 0.140 | 0.118 |
| 3.62 | 0.114 | 0.135 | 0.118 | 0.129 | 0.133 | 0.110 |
| 3.88 | 0.113 | 0.131 | 0.118 | 0.124 | 0.125 | 0.103 |
| 4.12 | 0.129 | 0.134 | 0.121 | 0.117 | 0.110 | 0.098 |
| 4.38 | 0.156 | 0.120 | 0.114 | 0.106 | 0.095 | 0.097 |
| 4.62 | 0.132 | 0.093 | 0.098 | 0.097 | 0.089 | 0.094 |
| 4.88 | 0.085 | 0.089 | 0.097 | 0.095 | 0.089 | 0.086 |
| 5.12 | 0.123 | 0.090 | 0.095 | 0.091 | 0.082 | 0.077 |
| 5.38 | 0.109 | 0.071 | 0.073 | 0.071 | 0.064 | 0.062 |
| 5.62 | 0.054 | 0.048 | 0.048 | 0.047 | 0.046 | 0.046 |
| 5.88 | 0.024 | 0.028 | 0.029 | 0.031 | 0.032 | 0.033 |
| 6.12 | 0.004 | 0.015 | 0.018 | 0.021 | 0.024 | 0.024 |
| 6.38 | 0.000 | 0.010 | 0.012 | 0.015 | 0.018 | 0.018 |
| 6.62 | 0.001 | 0.007 | 0.009 | 0.012 | 0.013 | 0.014 |
| 6.88 | 0.001 | 0.007 | 0.008 | 0.010 | 0.010 | 0.011 |
| 7.12 | 0.002 | 0.007 | 0.007 | 0.008 | 0.008 | 0.010 |
| 7.38 | 0.004 | 0.006 | 0.006 | 0.007 | 0.007 | 0.008 |
| 7.62 | 0.003 | 0.005 | 0.005 | 0.006 | 0.006 | 0.006 |
| 7.88 | 0.002 | 0.004 | 0.003 | 0.004 | 0.004 | 0.005 |
| 8.12 | 0.001 | 0.003 | 0.003 | 0.003 | 0.003 | 0.004 |
| 8.38 | 0.001 | 0.002 | 0.002 | 0.002 | 0.003 | 0.003 |
| 8.62 | 0.001 | 0.001 | 0.002 | 0.002 | 0.002 | 0.003 |
| 8.88 | 0.000 | 0.001 | 0.001 | 0.002 | 0.002 | 0.002 |
| 9.12 | 0.000 | 0.001 | 0.001 | 0.001 | 0.002 | 0.002 |
| 9.38 | 0.000 | 0.001 | 0.001 | 0.001 | 0.001 | 0.002 |
| 9.62 | 0.000 | 0.000 | 0.001 | 0.001 | 0.001 | 0.001 |
| 9.88 | 0.000 | 0.000 | 0.001 | 0.001 | 0.001 | 0.001 |

The spectrum of Gd in 1/THz, smoothed by a Gaussian of σ = 0.15 THz, up to 9.9 THz and without the empty rows:

| THz | Harmonic | 300 K | 475 K | 650 K | 825 K | 1000 K |
| --- | --- | --- | --- | --- | --- | --- |
| 0.12 | 0.011 | 0.011 | 0.006 | 0.015 | 0.024 | 0.021 |
| 0.38 | 0.026 | 0.049 | 0.036 | 0.060 | 0.077 | 0.085 |
| 0.62 | 0.099 | 0.115 | 0.120 | 0.149 | 0.157 | 0.209 |
| 0.88 | 0.223 | 0.205 | 0.244 | 0.257 | 0.253 | 0.315 |
| 1.12 | 0.320 | 0.295 | 0.338 | 0.337 | 0.334 | 0.347 |
| 1.38 | 0.353 | 0.326 | 0.338 | 0.334 | 0.329 | 0.323 |
| 1.62 | 0.266 | 0.285 | 0.270 | 0.267 | 0.267 | 0.269 |
| 1.88 | 0.185 | 0.220 | 0.215 | 0.216 | 0.230 | 0.221 |
| 2.12 | 0.159 | 0.214 | 0.214 | 0.218 | 0.217 | 0.195 |
| 2.38 | 0.259 | 0.254 | 0.229 | 0.231 | 0.204 | 0.179 |
| 2.62 | 0.251 | 0.212 | 0.178 | 0.180 | 0.164 | 0.146 |
| 2.88 | 0.085 | 0.118 | 0.110 | 0.114 | 0.117 | 0.108 |
| 3.12 | 0.056 | 0.091 | 0.095 | 0.097 | 0.097 | 0.092 |
| 3.38 | 0.083 | 0.112 | 0.105 | 0.098 | 0.097 | 0.092 |
| 3.62 | 0.118 | 0.117 | 0.106 | 0.094 | 0.102 | 0.093 |
| 3.88 | 0.134 | 0.101 | 0.100 | 0.094 | 0.106 | 0.102 |
| 4.12 | 0.091 | 0.094 | 0.106 | 0.106 | 0.108 | 0.118 |
| 4.38 | 0.097 | 0.109 | 0.132 | 0.129 | 0.126 | 0.138 |
| 4.62 | 0.135 | 0.160 | 0.180 | 0.169 | 0.164 | 0.154 |
| 4.88 | 0.205 | 0.245 | 0.233 | 0.207 | 0.192 | 0.163 |
| 5.12 | 0.400 | 0.256 | 0.224 | 0.193 | 0.181 | 0.155 |
| 5.38 | 0.276 | 0.171 | 0.153 | 0.135 | 0.135 | 0.122 |
| 5.62 | 0.094 | 0.090 | 0.088 | 0.081 | 0.087 | 0.086 |
| 5.88 | 0.035 | 0.045 | 0.047 | 0.052 | 0.054 | 0.060 |
| 6.12 | 0.005 | 0.022 | 0.026 | 0.035 | 0.035 | 0.042 |
| 6.38 | 0.000 | 0.013 | 0.018 | 0.024 | 0.025 | 0.030 |
| 6.62 | 0.001 | 0.010 | 0.014 | 0.019 | 0.020 | 0.022 |
| 6.88 | 0.002 | 0.009 | 0.012 | 0.015 | 0.016 | 0.018 |
| 7.12 | 0.005 | 0.009 | 0.010 | 0.012 | 0.013 | 0.015 |
| 7.38 | 0.007 | 0.008 | 0.009 | 0.010 | 0.011 | 0.012 |
| 7.62 | 0.004 | 0.006 | 0.008 | 0.009 | 0.008 | 0.010 |
| 7.88 | 0.003 | 0.005 | 0.006 | 0.007 | 0.007 | 0.008 |
| 8.12 | 0.001 | 0.004 | 0.005 | 0.005 | 0.006 | 0.006 |
| 8.38 | 0.001 | 0.003 | 0.004 | 0.004 | 0.005 | 0.005 |
| 8.62 | 0.001 | 0.002 | 0.003 | 0.003 | 0.004 | 0.004 |
| 8.88 | 0.000 | 0.002 | 0.002 | 0.003 | 0.003 | 0.004 |
| 9.12 | 0.000 | 0.001 | 0.002 | 0.002 | 0.003 | 0.003 |
| 9.38 | 0.000 | 0.001 | 0.002 | 0.002 | 0.002 | 0.003 |
| 9.62 | 0.000 | 0.001 | 0.001 | 0.002 | 0.002 | 0.002 |
| 9.88 | 0.000 | 0.001 | 0.001 | 0.001 | 0.002 | 0.002 |

The spectrum of Ho in 1/THz, smoothed by a Gaussian of σ = 0.15 THz, up to 9.9 THz and without the empty rows:

| THz | Harmonic | 300 K | 475 K | 650 K | 825 K | 1000 K |
| --- | --- | --- | --- | --- | --- | --- |
| 0.12 | 0.012 | 0.011 | 0.005 | 0.013 | 0.018 | 0.015 |
| 0.38 | 0.024 | 0.046 | 0.036 | 0.051 | 0.059 | 0.060 |
| 0.62 | 0.097 | 0.121 | 0.144 | 0.139 | 0.146 | 0.163 |
| 0.88 | 0.318 | 0.245 | 0.302 | 0.251 | 0.268 | 0.281 |
| 1.12 | 0.387 | 0.310 | 0.354 | 0.296 | 0.318 | 0.313 |
| 1.38 | 0.266 | 0.288 | 0.285 | 0.269 | 0.293 | 0.282 |
| 1.62 | 0.229 | 0.247 | 0.222 | 0.231 | 0.260 | 0.256 |
| 1.88 | 0.185 | 0.202 | 0.204 | 0.205 | 0.220 | 0.228 |
| 2.12 | 0.191 | 0.183 | 0.195 | 0.183 | 0.190 | 0.204 |
| 2.38 | 0.161 | 0.171 | 0.162 | 0.158 | 0.173 | 0.181 |
| 2.62 | 0.134 | 0.152 | 0.133 | 0.139 | 0.157 | 0.156 |
| 2.88 | 0.117 | 0.127 | 0.126 | 0.130 | 0.141 | 0.140 |
| 3.12 | 0.108 | 0.100 | 0.115 | 0.116 | 0.123 | 0.122 |
| 3.38 | 0.070 | 0.082 | 0.093 | 0.100 | 0.106 | 0.104 |
| 3.62 | 0.062 | 0.078 | 0.088 | 0.094 | 0.102 | 0.104 |
| 3.88 | 0.074 | 0.096 | 0.105 | 0.118 | 0.118 | 0.120 |
| 4.12 | 0.103 | 0.158 | 0.144 | 0.164 | 0.142 | 0.139 |
| 4.38 | 0.186 | 0.215 | 0.174 | 0.183 | 0.152 | 0.152 |
| 4.62 | 0.210 | 0.198 | 0.172 | 0.187 | 0.161 | 0.158 |
| 4.88 | 0.156 | 0.193 | 0.183 | 0.203 | 0.178 | 0.156 |
| 5.12 | 0.263 | 0.210 | 0.190 | 0.197 | 0.169 | 0.141 |
| 5.38 | 0.237 | 0.179 | 0.163 | 0.157 | 0.126 | 0.116 |
| 5.62 | 0.162 | 0.125 | 0.117 | 0.105 | 0.083 | 0.086 |
| 5.88 | 0.108 | 0.068 | 0.069 | 0.064 | 0.056 | 0.061 |
| 6.12 | 0.025 | 0.032 | 0.038 | 0.043 | 0.040 | 0.044 |
| 6.38 | 0.005 | 0.024 | 0.029 | 0.032 | 0.032 | 0.034 |
| 6.62 | 0.020 | 0.024 | 0.026 | 0.025 | 0.025 | 0.028 |
| 6.88 | 0.017 | 0.022 | 0.022 | 0.021 | 0.020 | 0.024 |
| 7.12 | 0.019 | 0.018 | 0.017 | 0.018 | 0.019 | 0.021 |
| 7.38 | 0.012 | 0.013 | 0.014 | 0.016 | 0.017 | 0.018 |
| 7.62 | 0.010 | 0.011 | 0.012 | 0.016 | 0.016 | 0.015 |
| 7.88 | 0.006 | 0.010 | 0.011 | 0.014 | 0.013 | 0.013 |
| 8.12 | 0.004 | 0.010 | 0.011 | 0.011 | 0.011 | 0.010 |
| 8.38 | 0.008 | 0.008 | 0.008 | 0.009 | 0.008 | 0.008 |
| 8.62 | 0.004 | 0.005 | 0.006 | 0.007 | 0.006 | 0.007 |
| 8.88 | 0.000 | 0.003 | 0.004 | 0.005 | 0.005 | 0.006 |
| 9.12 | 0.000 | 0.002 | 0.003 | 0.004 | 0.004 | 0.004 |
| 9.38 | 0.000 | 0.002 | 0.002 | 0.003 | 0.003 | 0.003 |
| 9.62 | 0.000 | 0.001 | 0.002 | 0.003 | 0.003 | 0.003 |
| 9.88 | 0.000 | 0.001 | 0.001 | 0.002 | 0.002 | 0.002 |

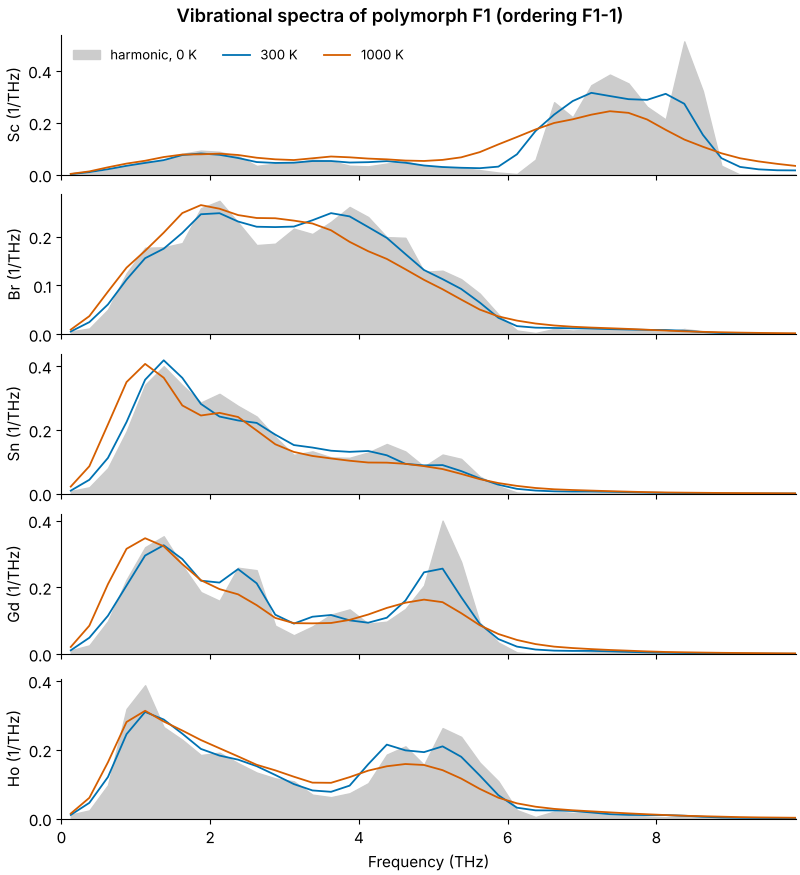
Each element's vibrational spectrum in polymorph F1 (ordering F1-1), from its velocities at 300 and 1000 K, over the harmonic spectrum of the same box at 0 K (grey). Each curve has an area of 1.

Each element's mean frequency is the first moment of its spectrum before smoothing, from 0.2 THz to a quarter above the highest harmonic mode. Broad tails count in it, so it can rise while the peaks fall. The table has it in THz, with the error from the scatter between parts of the run, and its change from the harmonic one.

| Element | Harmonic | 300 K | 475 K | 650 K | 825 K | 1000 K |
| --- | --- | --- | --- | --- | --- | --- |
| Sc | 6.45 | 6.37 ± 0.04 (−1.2%) | 6.25 ± 0.04 (−3.1%) | 6.18 ± 0.05 (−4.2%) | 6.05 ± 0.08 (−6.2%) | 6.04 ± 0.03 (−6.4%) |
| Br | 3.19 | 3.18 ± 0.02 (−0.4%) | 3.15 ± 0.01 (−1.1%) | 3.15 ± 0.01 (−1.1%) | 3.08 ± 0.01 (−3.3%) | 3.03 ± 0.01 (−4.8%) |
| Sn | 2.61 | 2.56 ± 0.03 (−2.0%) | 2.55 ± 0.02 (−2.4%) | 2.56 ± 0.02 (−2.1%) | 2.52 ± 0.02 (−3.3%) | 2.44 ± 0.02 (−6.5%) |
| Gd | 3.01 | 2.97 ± 0.02 (−1.5%) | 2.96 ± 0.04 (−1.9%) | 2.90 ± 0.03 (−3.9%) | 2.88 ± 0.04 (−4.3%) | 2.82 ± 0.06 (−6.5%) |
| Ho | 3.12 | 3.15 ± 0.05 (+0.9%) | 3.07 ± 0.03 (−1.5%) | 3.17 ± 0.04 (+1.5%) | 3.01 ± 0.04 (−3.6%) | 2.99 ± 0.03 (−4.3%) |

In the heating the potential warned, for 97% of the configurations, that its answers are less reliable.

In the runs beside the melt the potential warned, for 99% of the configurations, that its answers are less reliable.

In the runs at fixed temperatures the potential warned, for 100% of the configurations, that its answers are less reliable.

### Over the orderings

Averaged over these orderings, with their spread and their mean error in quadrature, the volume at 300 K is 31.047 ± 0.034 Å³ per atom, the volume's expansion is 103 ± 17 × 10⁻⁶/K and the heat capacity is 3.31 ± 0.08 k per atom.

## Field gradients and hyperfine fields at the nuclei of GdHoScSnBr11, polymorph F1

A nucleus with a spin above 1/2 isn't spherical, so its energy depends on its direction in the gradient of the electric field at its site. That gradient is a traceless tensor, zero at a cubic site, and comes mostly from the atom's own p and d electrons close to the nucleus. It is therefore a sensitive mark of how a site is bonded. Its principal values are ordered so that |Vxx| ≤ |Vyy| ≤ |Vzz|, and it is described by Vzz and the asymmetry η = |Vxx − Vyy|/|Vzz|. The sign of Vzz means little where η is near 1.

VASP finds the tensor from the all-electron density that the PAW method rebuilds inside each atom. The structures are held as they were relaxed in r²SCAN+rVV10, and the dispersion term, which hardly touches the density, is left out here. Each run is made in r²SCAN+U and again in LAK, a meta-GGA of another design, and the difference is the error bar. Each functional has its own zero of total energy, so the two energies can't be compared. The bar shows how far a value hangs on the functional, and leaves out the error of the structure, vibrations and spin–orbit coupling. Like atoms' values are averaged. A gradient under 0.005×10²¹ V/m² is within the numerical noise, and gets no η or coupling.

The coupling C_Q = eQVzz/h sets the levels of H = h C_Q [3Iz² − I(I + 1) + η(Ix² − Iy²)]/(4I(2I − 1)), whose transitions in no magnetic field are the lines of quadrupole resonance. Nuclear constants, which are inputs: ⁴⁵Sc, spin 7/2, Q = -220 mb; ⁷⁹Br, spin 3/2, Q = 308.7 mb; ¹¹⁹Sn's excited level, Q = -132 mb, Eγ = 23.87 keV.

In a magnet, the spin density at and around a nucleus gives it a field. The contact part has a share from the valence electrons and one from the core, which their exchange polarises. VASP estimates the core's share afterwards, and in PBE whatever the valence's functional. The field at an ion with a large moment also hangs strongly on how exchange is treated, so it is far less sure than the change between two meta-GGAs says. The core here is only what the PAW file freezes, so a semicore s shell that the file treats as valence counts in the valence share. The two shares have opposite signs at an ion with a large moment. The dipolar part, from the spin density round the nucleus, is a traceless tensor, of which the principal value of largest size is given. The orbital part is left out.

Orderings of polymorph F1: F1-156, P1, 60 atoms, standing for orderings with 53% of the polymorph's weight at 300 K; F1-1, P-1, 60 atoms, standing for orderings with 44% of the polymorph's weight at 300 K. The 4f shell of Ho is frozen in the core, without spin.

U − J is 5.2 eV on Gd (set by linear response), in r²SCAN and LAK alike. The orbitals' filling isn't controlled, so a shell that can be filled in several ways need not be in the lowest, or in the same one in every run.

They made up the lowest mixture of competing phases at 0 K in the learned potential of the structure search. DFT may favour another mixture, so a sample that split could hold other phases, with other spectra.

Values at Gd, Ho are in VASP's tables but aren't used, since they hang on shells that this calculation treats poorly.

### GdHoScSnBr11, polymorph F1, ordering F1-156

Within 0.02 Å its space group is P1, and its cell of 60 atoms has these vectors in Å, which fix x, y and z: a₁ = (6.7347, -0.0098, 0.0086); a₂ = (-1.9208, 15.3489, -0.0207); a₃ = (-2.5432, -1.2978, 17.9101). Each atom's number in VASP's tables for this cell (a supercell has its own), its site and its fractional coordinates are:

```
  1 Sc1   0.22214 0.58509 0.86138
  2 Sc2   0.97556 0.34090 0.86077
  3 Sc3   0.27263 0.90854 0.13984
  4 Sc4   0.72940 0.09356 0.86038
  5 Br1   0.08798 0.31564 0.72925
  6 Br2   0.58981 0.67492 0.90187
  7 Br3   0.65764 0.43276 0.27416
  8 Br4   0.39347 0.31133 0.08772
  9 Br5   0.58008 0.37208 0.64109
 10 Br6   0.72663 0.45621 0.46996
 11 Br7   0.61531 0.24482 0.81608
 12 Br8   0.40428 0.76007 0.18088
 13 Br9   0.87112 0.37513 0.99379
 14 Br10  0.02230 0.29436 0.53342
 15 Br11  0.16478 0.37783 0.36065
 16 Br12  0.31667 0.54604 0.72928
 17 Br13  0.33574 0.43560 0.90739
 18 Br14  0.93203 0.70422 0.27460
 19 Br15  0.64516 0.56557 0.09534
 20 Br16  0.81797 0.61007 0.63529
 21 Br17  0.98720 0.71976 0.46971
 22 Br18  0.85706 0.49195 0.81827
 23 Br19  0.14809 0.50600 0.18338
 24 Br20  0.12521 0.62370 0.99496
 25 Br21  0.26311 0.53085 0.53395
 26 Br22  0.43198 0.64073 0.36614
 27 Br23  0.60045 0.82150 0.72347
 28 Br24  0.09226 0.18924 0.90000
 29 Br25  0.16085 0.93296 0.27149
 30 Br26  0.91053 0.81899 0.08921
 31 Br27  0.09305 0.87439 0.64252
 32 Br28  0.22624 0.95630 0.46867
 33 Br29  0.10328 0.73515 0.81620
 34 Br30  0.90234 0.25186 0.17962
 35 Br31  0.37838 0.87722 0.00617
 36 Br32  0.52192 0.79579 0.53181
 37 Br33  0.66828 0.87785 0.36116
 38 Br34  0.81142 0.04933 0.72747
 39 Br35  0.86141 0.94809 0.90840
 40 Br36  0.43236 0.20295 0.27436
 41 Br37  0.14300 0.05632 0.09787
 42 Br38  0.31724 0.10675 0.63432
 43 Br39  0.48476 0.21850 0.46898
 44 Br40  0.36162 0.00374 0.82202
 45 Br41  0.63539 0.99999 0.18474
 46 Br42  0.63056 0.12645 0.99527
 47 Br43  0.76192 0.03005 0.53344
 48 Br44  0.93265 0.14064 0.36671
 49 Sn1   0.19876 0.70421 0.61443
 50 Sn2   0.05260 0.54619 0.38843
 51 Sn3   0.69478 0.20342 0.61492
 52 Sn4   0.55446 0.04644 0.38716
 53 Gd1   0.97082 0.44904 0.62243
 54 Gd2   0.77520 0.30111 0.38160
 55 Gd3   0.27733 0.80124 0.38036
 56 Gd4   0.48331 0.84137 0.86480
 57 Ho1   0.77154 0.40761 0.13497
 58 Ho2   0.02600 0.66182 0.13501
 59 Ho3   0.47166 0.94952 0.61795
 60 Ho4   0.52021 0.15627 0.13446
```

| Site | Atoms in the cell | Neighbours (within 1.2 times either atom's nearest, as they are or scaled by covalent radii, with no atom but hydrogen between; a cation among anions lists only those) |
| --- | --- | --- |
| Sc1 | 1 | 6 Br at 2.62–2.68 Å |
| Sc2 | 1 | 6 Br at 2.62–2.68 Å |
| Sc3 | 1 | 6 Br at 2.62–2.67 Å |
| Sc4 | 1 | 6 Br at 2.62–2.68 Å |
| Br1 | 1 | 1 Sc at 2.62 Å; 1 Gd at 3.01 Å; 1 Sn at 3.35 Å |
| Br2 | 1 | 1 Sc at 2.67 Å; 1 Gd at 2.85 Å |
| Br3 | 1 | 1 Ho at 2.76 Å; 1 Gd at 3.00 Å; 1 Sn at 3.37 Å |
| Br4 | 1 | 2 Ho at 2.78 Å |
| Br5 | 1 | 1 Gd at 2.82 Å; 1 Sn at 2.85 Å |
| Br6 | 1 | 2 Gd at 2.89–3.03 Å; 1 Sn at 3.05 Å |
| Br7 | 1 | 2 Sc at 2.68–2.68 Å |
| Br8 | 1 | 1 Sc at 2.67 Å; 1 Ho at 2.79 Å |
| Br9 | 1 | 1 Sc at 2.65 Å; 1 Ho at 2.77 Å |
| Br10 | 1 | 2 Gd at 2.90–3.03 Å; 1 Sn at 3.06 Å |
| Br11 | 1 | 1 Gd at 2.82 Å; 1 Sn at 2.84 Å |
| Br12 | 1 | 1 Sc at 2.62 Å; 1 Gd at 3.00 Å; 1 Sn at 3.40 Å |
| Br13 | 1 | 2 Sc at 2.67–2.67 Å |
| Br14 | 1 | 1 Ho at 2.76 Å; 1 Gd at 2.98 Å; 1 Sn at 3.39 Å |
| Br15 | 1 | 2 Ho at 2.78–2.79 Å |
| Br16 | 1 | 1 Gd at 2.82 Å; 1 Sn at 2.87 Å |
| Br17 | 1 | 2 Sn at 2.84–3.10 Å; 1 Gd at 2.92 Å |
| Br18 | 1 | 2 Sc at 2.68 Å |
| Br19 | 1 | 2 Ho at 2.79 Å |
| Br20 | 1 | 1 Sc at 2.65 Å; 1 Ho at 2.77 Å |
| Br21 | 1 | 2 Sn at 2.85–3.09 Å; 1 Gd at 2.92 Å |
| Br22 | 1 | 1 Gd at 2.82 Å; 1 Sn at 2.87 Å |
| Br23 | 1 | 1 Gd at 2.80 Å; 1 Ho at 2.95 Å; 1 Sn at 3.38 Å |
| Br24 | 1 | 2 Sc at 2.67–2.68 Å |
| Br25 | 1 | 1 Sc at 2.62 Å; 1 Gd at 3.01 Å; 1 Sn at 3.38 Å |
| Br26 | 1 | 1 Sc at 2.66 Å; 1 Ho at 2.78 Å |
| Br27 | 1 | 1 Ho at 2.77 Å; 1 Sn at 2.85 Å |
| Br28 | 1 | 1 Gd at 2.89 Å; 1 Ho at 2.98 Å; 1 Sn at 3.06 Å |
| Br29 | 1 | 1 Sc at 2.68 Å; 1 Gd at 2.86 Å |
| Br30 | 1 | 2 Ho at 2.79 Å |
| Br31 | 1 | 1 Sc at 2.66 Å; 1 Gd at 2.80 Å |
| Br32 | 1 | 1 Ho at 2.86 Å; 1 Gd at 3.01 Å; 1 Sn at 3.06 Å |
| Br33 | 1 | 1 Gd at 2.82 Å; 1 Sn at 2.84 Å |
| Br34 | 1 | 1 Sc at 2.62 Å; 1 Ho at 3.01 Å; 1 Sn at 3.32 Å |
| Br35 | 1 | 1 Sc at 2.67 Å; 1 Gd at 2.84 Å |
| Br36 | 1 | 1 Ho at 2.76 Å; 1 Gd at 2.99 Å; 1 Sn at 3.36 Å |
| Br37 | 1 | 1 Sc at 2.66 Å; 1 Ho at 2.78 Å |
| Br38 | 1 | 1 Ho at 2.78 Å; 1 Sn at 2.86 Å |
| Br39 | 1 | 2 Sn at 2.86–3.10 Å; 1 Gd at 2.90 Å |
| Br40 | 1 | 1 Sc at 2.66 Å; 1 Gd at 2.85 Å |
| Br41 | 1 | 1 Sc at 2.66 Å; 1 Ho at 2.79 Å |
| Br42 | 1 | 1 Sc at 2.66 Å; 1 Ho at 2.76 Å |
| Br43 | 1 | 1 Ho at 2.86 Å; 2 Sn at 2.86–3.10 Å |
| Br44 | 1 | 1 Gd at 2.83 Å; 1 Sn at 2.85 Å |
| Sn1 | 1 | 7 Br at 2.84–3.40 Å |
| Sn2 | 1 | 7 Br at 2.84–3.39 Å |
| Sn3 | 1 | 7 Br at 2.85–3.35 Å |
| Sn4 | 1 | 7 Br at 2.84–3.38 Å |
| Gd1 | 1 | 7 Br at 2.82–3.03 Å |
| Gd2 | 1 | 7 Br at 2.82–3.03 Å |
| Gd3 | 1 | 7 Br at 2.82–3.01 Å |
| Gd4 | 1 | 6 Br at 2.80–2.86 Å |
| Ho1 | 1 | 6 Br at 2.76–2.79 Å |
| Ho2 | 1 | 6 Br at 2.76–2.79 Å |
| Ho3 | 1 | 7 Br at 2.77–3.01 Å |
| Ho4 | 1 | 6 Br at 2.76–2.79 Å |

The main run is in r²SCAN+U, on a 4×2×2 mesh of k-points. Its settings, its last cycles and its gradients are:

```
ENCUT = 600
LASPH = True
EDIFF = 1.2e-05
ISMEAR = 0
SIGMA = 0.03
ISPIN = 2
LDAU = True
LDAUL = -1 -1 -1 3 -1
LDAUU = 0.0 0.0 0.0 5.2 0.0
METAGGA = R2SCAN
LEFG = True
LHYPERFINE = True
NGYROMAG = 1 1 1 1 1

       N       E                     dE             d eps       ncg     rms          rms(c)
DAV:  29    -0.113951261308E+04   -0.25847E-04   -0.25943E-04 24285   0.515E-02    0.642E-03
DAV:  30    -0.113951262904E+04   -0.15960E-04   -0.16026E-04 20865   0.416E-02    0.107E-02
DAV:  31    -0.113951263997E+04   -0.10933E-04   -0.10121E-04 18690   0.352E-02
   1 F= -.11395126E+04 E0= -.11395126E+04  d E =-.657586E-34  mag=    28.0000

Electric field gradients (V/A^2)
---------------------------------------------------------------------
 ion       V_xx      V_yy      V_zz      V_xy      V_xz      V_yz
---------------------------------------------------------------------
   1       5.656    -4.291    -1.365    -1.433     2.902    -1.582
   2       4.919    -3.828    -1.092    -4.386     4.498    -0.945
   3       1.155    -1.046    -0.108    -2.451     0.775     0.017
   4       4.511    -4.037    -0.474    -2.550     1.467    -1.583
   5     -65.651   -36.902   102.553   -20.013   -34.257   -45.438
   6      26.889    72.209   -99.098    50.336    57.048    -2.904
   7     -65.381   -19.471    84.852   -18.364   -16.514   -52.990
   8      21.799    76.423   -98.222    20.148    66.074   -19.921
   9      48.370   116.645  -165.015   -29.245   -46.880    43.352
  10     -26.871   -19.162    46.033    23.471   -25.329    28.872
  11       2.564    92.809   -95.373    30.706    58.533   -17.502
  12       4.907    80.799   -85.706    -1.970    48.975   -22.749
  13     -52.737  -101.758   154.495   -23.344  -110.893    33.665
  14     -28.211   -19.884    48.095    20.612   -21.886    31.374
  15      42.628   117.770  -160.398   -29.563   -50.464    47.262
  16     -39.003   -68.388   107.391    24.398    -3.490    56.283
  17      15.486   104.461  -119.947    29.993    80.667   -24.678
  18     -32.242   -54.157    86.398    28.778    16.263    52.455
  19      17.233    74.507   -91.740    17.988    48.673   -15.129
  20      88.566    71.687  -160.254    43.939   -54.257   -10.241
  21     -59.811   -47.568   107.379    -5.698    10.375   -34.279
  22       9.048    84.231   -93.279    28.469    55.327   -17.752
  23       6.894    64.564   -71.458    21.271    48.220   -14.080
  24     -49.702  -103.139   152.841   -17.266  -107.004    44.537
  25     -61.590   -43.857   105.448    -4.023     7.894   -32.470
  26      82.423    69.223  -151.646    42.452   -57.545    -9.753
  27     -59.666   -10.887    70.553   -21.215    -7.883   -67.549
  28      11.850   100.099  -111.950    30.958    61.488   -18.673
  29     -69.248   -37.141   106.389   -19.556   -34.833   -45.783
  30      29.183    69.265   -98.448    39.109    82.959    -7.609
  31      40.325   114.647  -154.972   -17.429   -54.911    43.667
  32     -29.464   -26.339    55.802    20.202   -17.012    29.009
  33     -10.737    94.908   -84.170     6.169    42.856   -27.277
  34      14.851    63.282   -78.134    14.383    46.379   -16.241
  35     -47.355   -96.423   143.778   -20.444  -107.259    31.797
  36     -33.088   -10.181    43.268    19.749   -24.982    36.975
  37      49.933   117.111  -167.043   -29.419   -46.599    44.278
  38     -50.845   -63.157   114.002    26.457     4.537    65.602
  39       4.868   106.629  -111.497     2.594    63.591   -38.770
  40     -36.390   -51.296    87.686    26.668    18.379    55.420
  41       8.938    91.619  -100.557     2.955    49.646   -33.781
  42      82.812    81.824  -164.636    38.141   -56.390    -2.138
  43     -56.567   -41.924    98.492    -5.838     5.651   -30.577
  44      32.470    68.082  -100.551    43.129    53.329    -7.899
  45      20.400    59.077   -79.476    42.386    58.445   -10.892
  46     -46.820  -107.675   154.495   -14.257  -113.040    26.549
  47     -56.313   -44.613   100.926     1.178     1.787   -38.499
  48      86.839    69.513  -156.352    45.525   -56.617    -6.561
  49     -16.254   -13.495    29.749     3.672   -19.840     9.849
  50     -17.872   -17.523    35.395     5.065   -15.034    10.295
  51     -20.750   -15.787    36.537     0.852   -17.816    10.549
  52     -23.153   -18.003    41.156     1.660   -14.629     8.892
  53      -6.432   -69.528    75.960   -14.681    10.250    -7.979
  54      -6.114   -66.835    72.949   -18.179    13.601    -5.621
  55      -6.555   -65.047    71.602   -16.168     7.144   -11.096
  56      40.599   -36.526    -4.072   -33.080    32.618    -3.661
  57      11.613   -18.360     6.746   -15.551     1.551     0.385
  58      20.628   -26.737     6.109   -11.418     2.782    -3.398
  59     -10.822   -62.464    73.286    -9.231    29.013     0.905
  60      17.810   -23.520     5.710   -14.246     5.900     1.673
```

For an error bar it is repeated in LAK+U, on a 4×2×2 mesh of k-points. Its settings, its last cycles and its gradients are:

```
ENCUT = 600
LASPH = True
EDIFF = 1.2e-05
ISMEAR = 0
SIGMA = 0.03
ISPIN = 2
LDAU = True
LDAUL = -1 -1 -1 3 -1
LDAUU = 0.0 0.0 0.0 5.2 0.0
METAGGA = LAK
LEFG = True
LHYPERFINE = True
NGYROMAG = 1 1 1 1 1

       N       E                     dE             d eps       ncg     rms          rms(c)
DAV:  33     0.112160637526E+04   -0.18695E-04   -0.23389E-04 22365   0.459E-02    0.847E-02
DAV:  34     0.112160636601E+04   -0.92535E-05   -0.15479E-04 20445   0.382E-02    0.720E-02
DAV:  35     0.112160635697E+04   -0.90397E-05   -0.10252E-04 18270   0.334E-02
   1 F= 0.11216064E+04 E0= 0.11216064E+04  d E =-.122194E-12  mag=    28.0000

Electric field gradients (V/A^2)
---------------------------------------------------------------------
 ion       V_xx      V_yy      V_zz      V_xy      V_xz      V_yz
---------------------------------------------------------------------
   1       5.725    -4.120    -1.605    -1.371     3.119    -1.656
   2       5.016    -3.802    -1.214    -4.361     4.711    -1.003
   3       1.147    -0.911    -0.236    -2.368     0.906    -0.027
   4       4.545    -3.867    -0.678    -2.567     1.611    -1.687
   5     -64.067   -35.147    99.213   -23.550   -38.955   -47.086
   6      24.425    71.372   -95.797    52.204    54.302    -1.870
   7     -63.719   -17.839    81.558   -21.619   -21.121   -54.297
   8      20.079    76.816   -96.895    20.949    63.364   -18.618
   9      47.792   111.701  -159.494   -25.006   -44.669    42.003
  10     -28.647   -15.429    44.076    19.012   -20.152    31.581
  11       2.717    94.394   -97.111    31.387    57.695   -17.026
  12       3.481    82.434   -85.916    -1.354    48.078   -22.516
  13     -49.918   -97.486   147.404   -23.205  -104.805    32.286
  14     -30.101   -16.081    46.182    15.933   -16.768    34.192
  15      41.959   112.867  -154.825   -25.588   -47.758    45.806
  16     -34.513   -69.243   103.755    25.633    -5.639    59.766
  17      14.488   104.484  -118.972    30.231    77.919   -23.583
  18     -27.700   -55.274    82.974    29.983    14.072    55.953
  19      14.672    74.215   -88.887    18.792    46.233   -14.451
  20      82.444    70.529  -152.973    39.125   -52.225   -10.597
  21     -54.899   -48.771   103.670    -0.960    10.042   -38.018
  22       8.131    86.037   -94.168    29.525    54.588   -17.726
  23       6.053    65.902   -71.954    22.123    47.077   -13.391
  24     -46.603   -98.946   145.549   -16.705  -101.278    42.331
  25     -56.630   -45.001   101.631     0.789     7.491   -36.273
  26      76.163    67.876  -144.039    37.699   -55.143   -10.037
  27     -57.843    -9.056    66.899   -24.839   -11.255   -69.990
  28       9.861    99.331  -109.192    31.502    59.319   -18.120
  29     -67.680   -35.284   102.964   -22.886   -39.456   -47.070
  30      27.855    68.958   -96.813    39.578    80.326    -6.398
  31      40.909   108.933  -149.843   -12.806   -52.315    42.095
  32     -31.364   -22.708    54.072    15.660   -11.722    31.628
  33     -11.723    97.102   -85.379     6.134    41.233   -26.572
  34      12.924    65.114   -78.038    15.323    45.164   -16.368
  35     -44.252   -91.834   136.085   -20.307  -100.824    30.555
  36     -34.616    -6.316    40.933    14.853   -20.124    40.089
  37      49.461   112.362  -161.822   -25.364   -44.149    43.057
  38     -44.726   -65.442   110.168    28.203     2.566    70.094
  39       2.554   107.967  -110.521     2.350    60.019   -38.057
  40     -31.353   -52.740    84.093    28.148    15.969    59.093
  41       7.062    90.772   -97.834     3.635    47.077   -33.673
  42      77.014    81.016  -158.030    32.603   -54.205    -2.478
  43     -51.800   -43.104    94.904    -1.043     5.517   -34.666
  44      31.228    69.437  -100.665    45.305    52.233    -7.623
  45      20.396    60.142   -80.538    43.329    57.512   -10.751
  46     -42.956  -103.901   146.858   -13.604  -107.321    23.851
  47     -51.245   -45.875    97.120     6.114     1.068   -42.740
  48      80.675    68.124  -148.799    41.037   -54.385    -6.852
  49     -16.350   -11.527    27.877     5.243   -21.238    10.415
  50     -17.958   -15.708    33.666     6.910   -16.499    10.880
  51     -21.351   -13.399    34.750     2.552   -19.514    10.986
  52     -23.574   -15.882    39.456     3.247   -16.253     9.457
  53     -10.687   -78.460    89.147   -15.781    11.678    -9.298
  54     -10.031   -75.105    85.136   -19.761    15.846    -6.754
  55     -10.603   -73.029    83.632   -17.381     8.247   -12.907
  56      45.303   -40.517    -4.786   -37.033    37.834    -4.131
  57      12.429   -19.770     7.341   -16.460     1.853    -0.165
  58      21.992   -28.468     6.475   -12.153     3.542    -3.541
  59      -9.836   -77.873    87.708   -12.718    35.504     1.737
  60      18.866   -24.514     5.648   -15.392     7.239     2.330
```

In r²SCAN, every nucleus was given a gyromagnetic ratio of 1 MHz/T, so a coupling in MHz, times half of the cell's moment of 28.000 μB, is a field in tesla.

```
Fermi contact (isotropic) hyperfine coupling parameter (MHz)
 -------------------------------------------------------------
  ion      A_pw      A_1PS     A_1AE     A_1c      A_tot
 -------------------------------------------------------------
   1      -0.000    -0.000    -0.001     0.000    -0.001
   2      -0.000    -0.000    -0.002     0.000    -0.002
   3      -0.001    -0.001    -0.010     0.001    -0.010
   4      -0.000    -0.000    -0.002     0.000    -0.002
   5       0.002     0.002    -0.047     0.001    -0.047
   6       0.002     0.003    -0.059     0.002    -0.059
   7       0.002     0.002    -0.054     0.001    -0.054
   8       0.000     0.000    -0.000     0.000    -0.000
   9       0.003     0.003    -0.052     0.002    -0.052
  10       0.004     0.004    -0.062     0.003    -0.062
  11       0.000     0.000    -0.003     0.000    -0.003
  12       0.000     0.000     0.008     0.000     0.008
  13       0.000     0.000    -0.001     0.000    -0.001
  14       0.004     0.004    -0.061     0.003    -0.061
  15       0.003     0.003    -0.052     0.002    -0.052
  16       0.002     0.002    -0.038     0.001    -0.039
  17       0.000     0.000    -0.002     0.000    -0.002
  18       0.002     0.002    -0.043     0.001    -0.043
  19       0.000     0.000    -0.005     0.000    -0.005
  20       0.003     0.003    -0.063     0.002    -0.063
  21       0.002     0.002    -0.036     0.002    -0.036
  22       0.000     0.000     0.007     0.000     0.007
  23       0.000     0.000    -0.002     0.000    -0.002
  24       0.000     0.000    -0.002     0.000    -0.002
  25       0.002     0.002    -0.036     0.002    -0.037
  26       0.003     0.003    -0.058     0.002    -0.059
  27       0.003     0.003    -0.082     0.002    -0.082
  28       0.000     0.000    -0.006     0.000    -0.006
  29       0.002     0.002    -0.043     0.001    -0.043
  30       0.000     0.000    -0.000     0.000    -0.000
  31       0.000     0.000    -0.006     0.000    -0.006
  32       0.002     0.003    -0.042     0.002    -0.042
  33       0.002     0.002    -0.050     0.002    -0.050
  34       0.000     0.000     0.008     0.000     0.008
  35       0.002     0.002    -0.126     0.001    -0.126
  36       0.002     0.002    -0.032     0.001    -0.032
  37       0.003     0.003    -0.051     0.002    -0.051
  38       0.000     0.000    -0.002     0.000    -0.002
  39       0.002     0.002    -0.052     0.002    -0.052
  40       0.002     0.002    -0.042     0.001    -0.042
  41       0.000     0.000    -0.006     0.000    -0.006
  42       0.000     0.000    -0.010     0.000    -0.010
  43       0.002     0.002    -0.040     0.002    -0.040
  44       0.002     0.002    -0.049     0.002    -0.049
  45       0.000     0.000    -0.002     0.000    -0.002
  46       0.000     0.000    -0.002     0.000    -0.002
  47       0.000     0.000    -0.000     0.000    -0.000
  48       0.003     0.003    -0.057     0.002    -0.057
  49      -0.000    -0.000    -0.093    -0.001    -0.093
  50      -0.000    -0.000    -0.099    -0.001    -0.099
  51      -0.000    -0.000    -0.058    -0.000    -0.058
  52       0.000     0.000    -0.074    -0.000    -0.074
  53       8.862     8.866    43.014   -26.178    43.011
  54       8.862     8.866    42.996   -26.178    42.993
  55       8.862     8.866    42.990   -26.177    42.986
  56       8.858     8.861    42.974   -26.161    42.970
  57      -0.000    -0.000    -0.006     0.000    -0.006
  58      -0.000    -0.000    -0.001     0.000    -0.001
  59      -0.000    -0.000     0.019     0.000     0.019
  60      -0.000    -0.000    -0.002     0.000    -0.002

Dipolar hyperfine coupling parameters (MHz)
 ---------------------------------------------------------------------
  ion      A_xx      A_yy      A_zz      A_xy      A_xz      A_yz
 ---------------------------------------------------------------------
   1      -0.007     0.006     0.001     0.005     0.001     0.005
   2      -0.006    -0.001     0.007     0.001    -0.000    -0.006
   3      -0.004    -0.005     0.010     0.001    -0.000    -0.003
   4      -0.006     0.012    -0.006     0.004    -0.000    -0.002
   5       0.017    -0.021     0.004     0.017    -0.012     0.030
   6       0.024    -0.037     0.013     0.021    -0.000     0.015
   7       0.018    -0.020     0.003     0.018    -0.011     0.031
   8      -0.004    -0.003     0.006    -0.000     0.001    -0.000
   9      -0.035     0.006     0.029    -0.044     0.018     0.005
  10       0.030    -0.006    -0.025     0.027    -0.013    -0.029
  11      -0.004     0.003     0.000     0.000    -0.001    -0.005
  12      -0.004    -0.009     0.013    -0.000    -0.004    -0.000
  13      -0.004    -0.001     0.005     0.000    -0.000    -0.001
  14       0.029    -0.005    -0.024     0.027    -0.014    -0.029
  15      -0.034     0.007     0.026    -0.043     0.020     0.006
  16      -0.011     0.008     0.003    -0.024    -0.030    -0.014
  17      -0.004    -0.002     0.006    -0.001     0.001    -0.002
  18      -0.010     0.007     0.004    -0.024    -0.030    -0.022
  19      -0.001     0.000     0.001    -0.001     0.001    -0.003
  20       0.016    -0.045     0.028     0.042     0.011    -0.008
  21      -0.021     0.010     0.011    -0.030     0.034     0.013
  22      -0.003    -0.005     0.008    -0.000    -0.003     0.003
  23      -0.004     0.001     0.003     0.001    -0.001    -0.002
  24      -0.003    -0.001     0.004     0.002    -0.002    -0.004
  25      -0.020     0.008     0.012    -0.029     0.035     0.018
  26       0.014    -0.042     0.028     0.042     0.014    -0.014
  27       0.008     0.027    -0.035     0.002     0.033    -0.012
  28      -0.002     0.004    -0.002    -0.000     0.002    -0.000
  29       0.016    -0.018     0.002     0.018    -0.011     0.032
  30      -0.002    -0.010     0.012    -0.001     0.005    -0.002
  31      -0.003    -0.005     0.008    -0.001     0.002    -0.001
  32       0.016    -0.027     0.011     0.023     0.020    -0.040
  33      -0.009    -0.002     0.011    -0.035    -0.014    -0.009
  34      -0.005    -0.007     0.011    -0.000    -0.004     0.004
  35       0.000    -0.001     0.000     0.002     0.001     0.002
  36       0.013     0.031    -0.044     0.004    -0.036     0.008
  37      -0.037     0.011     0.025    -0.043     0.020     0.003
  38      -0.003     0.004    -0.001     0.002    -0.002    -0.007
  39      -0.011    -0.005     0.016    -0.036    -0.014    -0.011
  40      -0.010     0.007     0.003    -0.024    -0.030    -0.017
  41       0.000     0.000    -0.000    -0.000     0.002     0.003
  42       0.000     0.008    -0.009    -0.002     0.002    -0.003
  43      -0.020     0.008     0.011    -0.029     0.035     0.022
  44       0.020    -0.037     0.017     0.020    -0.005     0.016
  45      -0.004     0.000     0.003     0.001    -0.001     0.002
  46      -0.006     0.004     0.002     0.000    -0.000     0.005
  47      -0.004     0.008    -0.004     0.001     0.002    -0.001
  48       0.013    -0.037     0.024     0.043     0.011    -0.011
  49      -0.009     0.004     0.005     0.005    -0.001    -0.002
  50      -0.007     0.016    -0.009     0.008    -0.004    -0.006
  51      -0.007     0.009    -0.002     0.005    -0.003    -0.005
  52      -0.005     0.023    -0.018     0.007    -0.002     0.002
  53       0.001     0.009    -0.009     0.003    -0.002     0.008
  54       0.001     0.010    -0.011     0.004    -0.002     0.008
  55       0.003     0.013    -0.016     0.002    -0.002     0.000
  56      -0.002     0.000     0.001     0.004    -0.003     0.002
  57      -0.006    -0.002     0.008     0.001     0.000    -0.005
  58      -0.005    -0.004     0.009     0.001     0.002     0.000
  59      -0.008    -0.001     0.009     0.002    -0.000     0.000
  60      -0.006    -0.002     0.007     0.000     0.002     0.006
```

In LAK, every nucleus was given a gyromagnetic ratio of 1 MHz/T, so a coupling in MHz, times half of the cell's moment of 28.000 μB, is a field in tesla.

```
Fermi contact (isotropic) hyperfine coupling parameter (MHz)
 -------------------------------------------------------------
  ion      A_pw      A_1PS     A_1AE     A_1c      A_tot
 -------------------------------------------------------------
   1      -0.000    -0.000     0.001     0.000     0.001
   2      -0.000    -0.000    -0.002     0.000    -0.002
   3      -0.001    -0.001    -0.014     0.001    -0.014
   4      -0.000    -0.000    -0.000     0.000    -0.000
   5       0.002     0.002    -0.087     0.001    -0.087
   6       0.003     0.002    -0.118     0.001    -0.118
   7       0.002     0.002    -0.096     0.001    -0.095
   8       0.000     0.000     0.000     0.000     0.000
   9       0.003     0.003    -0.111     0.002    -0.111
  10       0.004     0.004    -0.145     0.002    -0.145
  11       0.000     0.000    -0.004     0.000    -0.004
  12       0.000     0.000     0.007     0.000     0.007
  13       0.000     0.000    -0.001     0.000    -0.001
  14       0.004     0.004    -0.143     0.002    -0.143
  15       0.003     0.003    -0.111     0.002    -0.111
  16       0.002     0.002    -0.077     0.001    -0.077
  17       0.000     0.000    -0.003     0.000    -0.003
  18       0.002     0.002    -0.083     0.001    -0.083
  19       0.000     0.000    -0.007     0.000    -0.007
  20       0.003     0.003    -0.127     0.002    -0.127
  21       0.002     0.002    -0.085     0.001    -0.085
  22       0.000     0.000     0.004     0.000     0.004
  23       0.000     0.000    -0.001     0.000    -0.001
  24       0.000     0.000    -0.001     0.000    -0.001
  25       0.002     0.002    -0.086     0.001    -0.085
  26       0.003     0.003    -0.121     0.002    -0.120
  27       0.003     0.002    -0.146     0.001    -0.146
  28       0.000     0.000    -0.009     0.000    -0.009
  29       0.002     0.002    -0.084     0.001    -0.084
  30       0.000     0.000     0.000     0.000     0.000
  31       0.000     0.000    -0.006    -0.000    -0.006
  32       0.002     0.002    -0.094     0.001    -0.094
  33       0.002     0.002    -0.104     0.001    -0.104
  34       0.000     0.000     0.008     0.000     0.008
  35       0.002     0.002    -0.194     0.000    -0.194
  36       0.002     0.002    -0.068     0.001    -0.068
  37       0.003     0.003    -0.110     0.002    -0.110
  38       0.000     0.000    -0.001     0.000    -0.001
  39       0.002     0.002    -0.108     0.001    -0.108
  40       0.002     0.002    -0.081     0.001    -0.081
  41       0.000     0.000    -0.009     0.000    -0.009
  42       0.000     0.000    -0.014     0.000    -0.014
  43       0.002     0.002    -0.090     0.001    -0.090
  44       0.002     0.002    -0.102     0.001    -0.102
  45       0.000     0.000    -0.002     0.000    -0.002
  46       0.000     0.000    -0.001     0.000    -0.001
  47       0.000     0.000    -0.000     0.000    -0.000
  48       0.003     0.003    -0.118     0.002    -0.118
  49      -0.000    -0.000    -0.072    -0.000    -0.072
  50      -0.000    -0.000    -0.077    -0.000    -0.077
  51      -0.000    -0.000    -0.046    -0.000    -0.046
  52       0.000     0.000    -0.056    -0.000    -0.056
  53       8.811     8.818    65.637   -23.262    65.629
  54       8.811     8.818    65.597   -23.378    65.589
  55       8.810     8.818    65.583   -23.261    65.575
  56       8.806     8.814    65.605   -23.225    65.597
  57      -0.000    -0.000    -0.006     0.000    -0.006
  58      -0.000    -0.000     0.000     0.000     0.000
  59      -0.000    -0.000     0.016     0.000     0.016
  60      -0.000    -0.000    -0.001     0.000    -0.001

Dipolar hyperfine coupling parameters (MHz)
 ---------------------------------------------------------------------
  ion      A_xx      A_yy      A_zz      A_xy      A_xz      A_yz
 ---------------------------------------------------------------------
   1      -0.007     0.006     0.001     0.005     0.001     0.006
   2      -0.006    -0.001     0.007     0.001    -0.000    -0.006
   3      -0.004    -0.005     0.009     0.000     0.000    -0.003
   4      -0.006     0.012    -0.006     0.004    -0.000    -0.002
   5       0.016    -0.020     0.004     0.015    -0.010     0.027
   6       0.025    -0.041     0.017     0.019    -0.001     0.014
   7       0.017    -0.020     0.003     0.016    -0.009     0.028
   8      -0.004    -0.003     0.007    -0.000     0.001    -0.000
   9      -0.031     0.005     0.027    -0.040     0.012     0.004
  10       0.031    -0.006    -0.024     0.022    -0.010    -0.028
  11      -0.004     0.003     0.001     0.000    -0.001    -0.005
  12      -0.005    -0.010     0.014    -0.000    -0.005    -0.000
  13      -0.004    -0.001     0.005     0.000    -0.000    -0.001
  14       0.029    -0.005    -0.024     0.022    -0.010    -0.028
  15      -0.030     0.006     0.024    -0.039     0.014     0.004
  16      -0.009     0.006     0.003    -0.023    -0.027    -0.012
  17      -0.004    -0.002     0.006    -0.001     0.001    -0.002
  18      -0.008     0.005     0.003    -0.023    -0.027    -0.021
  19      -0.001     0.000     0.001    -0.001     0.001    -0.003
  20       0.015    -0.040     0.025     0.038     0.008    -0.004
  21      -0.015     0.009     0.007    -0.028     0.031     0.013
  22      -0.003    -0.006     0.009    -0.000    -0.004     0.003
  23      -0.004     0.001     0.003     0.001    -0.001    -0.002
  24      -0.003    -0.001     0.004     0.002    -0.002    -0.004
  25      -0.015     0.007     0.007    -0.027     0.032     0.018
  26       0.013    -0.037     0.024     0.038     0.010    -0.009
  27       0.009     0.026    -0.034     0.002     0.032    -0.008
  28      -0.001     0.003    -0.002    -0.000     0.002    -0.000
  29       0.016    -0.017     0.001     0.016    -0.009     0.029
  30      -0.002    -0.010     0.012    -0.001     0.005    -0.002
  31      -0.003    -0.005     0.008    -0.001     0.002    -0.002
  32       0.017    -0.023     0.005     0.019     0.016    -0.037
  33      -0.008    -0.005     0.013    -0.036    -0.015    -0.009
  34      -0.005    -0.007     0.012    -0.000    -0.005     0.004
  35       0.002     0.001    -0.003     0.002     0.004     0.000
  36       0.012     0.025    -0.038     0.004    -0.029     0.006
  37      -0.032     0.010     0.022    -0.039     0.014     0.001
  38      -0.003     0.005    -0.002     0.002    -0.002    -0.007
  39      -0.010    -0.008     0.018    -0.037    -0.013    -0.010
  40      -0.008     0.006     0.002    -0.023    -0.027    -0.016
  41       0.000     0.000    -0.000    -0.000     0.001     0.003
  42       0.001     0.008    -0.009    -0.002     0.001    -0.003
  43      -0.014     0.008     0.006    -0.027     0.032     0.022
  44       0.020    -0.038     0.017     0.018    -0.005     0.017
  45      -0.004     0.000     0.004     0.001    -0.001     0.002
  46      -0.006     0.004     0.002     0.000    -0.000     0.005
  47      -0.004     0.009    -0.004     0.001     0.002    -0.001
  48       0.012    -0.033     0.021     0.039     0.007    -0.006
  49      -0.008     0.004     0.004     0.006    -0.001    -0.002
  50      -0.008     0.017    -0.010     0.009    -0.004    -0.006
  51      -0.007     0.010    -0.003     0.005    -0.003    -0.005
  52      -0.005     0.024    -0.019     0.008    -0.002     0.002
  53       0.001     0.007    -0.008     0.002    -0.003     0.008
  54       0.001     0.007    -0.009     0.002    -0.004     0.008
  55       0.004     0.011    -0.014     0.001    -0.004     0.001
  56       0.002    -0.002     0.000     0.001     0.000     0.002
  57      -0.006    -0.002     0.008     0.001     0.000    -0.005
  58      -0.005    -0.004     0.009     0.001     0.002     0.000
  59      -0.008    -0.001     0.009     0.002    -0.000    -0.000
  60      -0.006    -0.002     0.007     0.000     0.002     0.006
```

At Br42, atom 46 of the table, the tensor's principal values are -97.18, -110.88 and 208.06 V/Å². As 1 V/Å² is 10²⁰ V/m², Vzz = 20.806×10²¹ V/m², and η = |-9.718 − (-11.088)|/20.806 = 0.07. Its coupling is C_Q = eQVzz/h = 0.02418 × (308.7) × (20.806) = 155.303 MHz. At Sn1 the Mössbauer line splits by (e|QVzz|/2)√(1 + η²/3) c/Eγ = (132×10⁻³¹ × 3.836×10²¹/2) × 1.030 × c/(23.87×10³) = 0.33 mm/s.

| Site | Atoms | Vzz (10²¹ V/m²) | η |
| --- | --- | --- | --- |
| Sc1 | 1 | +0.702 ± 0.016 | 0.42 ± 0.04 |
| Sc2 | 1 | +0.881 ± 0.020 | 0.33 ± 0.04 |
| Sc3 | 1 | +0.288 ± 0.001 | 0.88 ± 0.11 |
| Sc4 | 1 | +0.576 ± 0.013 | 0.75 ± 0.07 |
| Br1 | 1 | +12.012 ± 0.093 | 0.50 ± 0.08 |
| Br2 | 1 | -12.345 ± 0.438 | 0.77 ± 0.07 |
| Br3 | 1 | +10.744 ± 0.128 | 0.49 ± 0.08 |
| Br4 | 1 | -13.083 ± 0.302 | 0.27 ± 0.04 |
| Br5 | 1 | -17.943 ± 0.608 | 0.54 ± 0.03 |
| Br6 | 1 | -6.043 ± 0.122 | 0.99 ± 0.14 |
| Br7 | 1 | -12.656 ± 0.065 | 0.62 ± 0.02 |
| Br8 | 1 | -10.924 ± 0.026 | 0.55 ± 0.03 |
| Br9 | 1 | +20.786 ± 1.007 | 0.08 ± 0.01 |
| Br10 | 1 | +6.237 ± 0.017 | 0.86 ± 0.18 |
| Br11 | 1 | -17.759 ± 0.635 | 0.59 ± 0.03 |
| Br12 | 1 | +12.394 ± 0.152 | 0.54 ± 0.07 |
| Br13 | 1 | -16.218 ± 0.293 | 0.40 ± 0.03 |
| Br14 | 1 | +10.818 ± 0.128 | 0.52 ± 0.08 |
| Br15 | 1 | -11.258 ± 0.381 | 0.42 ± 0.05 |
| Br16 | 1 | -17.158 ± 0.751 | 0.55 ± 0.04 |
| Br17 | 1 | +11.536 ± 0.214 | 0.08 ± 0.05 |
| Br18 | 1 | -12.124 ± 0.041 | 0.55 ± 0.03 |
| Br19 | 1 | -9.738 ± 0.042 | 0.47 ± 0.04 |
| Br20 | 1 | +20.626 ± 1.018 | 0.07 ± 0.01 |
| Br21 | 1 | +11.262 ± 0.221 | 0.11 ± 0.05 |
| Br22 | 1 | -16.503 ± 0.795 | 0.55 ± 0.04 |
| Br23 | 1 | +10.878 ± 0.018 | 0.42 ± 0.08 |
| Br24 | 1 | -14.084 ± 0.360 | 0.56 ± 0.03 |
| Br25 | 1 | +12.390 ± 0.121 | 0.49 ± 0.08 |
| Br26 | 1 | -14.211 ± 0.331 | 0.44 ± 0.03 |
| Br27 | 1 | -17.436 ± 0.597 | 0.49 ± 0.04 |
| Br28 | 1 | +6.615 ± 0.038 | 0.74 ± 0.17 |
| Br29 | 1 | -10.759 ± 0.025 | 0.84 ± 0.04 |
| Br30 | 1 | -9.989 ± 0.056 | 0.35 ± 0.05 |
| Br31 | 1 | +19.664 ± 1.074 | 0.06 ± 0.01 |
| Br32 | 1 | +6.416 ± 0.077 | 0.90 ± 0.19 |
| Br33 | 1 | -18.142 ± 0.585 | 0.54 ± 0.03 |
| Br34 | 1 | +13.651 ± 0.102 | 0.42 ± 0.08 |
| Br35 | 1 | -14.483 ± 0.322 | 0.57 ± 0.05 |
| Br36 | 1 | +11.176 ± 0.128 | 0.43 ± 0.08 |
| Br37 | 1 | -12.464 ± 0.370 | 0.57 ± 0.03 |
| Br38 | 1 | -17.702 ± 0.701 | 0.43 ± 0.05 |
| Br39 | 1 | +10.514 ± 0.182 | 0.12 ± 0.11 |
| Br40 | 1 | -12.190 ± 0.036 | 0.64 ± 0.04 |
| Br41 | 1 | -11.110 ± 0.017 | 0.62 ± 0.02 |
| Br42 | 1 | +20.806 ± 1.037 | 0.07 ± 0.01 |
| Br43 | 1 | +11.050 ± 0.157 | 0.03 ± 0.09 |
| Br44 | 1 | -16.894 ± 0.788 | 0.57 ± 0.03 |
| Sn1 | 1 | +3.836 ± 0.070 | 0.42 ± 0.14 |
| Sn2 | 1 | +4.066 ± 0.083 | 0.37 ± 0.13 |
| Sn3 | 1 | +4.329 ± 0.072 | 0.26 ± 0.14 |
| Sn4 | 1 | +4.543 ± 0.084 | 0.22 ± 0.11 |

| Site | Nucleus | C_Q (MHz) | Lines with no applied or hyperfine field (MHz) |
| --- | --- | --- | --- |
| Sc1 | ⁴⁵Sc | -3.73 ± 0.09 | 0.40, 0.50, 0.79 |
| Sc2 | ⁴⁵Sc | -4.69 ± 0.11 | 0.45, 0.64, 0.99 |
| Sc3 | ⁴⁵Sc | -1.53 ± 0.01 | 0.27, 0.20, 0.30 |
| Sc4 | ⁴⁵Sc | -3.07 ± 0.07 | 0.48, 0.40, 0.62 |
| Br1 | ⁷⁹Br | +89.7 ± 0.7 | 46.7 |
| Br2 | ⁷⁹Br | -92.1 ± 3.3 | 50.4 |
| Br3 | ⁷⁹Br | +80.2 ± 1.0 | 41.7 |
| Br4 | ⁷⁹Br | -97.7 ± 2.3 | 49.4 |
| Br5 | ⁷⁹Br | -133.9 ± 4.5 | 70.2 |
| Br6 | ⁷⁹Br | -45.1 ± 0.9 | 26.0 |
| Br7 | ⁷⁹Br | -94.5 ± 0.5 | 50.1 |
| Br8 | ⁷⁹Br | -81.5 ± 0.2 | 42.8 |
| Br9 | ⁷⁹Br | +155.2 ± 7.5 | 77.7 |
| Br10 | ⁷⁹Br | +46.6 ± 0.1 | 26.0 |
| Br11 | ⁷⁹Br | -132.6 ± 4.7 | 70.0 |
| Br12 | ⁷⁹Br | +92.5 ± 1.1 | 48.5 |
| Br13 | ⁷⁹Br | -121.1 ± 2.2 | 62.1 |
| Br14 | ⁷⁹Br | +80.7 ± 1.0 | 42.1 |
| Br15 | ⁷⁹Br | -84.0 ± 2.8 | 43.2 |
| Br16 | ⁷⁹Br | -128.1 ± 5.6 | 67.2 |
| Br17 | ⁷⁹Br | +86.1 ± 1.6 | 43.1 |
| Br18 | ⁷⁹Br | -90.5 ± 0.3 | 47.5 |
| Br19 | ⁷⁹Br | -72.7 ± 0.3 | 37.7 |
| Br20 | ⁷⁹Br | +154.0 ± 7.6 | 77.0 |
| Br21 | ⁷⁹Br | +84.1 ± 1.6 | 42.1 |
| Br22 | ⁷⁹Br | -123.2 ± 5.9 | 64.6 |
| Br23 | ⁷⁹Br | +81.2 ± 0.1 | 41.8 |
| Br24 | ⁷⁹Br | -105.1 ± 2.7 | 55.2 |
| Br25 | ⁷⁹Br | +92.5 ± 0.9 | 48.1 |
| Br26 | ⁷⁹Br | -106.1 ± 2.5 | 54.8 |
| Br27 | ⁷⁹Br | -130.1 ± 4.5 | 67.6 |
| Br28 | ⁷⁹Br | +49.4 ± 0.3 | 26.8 |
| Br29 | ⁷⁹Br | -80.3 ± 0.2 | 44.6 |
| Br30 | ⁷⁹Br | -74.6 ± 0.4 | 38.0 |
| Br31 | ⁷⁹Br | +146.8 ± 8.0 | 73.4 |
| Br32 | ⁷⁹Br | +47.9 ± 0.6 | 27.0 |
| Br33 | ⁷⁹Br | -135.4 ± 4.4 | 70.9 |
| Br34 | ⁷⁹Br | +101.9 ± 0.8 | 52.4 |
| Br35 | ⁷⁹Br | -108.1 ± 2.4 | 57.0 |
| Br36 | ⁷⁹Br | +83.4 ± 1.0 | 43.0 |
| Br37 | ⁷⁹Br | -93.0 ± 2.8 | 49.0 |
| Br38 | ⁷⁹Br | -132.1 ± 5.2 | 68.1 |
| Br39 | ⁷⁹Br | +78.5 ± 1.4 | 39.3 |
| Br40 | ⁷⁹Br | -91.0 ± 0.3 | 48.5 |
| Br41 | ⁷⁹Br | -82.9 ± 0.1 | 44.0 |
| Br42 | ⁷⁹Br | +155.3 ± 7.7 | 77.7 |
| Br43 | ⁷⁹Br | +82.5 ± 1.2 | 41.2 |
| Br44 | ⁷⁹Br | -126.1 ± 5.9 | 66.4 |

| Site | Nucleus | Quadrupole splitting (mm/s) |
| --- | --- | --- |
| Sn1 | ¹¹⁹Sn | 0.33 ± <0.01 |
| Sn2 | ¹¹⁹Sn | 0.34 ± <0.01 |
| Sn3 | ¹¹⁹Sn | 0.36 ± <0.01 |
| Sn4 | ¹¹⁹Sn | 0.38 ± <0.01 |

A contact field is the valence coupling A_tot and the core's A_1c together. The table's values are r²SCAN's, but for its last column. At Br6 the field is (-0.062 + (0.003)) × 14.000 = -0.83 T. A negative field opposes the cell's net magnetic moment. Moments are those inside a sphere round each atom.

| Site | Moment (μB) | Valence part (T) | Core part (T) | Contact field (T) | Largest dipolar part (T) | Contact field in LAK (T) |
| --- | --- | --- | --- | --- | --- | --- |
| Sc1 | +0.000 | -0.01 | +0.00 | -0.01 ± 0.03 | +0.15 | +0.01 |
| Sc2 | +0.000 | -0.03 | +0.00 | -0.03 ± <0.01 | +0.14 | -0.03 |
| Sc3 | -0.001 | -0.14 | +0.01 | -0.13 ± 0.06 | +0.15 | -0.18 |
| Sc4 | +0.000 | -0.03 | +0.00 | -0.03 ± 0.03 | +0.18 | +0.00 |
| Br1 | -0.011 | -0.66 | +0.01 | -0.64 ± 0.56 | -0.67 | -1.20 |
| Br2 | -0.015 | -0.83 | +0.03 | -0.80 ± 0.84 | -0.66 | -1.64 |
| Br3 | -0.011 | -0.76 | +0.01 | -0.74 ± 0.57 | -0.68 | -1.32 |
| Br4 | +0.000 | +0.00 | +0.00 | +0.00 ± <0.01 | +0.09 | +0.00 |
| Br5 | -0.017 | -0.73 | +0.03 | -0.70 ± 0.83 | -0.93 | -1.53 |
| Br6 | -0.024 | -0.87 | +0.04 | -0.83 ± 1.18 | +0.74 | -2.00 |
| Br7 | +0.000 | -0.04 | +0.00 | -0.04 ± 0.01 | +0.09 | -0.06 |
| Br8 | -0.001 | +0.11 | +0.00 | +0.11 ± 0.01 | +0.19 | +0.10 |
| Br9 | +0.000 | -0.01 | +0.00 | -0.01 ± <0.01 | +0.07 | -0.01 |
| Br10 | -0.024 | -0.85 | +0.04 | -0.81 ± 1.16 | +0.75 | -1.97 |
| Br11 | -0.017 | -0.73 | +0.03 | -0.70 ± 0.83 | -0.92 | -1.53 |
| Br12 | -0.011 | -0.55 | +0.01 | -0.53 ± 0.53 | -0.68 | -1.06 |
| Br13 | +0.000 | -0.03 | +0.00 | -0.03 ± 0.01 | +0.09 | -0.04 |
| Br14 | -0.011 | -0.60 | +0.01 | -0.59 ± 0.56 | -0.72 | -1.15 |
| Br15 | -0.001 | -0.07 | +0.00 | -0.07 ± 0.03 | +0.06 | -0.10 |
| Br16 | -0.018 | -0.88 | +0.03 | -0.85 ± 0.90 | -0.95 | -1.75 |
| Br17 | -0.013 | -0.50 | +0.03 | -0.48 ± 0.70 | -0.81 | -1.18 |
| Br18 | -0.001 | +0.10 | +0.00 | +0.10 ± 0.04 | +0.13 | +0.06 |
| Br19 | +0.000 | -0.03 | +0.00 | -0.03 ± 0.01 | +0.06 | -0.01 |
| Br20 | +0.000 | -0.03 | +0.00 | -0.03 ± 0.01 | +0.10 | -0.01 |
| Br21 | -0.013 | -0.52 | +0.03 | -0.49 ± 0.69 | -0.84 | -1.18 |
| Br22 | -0.018 | -0.83 | +0.03 | -0.80 ± 0.85 | -0.96 | -1.65 |
| Br23 | -0.016 | -1.15 | +0.03 | -1.12 ± 0.91 | -0.76 | -2.03 |
| Br24 | -0.001 | -0.08 | +0.00 | -0.08 ± 0.04 | +0.06 | -0.13 |
| Br25 | -0.011 | -0.60 | +0.01 | -0.59 ± 0.57 | -0.68 | -1.16 |
| Br26 | +0.000 | +0.00 | +0.00 | +0.00 ± <0.01 | +0.19 | +0.00 |
| Br27 | +0.000 | -0.08 | +0.00 | -0.08 ± <0.01 | +0.12 | -0.08 |
| Br28 | -0.014 | -0.59 | +0.03 | -0.56 ± 0.74 | -0.89 | -1.30 |
| Br29 | -0.013 | -0.70 | +0.03 | -0.67 ± 0.77 | -0.64 | -1.44 |
| Br30 | +0.000 | +0.11 | +0.00 | +0.11 ± <0.01 | +0.18 | +0.11 |
| Br31 | -0.012 | -1.76 | +0.01 | -1.75 ± 0.97 | +0.04 | -2.72 |
| Br32 | -0.011 | -0.45 | +0.01 | -0.43 ± 0.50 | -0.87 | -0.94 |
| Br33 | -0.017 | -0.71 | +0.03 | -0.69 ± 0.83 | -0.93 | -1.51 |
| Br34 | +0.000 | -0.03 | +0.00 | -0.03 ± 0.01 | +0.13 | -0.01 |
| Br35 | -0.014 | -0.73 | +0.03 | -0.70 ± 0.80 | -0.69 | -1.50 |
| Br36 | -0.011 | -0.59 | +0.01 | -0.57 ± 0.55 | -0.69 | -1.12 |
| Br37 | -0.001 | -0.08 | +0.00 | -0.08 ± 0.04 | +0.05 | -0.13 |
| Br38 | -0.001 | -0.14 | +0.00 | -0.14 ± 0.06 | -0.14 | -0.20 |
| Br39 | -0.013 | -0.56 | +0.03 | -0.53 ± 0.71 | -0.86 | -1.25 |
| Br40 | -0.013 | -0.69 | +0.03 | -0.66 ± 0.76 | -0.67 | -1.41 |
| Br41 | +0.000 | -0.03 | +0.00 | -0.03 ± <0.01 | -0.06 | -0.03 |
| Br42 | +0.000 | -0.03 | +0.00 | -0.03 ± 0.01 | +0.11 | -0.01 |
| Br43 | +0.000 | +0.00 | +0.00 | +0.00 ± <0.01 | +0.11 | +0.00 |
| Br44 | -0.017 | -0.80 | +0.03 | -0.77 ± 0.85 | -0.90 | -1.62 |
| Sn1 | +0.000 | -1.30 | -0.01 | -1.32 ± 0.31 | -0.15 | -1.01 |
| Sn2 | +0.000 | -1.39 | -0.01 | -1.40 ± 0.32 | +0.28 | -1.08 |
| Sn3 | +0.000 | -0.81 | +0.00 | -0.81 ± 0.17 | +0.18 | -0.64 |
| Sn4 | +0.000 | -1.04 | +0.00 | -1.04 ± 0.25 | +0.35 | -0.78 |

### GdHoScSnBr11, polymorph F1, ordering F1-1

Within 0.02 Å its space group is P-1, and its cell of 60 atoms has these vectors in Å, which fix x, y and z: a₁ = (6.7427, -0.0102, 0.0060); a₂ = (-1.9307, 15.3339, -0.0073); a₃ = (-2.5142, -1.3145, 17.9117). Each atom's number in VASP's tables for this cell (a supercell has its own), its site and its fractional coordinates are:

```
  1 Sc1   0.96768 0.33782 0.86196
  2 Sc2   0.72548 0.09476 0.86114
  3 Sc1   0.03233 0.66218 0.13804
  4 Sc2   0.27452 0.90524 0.13886
  5 Br1   0.83555 0.06841 0.72901
  6 Br2   0.33609 0.42673 0.90200
  7 Br3   0.42843 0.20322 0.27382
  8 Br4   0.14146 0.05349 0.09808
  9 Br5   0.32876 0.12191 0.63514
 10 Br6   0.48780 0.21723 0.46938
 11 Br7   0.36558 0.00052 0.81590
 12 Br8   0.14782 0.51210 0.18414
 13 Br9   0.61667 0.12116 0.99472
 14 Br10  0.77738 0.04419 0.53308
 15 Br11  0.93041 0.14039 0.35908
 16 Br12  0.06338 0.29716 0.72990
 17 Br13  0.08255 0.18932 0.90951
 18 Br14  0.65676 0.43290 0.27443
 19 Br15  0.39556 0.31342 0.08787
 20 Br16  0.56472 0.36034 0.64019
 21 Br17  0.72399 0.45716 0.46858
 22 Br18  0.60269 0.24472 0.82011
 23 Br19  0.89986 0.25335 0.17667
 24 Br20  0.87064 0.37905 0.99450
 25 Br21  0.00833 0.28208 0.53242
 26 Br22  0.16450 0.37730 0.36418
 27 Br14  0.34324 0.56710 0.72557
 28 Br4   0.85854 0.94651 0.90192
 29 Br12  0.93662 0.70284 0.27010
 30 Br2   0.66391 0.57327 0.09800
 31 Br22  0.83550 0.62270 0.63582
 32 Br21  0.99167 0.71792 0.46758
 33 Br8   0.85218 0.48790 0.81586
 34 Br7   0.63442 0.99948 0.18410
 35 Br20  0.12936 0.62095 0.00550
 36 Br17  0.27601 0.54284 0.53142
 37 Br16  0.43528 0.63966 0.35981
 38 Br3   0.57157 0.79678 0.72618
 39 Br15  0.60444 0.68658 0.91213
 40 Br1   0.16445 0.93159 0.27099
 41 Br13  0.91746 0.81068 0.09049
 42 Br11  0.06959 0.85961 0.64092
 43 Br10  0.22262 0.95581 0.46692
 44 Br19  0.10014 0.74665 0.82333
 45 Br18  0.39731 0.75528 0.17989
 46 Br9   0.38332 0.87884 0.00528
 47 Br6   0.51220 0.78277 0.53062
 48 Br5   0.67124 0.87809 0.36486
 49 Sn1   0.55936 0.04931 0.38649
 50 Sn2   0.93979 0.45042 0.61448
 51 Sn2   0.06021 0.54957 0.38552
 52 Sn1   0.44064 0.95069 0.61351
 53 Gd1   0.72090 0.20043 0.62095
 54 Gd2   0.77281 0.29995 0.38115
 55 Gd2   0.22719 0.70005 0.61885
 56 Gd1   0.27910 0.79957 0.37905
 57 Ho1   0.51657 0.15664 0.13451
 58 Ho2   0.77239 0.41132 0.13558
 59 Ho1   0.48343 0.84336 0.86549
 60 Ho2   0.22761 0.58868 0.86442
```

| Site | Atoms in the cell | Neighbours (within 1.2 times either atom's nearest, as they are or scaled by covalent radii, with no atom but hydrogen between; a cation among anions lists only those) |
| --- | --- | --- |
| Sc1 | 2 | 6 Br at 2.63–2.68 Å |
| Sc2 | 2 | 6 Br at 2.63–2.67 Å |
| Br1 | 2 | 1 Sc at 2.63 Å; 1 Gd at 3.00 Å |
| Br2 | 2 | 1 Sc at 2.67 Å; 1 Ho at 2.79 Å |
| Br3 | 2 | 1 Ho at 2.75 Å; 1 Gd at 3.00 Å; 1 Sn at 3.34 Å |
| Br4 | 2 | 1 Sc at 2.67 Å; 1 Ho at 2.79 Å |
| Br5 | 2 | 1 Gd at 2.82 Å; 1 Sn at 2.86 Å |
| Br6 | 2 | 2 Gd at 2.89–3.01 Å; 1 Sn at 3.05 Å |
| Br7 | 2 | 1 Sc at 2.67 Å; 1 Ho at 2.81 Å |
| Br8 | 2 | 1 Sc at 2.68 Å; 1 Ho at 2.80 Å |
| Br9 | 2 | 1 Sc at 2.65 Å; 1 Ho at 2.76 Å |
| Br10 | 2 | 2 Sn at 2.87–3.11 Å; 1 Gd at 2.91 Å |
| Br11 | 2 | 1 Sn at 2.83 Å; 1 Gd at 2.84 Å |
| Br12 | 2 | 1 Sc at 2.63 Å; 1 Gd at 3.00 Å; 1 Sn at 3.35 Å |
| Br13 | 2 | 2 Sc at 2.66 Å |
| Br14 | 2 | 1 Ho at 2.75 Å; 1 Gd at 3.00 Å; 1 Sn at 3.40 Å |
| Br15 | 2 | 2 Ho at 2.79 Å |
| Br16 | 2 | 1 Gd at 2.83 Å; 1 Sn at 2.84 Å |
| Br17 | 2 | 2 Sn at 2.85–3.13 Å; 1 Gd at 2.91 Å |
| Br18 | 2 | 2 Sc at 2.67–2.68 Å |
| Br19 | 2 | 2 Ho at 2.79–2.80 Å |
| Br20 | 2 | 1 Sc at 2.64 Å; 1 Ho at 2.76 Å |
| Br21 | 2 | 2 Gd at 2.90–3.02 Å; 1 Sn at 3.04 Å |
| Br22 | 2 | 1 Gd at 2.82 Å; 1 Sn at 2.86 Å |
| Sn1 | 2 | 6 Br at 2.83–3.34 Å |
| Sn2 | 2 | 7 Br at 2.84–3.40 Å |
| Gd1 | 2 | 7 Br at 2.82–3.01 Å |
| Gd2 | 2 | 7 Br at 2.82–3.02 Å |
| Ho1 | 2 | 6 Br at 2.75–2.81 Å |
| Ho2 | 2 | 6 Br at 2.75–2.80 Å |

The main run is in r²SCAN+U, on a 4×2×2 mesh of k-points. Its settings, its last cycles and its gradients are:

```
ENCUT = 600
LASPH = True
EDIFF = 1.2e-05
ISMEAR = 0
SIGMA = 0.03
ISPIN = 2
LDAU = True
LDAUL = -1 -1 -1 3 -1
LDAUU = 0.0 0.0 0.0 5.2 0.0
METAGGA = R2SCAN
LEFG = True
LHYPERFINE = True
NGYROMAG = 1 1 1 1 1

       N       E                     dE             d eps       ncg     rms          rms(c)
DAV:  30    -0.113967514237E+04   -0.19738E-04   -0.19684E-04 20445   0.418E-02    0.836E-03
DAV:  31    -0.113967515570E+04   -0.13325E-04   -0.13037E-04 18675   0.351E-02    0.745E-03
DAV:  32    -0.113967516406E+04   -0.83595E-05   -0.82240E-05 16980   0.293E-02
   1 F= -.11396752E+04 E0= -.11396752E+04  d E =-.987850E-21  mag=    28.0000

Electric field gradients (V/A^2)
---------------------------------------------------------------------
 ion       V_xx      V_yy      V_zz      V_xy      V_xz      V_yz
---------------------------------------------------------------------
   1       5.275    -4.013    -1.262    -1.247     2.894    -1.411
   2       2.437    -2.745     0.309    -4.053     1.608    -0.322
   3       5.275    -4.013    -1.262    -1.247     2.894    -1.411
   4       2.437    -2.745     0.309    -4.053     1.608    -0.322
   5     -70.841   -38.347   109.188   -22.556   -37.160   -45.152
   6      29.356    75.416  -104.772    45.738    60.188    -6.037
   7     -33.686   -50.405    84.092    25.855    21.320    52.700
   8       6.872    99.857  -106.730     5.988    52.828   -30.068
   9      44.243   112.937  -157.181   -21.536   -39.917    40.629
  10     -45.146    -2.515    47.661    -5.334   -39.054    -7.837
  11      14.476    70.494   -84.970    41.059    58.136   -10.424
  12      -6.967    91.950   -84.983    11.448    49.949   -26.819
  13     -47.685  -104.836   152.521   -18.044  -111.597    25.556
  14     -51.129   -54.217   105.346     4.455    25.043    23.999
  15      94.518    64.684  -159.201    46.915   -73.024    -7.525
  16     -40.382   -68.344   108.726    20.587    -2.283    54.355
  17      13.632    97.264  -110.896    27.413    81.366   -26.349
  18     -62.354   -20.395    82.750   -19.912   -19.259   -58.812
  19      15.805    86.190  -101.994    22.283    63.553   -18.901
  20     101.675    64.709  -166.385    47.122   -69.164   -10.047
  21     -55.062   -50.939   106.001     3.869    27.032    20.511
  22      15.123    82.160   -97.283    24.498    56.568   -16.066
  23      14.626    70.468   -85.094    19.390    41.300   -10.557
  24     -50.879  -102.474   153.352   -20.269  -106.572    42.499
  25     -45.966    -5.433    51.399    -5.051   -38.213    -8.491
  26      38.255   114.282  -152.537   -17.622   -40.393    35.416
  27     -62.354   -20.395    82.750   -19.912   -19.259   -58.812
  28       6.872    99.857  -106.730     5.988    52.828   -30.068
  29     -40.382   -68.344   108.726    20.587    -2.283    54.355
  30      29.356    75.416  -104.772    45.738    60.188    -6.037
  31      38.255   114.282  -152.537   -17.622   -40.393    35.416
  32     -45.966    -5.433    51.399    -5.051   -38.213    -8.491
  33      -6.967    91.950   -84.983    11.448    49.949   -26.819
  34      14.476    70.494   -84.970    41.059    58.136   -10.424
  35     -50.879  -102.474   153.352   -20.269  -106.572    42.499
  36     -55.062   -50.939   106.001     3.869    27.032    20.511
  37     101.675    64.709  -166.385    47.122   -69.164   -10.047
  38     -33.686   -50.405    84.092    25.855    21.320    52.700
  39      15.805    86.190  -101.994    22.283    63.553   -18.901
  40     -70.841   -38.347   109.188   -22.556   -37.160   -45.152
  41      13.632    97.264  -110.896    27.413    81.366   -26.349
  42      94.518    64.684  -159.201    46.915   -73.024    -7.525
  43     -51.129   -54.217   105.346     4.455    25.043    23.999
  44      14.626    70.468   -85.094    19.390    41.300   -10.557
  45      15.123    82.160   -97.283    24.498    56.568   -16.066
  46     -47.685  -104.836   152.521   -18.044  -111.597    25.556
  47     -45.146    -2.515    47.661    -5.334   -39.054    -7.837
  48      44.243   112.937  -157.181   -21.536   -39.917    40.629
  49     -27.184   -14.237    41.421    -4.351   -15.481     0.566
  50     -22.091   -14.762    36.853     0.733   -21.820    -0.590
  51     -22.091   -14.762    36.853     0.733   -21.820    -0.590
  52     -27.184   -14.237    41.421    -4.351   -15.481     0.566
  53     -12.240   -58.806    71.046   -22.499    12.492    -1.445
  54     -12.415   -59.525    71.941   -25.117    16.292    -3.378
  55     -12.415   -59.525    71.941   -25.117    16.292    -3.378
  56     -12.240   -58.806    71.046   -22.499    12.492    -1.445
  57      24.894   -22.440    -2.454   -15.100    13.637    -5.276
  58      22.276   -23.640     1.365   -18.128    11.209    -1.275
  59      24.894   -22.440    -2.454   -15.100    13.637    -5.276
  60      22.276   -23.640     1.365   -18.128    11.209    -1.275
```

For an error bar it is repeated in LAK+U, on a 4×2×2 mesh of k-points. Its settings, its last cycles and its gradients are:

```
ENCUT = 600
LASPH = True
EDIFF = 1.2e-05
ISMEAR = 0
SIGMA = 0.03
ISPIN = 2
LDAU = True
LDAUL = -1 -1 -1 3 -1
LDAUU = 0.0 0.0 0.0 5.2 0.0
METAGGA = LAK
LEFG = True
LHYPERFINE = True
NGYROMAG = 1 1 1 1 1

       N       E                     dE             d eps       ncg     rms          rms(c)
DAV:  33     0.112142167386E+04   -0.16734E-04   -0.20650E-04 22260   0.419E-02    0.494E-02
DAV:  34     0.112142165676E+04   -0.17097E-04   -0.15317E-04 20565   0.390E-02    0.703E-02
DAV:  35     0.112142164663E+04   -0.10130E-04   -0.10323E-04 18165   0.315E-02
   1 F= 0.11214216E+04 E0= 0.11214216E+04  d E =-.164798E-18  mag=    28.0000

Electric field gradients (V/A^2)
---------------------------------------------------------------------
 ion       V_xx      V_yy      V_zz      V_xy      V_xz      V_yz
---------------------------------------------------------------------
   1       5.334    -3.920    -1.414    -1.177     3.101    -1.494
   2       2.401    -2.610     0.210    -4.034     1.716    -0.365
   3       5.334    -3.920    -1.414    -1.177     3.101    -1.494
   4       2.401    -2.610     0.210    -4.034     1.716    -0.365
   5     -68.601   -36.713   105.314   -25.731   -41.322   -46.587
   6      27.055    74.919  -101.973    46.742    57.992    -5.235
   7     -29.179   -51.840    81.019    27.274    18.636    56.427
   8       4.615    99.313  -103.928     6.762    50.637   -29.490
   9      42.987   106.724  -149.712   -17.276   -38.048    39.754
  10     -41.410    -4.249    45.659    -1.098   -36.851   -12.886
  11      14.500    71.933   -86.433    41.832    56.911   -10.407
  12      -7.199    93.832   -86.633    11.886    48.767   -26.302
  13     -44.139  -101.076   145.215   -17.809  -105.497    23.629
  14     -52.379   -49.011   101.390    -0.126    27.387    27.046
  15      89.973    64.019  -153.992    42.956   -69.951    -7.805
  16     -35.765   -69.543   105.308    21.764    -4.809    58.160
  17      12.879    96.826  -109.704    27.369    78.522   -25.744
  18     -60.281   -18.943    79.223   -23.113   -23.464   -60.026
  19      13.927    87.256  -101.182    23.020    60.433   -17.725
  20      97.094    64.199  -161.293    43.169   -66.515   -10.515
  21     -56.043   -45.720   101.764    -0.323    29.618    23.839
  22      14.035    83.636   -97.671    25.621    55.887   -15.873
  23      12.542    72.308   -84.850    20.595    40.226   -10.050
  24     -47.894   -98.288   146.181   -20.065  -100.707    40.688
  25     -42.365    -7.370    49.736    -0.869   -36.218   -13.385
  26      36.919   107.680  -144.600   -13.483   -38.112    34.258
  27     -60.281   -18.943    79.223   -23.113   -23.464   -60.026
  28       4.615    99.313  -103.928     6.762    50.637   -29.490
  29     -35.765   -69.543   105.308    21.764    -4.809    58.160
  30      27.055    74.919  -101.973    46.742    57.992    -5.235
  31      36.919   107.680  -144.600   -13.483   -38.112    34.258
  32     -42.365    -7.370    49.736    -0.869   -36.218   -13.385
  33      -7.199    93.832   -86.633    11.886    48.767   -26.302
  34      14.500    71.933   -86.433    41.832    56.911   -10.407
  35     -47.894   -98.288   146.181   -20.065  -100.707    40.688
  36     -56.043   -45.720   101.764    -0.323    29.618    23.839
  37      97.094    64.199  -161.293    43.169   -66.515   -10.515
  38     -29.179   -51.840    81.019    27.274    18.636    56.427
  39      13.927    87.256  -101.182    23.020    60.433   -17.725
  40     -68.601   -36.713   105.314   -25.731   -41.322   -46.587
  41      12.879    96.826  -109.704    27.369    78.522   -25.744
  42      89.973    64.019  -153.992    42.956   -69.951    -7.805
  43     -52.379   -49.011   101.390    -0.126    27.387    27.046
  44      12.542    72.308   -84.850    20.595    40.226   -10.050
  45      14.035    83.636   -97.671    25.621    55.887   -15.873
  46     -44.139  -101.076   145.215   -17.809  -105.497    23.629
  47     -41.410    -4.249    45.659    -1.098   -36.851   -12.886
  48      42.987   106.724  -149.712   -17.276   -38.048    39.754
  49     -28.428   -11.591    40.019    -3.951   -17.035     0.892
  50     -23.200   -12.157    35.357     1.154   -23.322    -0.313
  51     -23.200   -12.157    35.357     1.154   -23.322    -0.313
  52     -28.428   -11.591    40.019    -3.951   -17.035     0.892
  53     -17.084   -66.049    83.133   -24.506    14.340    -1.404
  54     -17.181   -66.625    83.806   -27.553    18.928    -3.683
  55     -17.181   -66.625    83.806   -27.553    18.928    -3.683
  56     -17.084   -66.049    83.133   -24.506    14.340    -1.404
  57      27.037   -23.561    -3.476   -16.697    16.046    -5.614
  58      24.415   -25.806     1.391   -19.319    12.675    -2.109
  59      27.037   -23.561    -3.476   -16.697    16.046    -5.614
  60      24.415   -25.806     1.391   -19.319    12.675    -2.109
```

In r²SCAN, every nucleus was given a gyromagnetic ratio of 1 MHz/T, so a coupling in MHz, times half of the cell's moment of 28.000 μB, is a field in tesla.

```
Fermi contact (isotropic) hyperfine coupling parameter (MHz)
 -------------------------------------------------------------
  ion      A_pw      A_1PS     A_1AE     A_1c      A_tot
 -------------------------------------------------------------
   1      -0.000    -0.000    -0.000     0.000    -0.000
   2      -0.000    -0.000     0.000     0.000     0.000
   3      -0.000    -0.000    -0.000     0.000    -0.000
   4      -0.000    -0.000     0.000     0.000     0.000
   5       0.002     0.002    -0.041     0.001    -0.041
   6       0.000     0.000    -0.005     0.000    -0.005
   7       0.002     0.002    -0.050     0.001    -0.050
   8       0.000     0.000    -0.005     0.000    -0.005
   9       0.003     0.003    -0.061     0.002    -0.062
  10       0.004     0.004    -0.060     0.003    -0.060
  11       0.000     0.000    -0.001     0.000    -0.001
  12       0.000     0.000    -0.002     0.000    -0.002
  13       0.000     0.000    -0.000     0.000    -0.000
  14       0.002     0.002    -0.042     0.002    -0.042
  15       0.003     0.003    -0.052     0.002    -0.052
  16       0.002     0.002    -0.046     0.001    -0.046
  17       0.000     0.000    -0.000     0.000    -0.000
  18       0.002     0.002    -0.045     0.001    -0.045
  19       0.000     0.000    -0.000     0.000    -0.000
  20       0.003     0.003    -0.053     0.002    -0.053
  21       0.002     0.002    -0.042     0.002    -0.042
  22       0.000     0.000     0.009     0.000     0.009
  23       0.000     0.000     0.007     0.000     0.007
  24       0.000     0.000    -0.000     0.000    -0.000
  25       0.004     0.004    -0.059     0.003    -0.059
  26       0.003     0.003    -0.060     0.002    -0.060
  27       0.002     0.002    -0.045     0.001    -0.045
  28       0.000     0.000    -0.005     0.000    -0.005
  29       0.002     0.002    -0.046     0.001    -0.046
  30       0.000     0.000    -0.005     0.000    -0.005
  31       0.003     0.003    -0.060     0.002    -0.060
  32       0.004     0.004    -0.059     0.003    -0.059
  33       0.000     0.000    -0.002     0.000    -0.002
  34       0.000     0.000    -0.001     0.000    -0.001
  35       0.000     0.000    -0.000     0.000    -0.000
  36       0.002     0.002    -0.042     0.002    -0.042
  37       0.003     0.003    -0.053     0.002    -0.053
  38       0.002     0.002    -0.050     0.001    -0.050
  39       0.000     0.000    -0.000     0.000    -0.000
  40       0.002     0.002    -0.041     0.001    -0.041
  41       0.000     0.000    -0.000     0.000    -0.000
  42       0.003     0.003    -0.052     0.002    -0.052
  43       0.002     0.002    -0.042     0.002    -0.042
  44       0.000     0.000     0.007     0.000     0.007
  45       0.000     0.000     0.009     0.000     0.009
  46       0.000     0.000    -0.000     0.000    -0.000
  47       0.004     0.004    -0.060     0.003    -0.060
  48       0.003     0.003    -0.061     0.002    -0.062
  49      -0.000    -0.000    -0.092    -0.001    -0.092
  50      -0.000    -0.000    -0.095    -0.001    -0.095
  51      -0.000    -0.000    -0.095    -0.001    -0.095
  52      -0.000    -0.000    -0.092    -0.001    -0.092
  53       8.862     8.866    42.864   -26.178    42.861
  54       8.862     8.866    42.859   -26.178    42.855
  55       8.862     8.866    42.859   -26.178    42.855
  56       8.862     8.866    42.864   -26.178    42.861
  57      -0.000    -0.000    -0.006     0.000    -0.006
  58      -0.000    -0.000    -0.003     0.000    -0.003
  59      -0.000    -0.000    -0.006     0.000    -0.006
  60      -0.000    -0.000    -0.003     0.000    -0.003

Dipolar hyperfine coupling parameters (MHz)
 ---------------------------------------------------------------------
  ion      A_xx      A_yy      A_zz      A_xy      A_xz      A_yz
 ---------------------------------------------------------------------
   1      -0.006    -0.004     0.010     0.001     0.002     0.003
   2      -0.006    -0.004     0.010     0.001    -0.000    -0.004
   3      -0.006    -0.004     0.010     0.001     0.002     0.003
   4      -0.006    -0.004     0.010     0.001    -0.000    -0.004
   5       0.016    -0.019     0.003     0.018    -0.012     0.033
   6      -0.001    -0.001     0.002    -0.000     0.001    -0.000
   7      -0.009     0.007     0.002    -0.025    -0.029    -0.019
   8      -0.001    -0.001     0.002    -0.000     0.001     0.000
   9      -0.033     0.013     0.020    -0.043     0.018     0.002
  10      -0.002     0.031    -0.029    -0.024     0.006     0.030
  11      -0.004     0.001     0.003     0.001    -0.001    -0.000
  12      -0.004     0.001     0.003     0.001    -0.001     0.000
  13      -0.004    -0.004     0.008     0.000    -0.000     0.000
  14       0.013    -0.021     0.008     0.026     0.018    -0.033
  15       0.014    -0.040     0.027     0.042     0.013    -0.014
  16      -0.009     0.007     0.002    -0.024    -0.030    -0.019
  17      -0.004    -0.005     0.009    -0.000     0.001    -0.001
  18       0.015    -0.019     0.003     0.018    -0.011     0.032
  19      -0.004    -0.005     0.009    -0.000     0.001    -0.000
  20       0.013    -0.042     0.028     0.042     0.012    -0.014
  21       0.014    -0.023     0.009     0.025     0.018    -0.033
  22      -0.004    -0.008     0.012    -0.000    -0.004     0.001
  23      -0.005    -0.008     0.013    -0.000    -0.005     0.002
  24      -0.004    -0.004     0.008     0.000    -0.000     0.000
  25      -0.002     0.031    -0.029    -0.023     0.006     0.031
  26      -0.032     0.013     0.018    -0.042     0.020     0.002
  27       0.015    -0.019     0.003     0.018    -0.011     0.032
  28      -0.001    -0.001     0.002    -0.000     0.001     0.000
  29      -0.009     0.007     0.002    -0.024    -0.030    -0.019
  30      -0.001    -0.001     0.002    -0.000     0.001    -0.000
  31      -0.032     0.013     0.018    -0.042     0.020     0.002
  32      -0.002     0.031    -0.029    -0.023     0.006     0.031
  33      -0.004     0.001     0.003     0.001    -0.001     0.000
  34      -0.004     0.001     0.003     0.001    -0.001    -0.000
  35      -0.004    -0.004     0.008     0.000    -0.000     0.000
  36       0.014    -0.023     0.009     0.025     0.018    -0.033
  37       0.013    -0.042     0.028     0.042     0.012    -0.014
  38      -0.009     0.007     0.002    -0.025    -0.029    -0.019
  39      -0.004    -0.005     0.009    -0.000     0.001    -0.000
  40       0.016    -0.019     0.003     0.018    -0.012     0.033
  41      -0.004    -0.005     0.009    -0.000     0.001    -0.001
  42       0.014    -0.040     0.027     0.042     0.013    -0.014
  43       0.013    -0.021     0.008     0.026     0.018    -0.033
  44      -0.005    -0.008     0.013    -0.000    -0.005     0.002
  45      -0.004    -0.008     0.012    -0.000    -0.004     0.001
  46      -0.004    -0.004     0.008     0.000    -0.000     0.000
  47      -0.002     0.031    -0.029    -0.024     0.006     0.030
  48      -0.033     0.013     0.020    -0.043     0.018     0.002
  49      -0.008     0.020    -0.012     0.008    -0.001     0.006
  50      -0.008     0.020    -0.012     0.008    -0.001     0.006
  51      -0.008     0.020    -0.012     0.008    -0.001     0.006
  52      -0.008     0.020    -0.012     0.008    -0.001     0.006
  53       0.002     0.010    -0.012     0.005    -0.005    -0.004
  54       0.002     0.010    -0.012     0.006    -0.005    -0.004
  55       0.002     0.010    -0.012     0.006    -0.005    -0.004
  56       0.002     0.010    -0.012     0.005    -0.005    -0.004
  57      -0.006    -0.003     0.009     0.001     0.002     0.003
  58      -0.006    -0.003     0.009     0.001     0.000    -0.004
  59      -0.006    -0.003     0.009     0.001     0.002     0.003
  60      -0.006    -0.003     0.009     0.001     0.000    -0.004
```

In LAK, every nucleus was given a gyromagnetic ratio of 1 MHz/T, so a coupling in MHz, times half of the cell's moment of 28.000 μB, is a field in tesla.

```
Fermi contact (isotropic) hyperfine coupling parameter (MHz)
 -------------------------------------------------------------
  ion      A_pw      A_1PS     A_1AE     A_1c      A_tot
 -------------------------------------------------------------
   1      -0.000    -0.000    -0.001     0.000    -0.001
   2      -0.000    -0.000    -0.000     0.000    -0.000
   3      -0.000    -0.000    -0.001     0.000    -0.001
   4      -0.000    -0.000    -0.000     0.000    -0.000
   5       0.002     0.002    -0.083     0.001    -0.083
   6       0.000     0.000    -0.007     0.000    -0.007
   7       0.002     0.002    -0.090     0.001    -0.090
   8       0.000     0.000    -0.007     0.000    -0.007
   9       0.003     0.003    -0.124     0.002    -0.124
  10       0.004     0.004    -0.142     0.002    -0.142
  11       0.000     0.000    -0.002     0.000    -0.002
  12       0.000     0.000    -0.001     0.000    -0.001
  13       0.000     0.000    -0.001     0.000    -0.001
  14       0.002     0.002    -0.094     0.001    -0.094
  15       0.003     0.003    -0.111     0.002    -0.111
  16       0.002     0.002    -0.086     0.001    -0.086
  17       0.000     0.000    -0.000     0.000    -0.000
  18       0.002     0.002    -0.086     0.001    -0.086
  19       0.000     0.000    -0.000     0.000    -0.000
  20       0.003     0.003    -0.113     0.002    -0.113
  21       0.002     0.002    -0.094     0.001    -0.094
  22       0.000     0.000     0.008     0.000     0.008
  23       0.000     0.000     0.007     0.000     0.007
  24       0.000     0.000    -0.001     0.000    -0.001
  25       0.004     0.004    -0.141     0.002    -0.141
  26       0.003     0.003    -0.123     0.002    -0.123
  27       0.002     0.002    -0.086     0.001    -0.086
  28       0.000     0.000    -0.007     0.000    -0.007
  29       0.002     0.002    -0.086     0.001    -0.086
  30       0.000     0.000    -0.007     0.000    -0.007
  31       0.003     0.003    -0.123     0.002    -0.123
  32       0.004     0.004    -0.141     0.002    -0.141
  33       0.000     0.000    -0.001     0.000    -0.001
  34       0.000     0.000    -0.002     0.000    -0.002
  35       0.000     0.000    -0.001     0.000    -0.001
  36       0.002     0.002    -0.094     0.001    -0.094
  37       0.003     0.003    -0.113     0.002    -0.113
  38       0.002     0.002    -0.090     0.001    -0.090
  39       0.000     0.000    -0.000     0.000    -0.000
  40       0.002     0.002    -0.083     0.001    -0.083
  41       0.000     0.000    -0.000     0.000    -0.000
  42       0.003     0.003    -0.111     0.002    -0.111
  43       0.002     0.002    -0.094     0.001    -0.094
  44       0.000     0.000     0.007     0.000     0.007
  45       0.000     0.000     0.008     0.000     0.008
  46       0.000     0.000    -0.001     0.000    -0.001
  47       0.004     0.004    -0.142     0.002    -0.142
  48       0.003     0.003    -0.124     0.002    -0.124
  49      -0.000    -0.000    -0.073    -0.000    -0.073
  50      -0.000    -0.000    -0.075    -0.000    -0.075
  51      -0.000    -0.000    -0.075    -0.000    -0.075
  52      -0.000    -0.000    -0.073    -0.000    -0.073
  53       8.810     8.818    65.773   -23.356    65.765
  54       8.810     8.818    65.773   -23.218    65.766
  55       8.810     8.818    65.773   -23.218    65.766
  56       8.810     8.818    65.773   -23.356    65.765
  57      -0.000    -0.000    -0.005     0.000    -0.005
  58      -0.000    -0.000    -0.003     0.000    -0.003
  59      -0.000    -0.000    -0.005     0.000    -0.005
  60      -0.000    -0.000    -0.003     0.000    -0.003

Dipolar hyperfine coupling parameters (MHz)
 ---------------------------------------------------------------------
  ion      A_xx      A_yy      A_zz      A_xy      A_xz      A_yz
 ---------------------------------------------------------------------
   1      -0.006    -0.004     0.010     0.001     0.002     0.003
   2      -0.006    -0.004     0.010     0.001    -0.000    -0.004
   3      -0.006    -0.004     0.010     0.001     0.002     0.003
   4      -0.006    -0.004     0.010     0.001    -0.000    -0.004
   5       0.016    -0.018     0.003     0.016    -0.010     0.030
   6      -0.001    -0.001     0.002    -0.000     0.001    -0.000
   7      -0.007     0.005     0.002    -0.024    -0.026    -0.017
   8      -0.001    -0.001     0.002    -0.000     0.001     0.000
   9      -0.029     0.012     0.017    -0.039     0.012     0.000
  10       0.003     0.025    -0.029    -0.023     0.009     0.028
  11      -0.004     0.000     0.003     0.001    -0.001    -0.000
  12      -0.004     0.001     0.004     0.001    -0.001     0.001
  13      -0.004    -0.004     0.008     0.000    -0.000     0.000
  14       0.014    -0.018     0.003     0.022     0.015    -0.031
  15       0.012    -0.037     0.025     0.038     0.009    -0.010
  16      -0.007     0.005     0.002    -0.023    -0.026    -0.018
  17      -0.004    -0.005     0.009    -0.000     0.001    -0.001
  18       0.015    -0.019     0.003     0.016    -0.009     0.029
  19      -0.004    -0.005     0.009    -0.000     0.001    -0.000
  20       0.012    -0.038     0.026     0.038     0.008    -0.009
  21       0.015    -0.019     0.004     0.022     0.015    -0.031
  22      -0.005    -0.008     0.013    -0.000    -0.005     0.002
  23      -0.005    -0.009     0.014    -0.000    -0.005     0.002
  24      -0.004    -0.004     0.008     0.000    -0.000     0.000
  25       0.003     0.026    -0.029    -0.022     0.009     0.028
  26      -0.028     0.012     0.016    -0.039     0.014     0.001
  27       0.015    -0.019     0.003     0.016    -0.009     0.029
  28      -0.001    -0.001     0.002    -0.000     0.001     0.000
  29      -0.007     0.005     0.002    -0.023    -0.026    -0.018
  30      -0.001    -0.001     0.002    -0.000     0.001    -0.000
  31      -0.028     0.012     0.016    -0.039     0.014     0.001
  32       0.003     0.026    -0.029    -0.022     0.009     0.028
  33      -0.004     0.001     0.004     0.001    -0.001     0.001
  34      -0.004     0.000     0.003     0.001    -0.001    -0.000
  35      -0.004    -0.004     0.008     0.000    -0.000     0.000
  36       0.015    -0.019     0.004     0.022     0.015    -0.031
  37       0.012    -0.038     0.026     0.038     0.008    -0.009
  38      -0.007     0.005     0.002    -0.024    -0.026    -0.017
  39      -0.004    -0.005     0.009    -0.000     0.001    -0.000
  40       0.016    -0.018     0.003     0.016    -0.010     0.030
  41      -0.004    -0.005     0.009    -0.000     0.001    -0.001
  42       0.012    -0.037     0.025     0.038     0.009    -0.010
  43       0.014    -0.018     0.003     0.022     0.015    -0.031
  44      -0.005    -0.009     0.014    -0.000    -0.005     0.002
  45      -0.005    -0.008     0.013    -0.000    -0.005     0.002
  46      -0.004    -0.004     0.008     0.000    -0.000     0.000
  47       0.003     0.025    -0.029    -0.023     0.009     0.028
  48      -0.029     0.012     0.017    -0.039     0.012     0.000
  49      -0.008     0.021    -0.012     0.008    -0.001     0.006
  50      -0.008     0.021    -0.012     0.008    -0.001     0.006
  51      -0.008     0.021    -0.012     0.008    -0.001     0.006
  52      -0.008     0.021    -0.012     0.008    -0.001     0.006
  53       0.002     0.008    -0.010     0.004    -0.006    -0.003
  54       0.002     0.008    -0.010     0.004    -0.007    -0.003
  55       0.002     0.008    -0.010     0.004    -0.007    -0.003
  56       0.002     0.008    -0.010     0.004    -0.006    -0.003
  57      -0.006    -0.003     0.009     0.001     0.002     0.003
  58      -0.006    -0.003     0.009     0.001     0.000    -0.004
  59      -0.006    -0.003     0.009     0.001     0.002     0.003
  60      -0.006    -0.003     0.009     0.001     0.000    -0.004
```

At Br20, atom 24 of the table, the tensor's principal values are -96.08, -109.93 and 206.01 V/Å². As 1 V/Å² is 10²⁰ V/m², Vzz = 20.601×10²¹ V/m², and η = |-9.608 − (-10.993)|/20.601 = 0.07. Its coupling is C_Q = eQVzz/h = 0.02418 × (308.7) × (20.601) = 153.772 MHz. At Sn1 the Mössbauer line splits by (e|QVzz|/2)√(1 + η²/3) c/Eγ = (132×10⁻³¹ × 4.479×10²¹/2) × 1.027 × c/(23.87×10³) = 0.38 mm/s.

| Site | Atoms | Vzz (10²¹ V/m²) | η |
| --- | --- | --- | --- |
| Sc1 | 2 | +0.663 ± 0.016 | 0.39 ± 0.03 |
| Sc2 | 2 | +0.516 ± 0.005 | 0.94 ± 0.06 |
| Br1 | 2 | +12.650 ± 0.168 | 0.53 ± 0.07 |
| Br2 | 2 | -13.028 ± 0.363 | 0.65 ± 0.04 |
| Br3 | 2 | +10.812 ± 0.098 | 0.42 ± 0.08 |
| Br4 | 2 | -13.144 ± 0.361 | 0.59 ± 0.03 |
| Br5 | 2 | -16.942 ± 0.764 | 0.51 ± 0.03 |
| Br6 | 2 | +6.238 ± 0.112 | 0.94 ± 0.13 |
| Br7 | 2 | -11.571 ± 0.026 | 0.63 ± 0.02 |
| Br8 | 2 | -11.348 ± 0.034 | 0.69 ± 0.03 |
| Br9 | 2 | +20.537 ± 1.027 | 0.08 ± 0.02 |
| Br10 | 2 | +11.282 ± 0.225 | 0.03 ± 0.06 |
| Br11 | 2 | -17.882 ± 0.614 | 0.60 ± 0.03 |
| Br12 | 2 | +12.415 ± 0.125 | 0.48 ± 0.07 |
| Br13 | 2 | -15.615 ± 0.317 | 0.35 ± 0.02 |
| Br14 | 2 | +10.992 ± 0.145 | 0.50 ± 0.09 |
| Br15 | 2 | -13.290 ± 0.284 | 0.39 ± 0.05 |
| Br16 | 2 | -18.319 ± 0.578 | 0.60 ± 0.03 |
| Br17 | 2 | +11.307 ± 0.243 | 0.05 ± 0.08 |
| Br18 | 2 | -12.370 ± 0.004 | 0.46 ± 0.03 |
| Br19 | 2 | -10.158 ± 0.068 | 0.51 ± 0.05 |
| Br20 | 2 | +20.601 ± 1.004 | 0.07 ± 0.01 |
| Br21 | 2 | +6.518 ± 0.078 | 0.85 ± 0.12 |
| Br22 | 2 | -16.427 ± 0.834 | 0.52 ± 0.03 |
| Sn1 | 2 | +4.479 ± 0.071 | 0.41 ± 0.09 |
| Sn2 | 2 | +4.406 ± 0.054 | 0.33 ± 0.11 |

| Site | Nucleus | C_Q (MHz) | Lines with no applied or hyperfine field (MHz) |
| --- | --- | --- | --- |
| Sc1 | ⁴⁵Sc | -3.53 ± 0.09 | 0.36, 0.48, 0.74 |
| Sc2 | ⁴⁵Sc | -2.75 ± 0.02 | 0.50, 0.37, 0.53 |
| Br1 | ⁷⁹Br | +94.4 ± 1.3 | 49.4 |
| Br2 | ⁷⁹Br | -97.2 ± 2.7 | 51.9 |
| Br3 | ⁷⁹Br | +80.7 ± 0.7 | 41.5 |
| Br4 | ⁷⁹Br | -98.1 ± 2.7 | 51.8 |
| Br5 | ⁷⁹Br | -126.5 ± 5.7 | 65.9 |
| Br6 | ⁷⁹Br | +46.6 ± 0.8 | 26.5 |
| Br7 | ⁷⁹Br | -86.4 ± 0.2 | 46.0 |
| Br8 | ⁷⁹Br | -84.7 ± 0.3 | 45.6 |
| Br9 | ⁷⁹Br | +153.3 ± 7.7 | 76.7 |
| Br10 | ⁷⁹Br | +84.2 ± 1.7 | 42.1 |
| Br11 | ⁷⁹Br | -133.5 ± 4.6 | 70.6 |
| Br12 | ⁷⁹Br | +92.7 ± 0.9 | 48.1 |
| Br13 | ⁷⁹Br | -116.6 ± 2.4 | 59.5 |
| Br14 | ⁷⁹Br | +82.0 ± 1.1 | 42.7 |
| Br15 | ⁷⁹Br | -99.2 ± 2.1 | 50.9 |
| Br16 | ⁷⁹Br | -136.7 ± 4.3 | 72.4 |
| Br17 | ⁷⁹Br | +84.4 ± 1.8 | 42.2 |
| Br18 | ⁷⁹Br | -92.3 ± <0.1 | 47.8 |
| Br19 | ⁷⁹Br | -75.8 ± 0.5 | 39.5 |
| Br20 | ⁷⁹Br | +153.8 ± 7.5 | 76.9 |
| Br21 | ⁷⁹Br | +48.7 ± 0.6 | 27.1 |
| Br22 | ⁷⁹Br | -122.6 ± 6.2 | 64.1 |

| Site | Nucleus | Quadrupole splitting (mm/s) |
| --- | --- | --- |
| Sn1 | ¹¹⁹Sn | 0.38 ± <0.01 |
| Sn2 | ¹¹⁹Sn | 0.37 ± <0.01 |

A contact field is the valence coupling A_tot and the core's A_1c together. The table's values are r²SCAN's, but for its last column. At Br6 the field is (-0.060 + (0.003)) × 14.000 = -0.80 T. A negative field opposes the cell's net magnetic moment. Moments are those inside a sphere round each atom.

| Site | Moment (μB) | Valence part (T) | Core part (T) | Contact field (T) | Largest dipolar part (T) | Contact field in LAK (T) |
| --- | --- | --- | --- | --- | --- | --- |
| Sc1 | +0.000 | +0.00 | +0.00 | +0.00 ± 0.01 | +0.15 | -0.01 |
| Sc2 | +0.000 | +0.00 | +0.00 | +0.00 ± <0.01 | +0.15 | +0.00 |
| Br1 | -0.011 | -0.57 | +0.01 | -0.56 ± 0.59 | -0.70 | -1.15 |
| Br2 | -0.001 | -0.07 | +0.00 | -0.07 ± 0.03 | +0.03 | -0.10 |
| Br3 | -0.011 | -0.70 | +0.01 | -0.69 ± 0.56 | -0.70 | -1.25 |
| Br4 | -0.001 | -0.07 | +0.00 | -0.07 ± 0.03 | +0.03 | -0.10 |
| Br5 | -0.018 | -0.87 | +0.03 | -0.84 ± 0.87 | -0.87 | -1.71 |
| Br6 | -0.024 | -0.84 | +0.04 | -0.80 ± 1.16 | +0.72 | -1.96 |
| Br7 | +0.000 | -0.01 | +0.00 | -0.01 ± 0.01 | -0.06 | -0.03 |
| Br8 | +0.000 | -0.03 | +0.00 | -0.03 ± 0.01 | -0.06 | -0.01 |
| Br9 | +0.000 | +0.00 | +0.00 | +0.00 ± 0.01 | +0.11 | -0.01 |
| Br10 | -0.013 | -0.59 | +0.03 | -0.56 ± 0.74 | -0.80 | -1.30 |
| Br11 | -0.017 | -0.73 | +0.03 | -0.70 ± 0.83 | -0.93 | -1.53 |
| Br12 | -0.011 | -0.64 | +0.01 | -0.63 ± 0.56 | -0.70 | -1.19 |
| Br13 | +0.000 | +0.00 | +0.00 | +0.00 ± <0.01 | +0.13 | +0.00 |
| Br14 | -0.011 | -0.63 | +0.01 | -0.62 ± 0.57 | -0.68 | -1.19 |
| Br15 | +0.000 | +0.00 | +0.00 | +0.00 ± <0.01 | +0.13 | +0.00 |
| Br16 | -0.017 | -0.74 | +0.03 | -0.71 ± 0.84 | -0.95 | -1.55 |
| Br17 | -0.013 | -0.59 | +0.03 | -0.56 ± 0.74 | -0.80 | -1.30 |
| Br18 | -0.001 | +0.13 | +0.00 | +0.13 ± 0.01 | +0.18 | +0.11 |
| Br19 | +0.000 | +0.10 | +0.00 | +0.10 ± <0.01 | +0.20 | +0.10 |
| Br20 | +0.000 | +0.00 | +0.00 | +0.00 ± 0.01 | +0.11 | -0.01 |
| Br21 | -0.024 | -0.83 | +0.04 | -0.78 ± 1.16 | +0.72 | -1.95 |
| Br22 | -0.017 | -0.84 | +0.03 | -0.81 ± 0.88 | -0.86 | -1.69 |
| Sn1 | +0.000 | -1.29 | -0.01 | -1.30 ± 0.28 | +0.32 | -1.02 |
| Sn2 | +0.000 | -1.33 | -0.01 | -1.34 ± 0.29 | +0.32 | -1.05 |

### HoBr3, a competing phase

Within 0.02 Å its space group is C2/m, and its cell of 8 atoms has these vectors in Å, which fix x, y and z: a₁ = (-2.3226, 0.0000, 6.3710); a₂ = (3.5139, -6.0706, -0.0048); a₃ = (3.5139, 6.0706, -0.0048). Each atom's number in VASP's tables for this cell (a supercell has its own), its site and its fractional coordinates are:

```
  1 Br1   0.75313 0.41805 0.06926
  2 Br1   0.75313 0.06926 0.41805
  3 Br2   0.25209 0.23023 0.23023
  4 Br2   0.74791 0.76977 0.76977
  5 Br1   0.24687 0.93074 0.58195
  6 Br1   0.24687 0.58195 0.93074
  7 Ho1   0.00000 0.83354 0.16646
  8 Ho1   0.00000 0.16646 0.83354
```

| Site | Atoms in the cell | Neighbours (within 1.2 times either atom's nearest, as they are or scaled by covalent radii, with no atom but hydrogen between; a cation among anions lists only those) |
| --- | --- | --- |
| Br1 | 4 | 2 Ho at 2.78 Å |
| Br2 | 2 | 2 Ho at 2.78 Å |
| Ho1 | 2 | 6 Br at 2.78 Å |

The main run is in r²SCAN, on a 4×4×4 mesh of k-points. Its settings, its last cycles and its gradients are:

```
ENCUT = 600
LASPH = True
EDIFF = 1.6e-06
ISMEAR = 0
SIGMA = 0.03
METAGGA = R2SCAN
LEFG = True

       N       E                     dE             d eps       ncg     rms          rms(c)
DAV:   5    -0.162533087072E+03   -0.45212E-04   -0.10710E-04  2932   0.634E-02    0.219E-02
DAV:   6    -0.162533080256E+03    0.68162E-05   -0.11253E-05  2720   0.202E-02    0.792E-03
DAV:   7    -0.162533081524E+03   -0.12687E-05   -0.29329E-06  1672   0.116E-02
   1 F= -.16253308E+03 E0= -.16253308E+03  d E =-.468693E-27

Electric field gradients (V/A^2)
---------------------------------------------------------------------
 ion       V_xx      V_yy      V_zz      V_xy      V_xz      V_yz
---------------------------------------------------------------------
   1      31.907   -23.940    -7.968   -48.340   -34.649   -58.167
   2      31.907   -23.940    -7.968    48.340   -34.649    58.167
   3     -55.091    58.924    -3.833     0.000    68.813    -0.000
   4     -55.091    58.924    -3.833     0.000    68.813     0.000
   5      31.907   -23.940    -7.968    48.340   -34.649    58.167
   6      31.907   -23.940    -7.968   -48.340   -34.649   -58.167
   7      -2.597    -4.561     7.158     0.000     0.274     0.000
   8      -2.597    -4.561     7.158     0.000     0.274     0.000
```

For an error bar it is repeated in LAK, on a 4×4×4 mesh of k-points. Its settings, its last cycles and its gradients are:

```
ENCUT = 600
LASPH = True
EDIFF = 1.6e-06
ISMEAR = 0
SIGMA = 0.03
METAGGA = LAK
LEFG = True

       N       E                     dE             d eps       ncg     rms          rms(c)
DAV:   7     0.193729909575E+03   -0.14031E-04   -0.59413E-05  2944   0.530E-02    0.769E-03
DAV:   8     0.193729913087E+03    0.35121E-05   -0.17331E-06  1368   0.122E-02    0.316E-03
DAV:   9     0.193729912122E+03   -0.96486E-06   -0.63508E-07  1344   0.128E-02
   1 F= 0.19372991E+03 E0= 0.19372991E+03  d E =-.113970E-13

Electric field gradients (V/A^2)
---------------------------------------------------------------------
 ion       V_xx      V_yy      V_zz      V_xy      V_xz      V_yz
---------------------------------------------------------------------
   1      31.517   -22.364    -9.153   -46.615   -33.095   -55.444
   2      31.517   -22.364    -9.153    46.615   -33.095    55.444
   3     -52.850    57.280    -4.430     0.000    65.618    -0.000
   4     -52.850    57.280    -4.430     0.000    65.618     0.000
   5      31.517   -22.364    -9.153    46.615   -33.095    55.444
   6      31.517   -22.364    -9.153   -46.615   -33.095   -55.444
   7      -2.565    -4.645     7.210    -0.000     0.285     0.000
   8      -2.565    -4.645     7.210     0.000     0.285     0.000
```

At Br2, atom 3 of the table, the tensor's principal values are 43.97, 58.92 and -102.89 V/Å². As 1 V/Å² is 10²⁰ V/m², Vzz = -10.289×10²¹ V/m², and η = |4.397 − (5.892)|/10.289 = 0.15. Its coupling is C_Q = eQVzz/h = 0.02418 × (308.7) × (-10.289) = -76.803 MHz.

| Site | Atoms | Vzz (10²¹ V/m²) | η |
| --- | --- | --- | --- |
| Br1 | 4 | -10.107 ± 0.425 | 0.18 ± 0.02 |
| Br2 | 2 | -10.289 ± 0.431 | 0.15 ± 0.02 |

| Site | Nucleus | C_Q (MHz) | Lines with no applied or hyperfine field (MHz) |
| --- | --- | --- | --- |
| Br1 | ⁷⁹Br | -75.4 ± 3.2 | 37.9 |
| Br2 | ⁷⁹Br | -76.8 ± 3.2 | 38.5 |

### ScBr3, a competing phase

Within 0.02 Å its space group is R-3, and its cell of 8 atoms has these vectors in Å, which fix x, y and z: a₁ = (-6.6580, 0.0000, 0.0000); a₂ = (3.3290, -5.7660, 0.0000); a₃ = (3.3290, 1.9220, 6.2536). Each atom's number in VASP's tables for this cell (a supercell has its own), its site and its fractional coordinates are:

```
  1 Sc1   0.66711 0.33355 0.00066
  2 Sc1   0.33290 0.66645 0.99934
  3 Br1   0.81163 0.73111 0.24335
  4 Br1   0.51224 0.08051 0.24335
  5 Br1   0.83716 0.56827 0.75665
  6 Br1   0.48776 0.91949 0.75665
  7 Br1   0.18837 0.26889 0.75665
  8 Br1   0.16284 0.43173 0.24335
```

| Site | Atoms in the cell | Neighbours (within 1.2 times either atom's nearest, as they are or scaled by covalent radii, with no atom but hydrogen between; a cation among anions lists only those) |
| --- | --- | --- |
| Sc1 | 2 | 6 Br at 2.65 Å |
| Br1 | 6 | 2 Sc at 2.65 Å |

The main run is in r²SCAN, on a 5×4×4 mesh of k-points. Its settings, its last cycles and its gradients are:

```
ENCUT = 600
LASPH = True
EDIFF = 1.6e-06
ISMEAR = 0
SIGMA = 0.03
METAGGA = R2SCAN
LEFG = True

       N       E                     dE             d eps       ncg     rms          rms(c)
DAV:   6    -0.122999591826E+03   -0.68546E-05   -0.83128E-05  5944   0.565E-02    0.723E-03
DAV:   7    -0.122999589735E+03    0.20905E-05   -0.48940E-06  3360   0.393E-02    0.150E-03
DAV:   8    -0.122999590802E+03   -0.10666E-05   -0.66573E-06  3800   0.284E-02
   1 F= -.12299959E+03 E0= -.12299959E+03  d E =-.608603E-32

Electric field gradients (V/A^2)
---------------------------------------------------------------------
 ion       V_xx      V_yy      V_zz      V_xy      V_xz      V_yz
---------------------------------------------------------------------
   1       0.252     0.259    -0.510     0.004     0.003     0.003
   2       0.252     0.259    -0.510     0.004     0.003     0.003
   3      39.064   -33.250    -5.814   -64.081   -42.062   -72.853
   4     -70.669    76.482    -5.814     0.728    84.122    -0.000
   5      40.324   -34.511    -5.814    63.354   -42.061    72.852
   6     -70.668    76.482    -5.814     0.728    84.122    -0.000
   7      39.064   -33.250    -5.814   -64.081   -42.062   -72.853
   8      40.324   -34.511    -5.814    63.354   -42.061    72.852
```

For an error bar it is repeated in LAK, on a 5×4×4 mesh of k-points. Its settings, its last cycles and its gradients are:

```
ENCUT = 600
LASPH = True
EDIFF = 1.6e-06
ISMEAR = 0
SIGMA = 0.03
METAGGA = LAK
LEFG = True

       N       E                     dE             d eps       ncg     rms          rms(c)
DAV:   6     0.823706208696E+02   -0.92811E-04   -0.25348E-04  6344   0.139E-01    0.199E-02
DAV:   7     0.823706108228E+02   -0.10047E-04   -0.72016E-05  5680   0.914E-02    0.698E-03
DAV:   8     0.823706114046E+02    0.58181E-06   -0.63514E-06  3488   0.448E-02
   1 F= 0.82370611E+02 E0= 0.82370611E+02  d E =-.728191E-13

Electric field gradients (V/A^2)
---------------------------------------------------------------------
 ion       V_xx      V_yy      V_zz      V_xy      V_xz      V_yz
---------------------------------------------------------------------
   1       0.331     0.341    -0.672     0.004     0.003     0.004
   2       0.331     0.341    -0.672     0.004     0.003     0.004
   3      38.611   -32.493    -6.118   -63.131   -40.588   -70.794
   4     -69.391    75.509    -6.118     0.777    81.603     0.247
   5      39.956   -33.838    -6.118    62.355   -41.015    70.547
   6     -69.391    75.509    -6.118     0.777    81.603     0.247
   7      38.611   -32.493    -6.118   -63.130   -40.588   -70.794
   8      39.956   -33.838    -6.118    62.355   -41.016    70.547
```

At Br1, atom 3 of the table, the tensor's principal values are 51.91, 76.49 and -128.40 V/Å². As 1 V/Å² is 10²⁰ V/m², Vzz = -12.840×10²¹ V/m², and η = |5.191 − (7.649)|/12.840 = 0.19. Its coupling is C_Q = eQVzz/h = 0.02418 × (308.7) × (-12.840) = -95.841 MHz.

| Site | Atoms | Vzz (10²¹ V/m²) | η |
| --- | --- | --- | --- |
| Sc1 | 2 | -0.051 ± 0.016 | 0.02 ± <0.01 |
| Br1 | 6 | -12.840 ± 0.312 | 0.19 ± 0.01 |

| Site | Nucleus | C_Q (MHz) | Lines with no applied or hyperfine field (MHz) |
| --- | --- | --- | --- |
| Sc1 | ⁴⁵Sc | +0.271 ± 0.086 | 0.019, 0.039, 0.058 |
| Br1 | ⁷⁹Br | -95.8 ± 2.3 | 48.2 |

### SnBr2, a competing phase

Within 0.02 Å its space group is Pnma, and its cell of 12 atoms has these vectors in Å, which fix x, y and z: a₁ = (0.0000, -4.1952, 0.0000); a₂ = (-8.5559, 0.0000, 0.0000); a₃ = (0.0000, 0.0000, -10.4599). Each atom's number in VASP's tables for this cell (a supercell has its own), its site and its fractional coordinates are:

```
  1 Br1   0.75000 0.33301 0.44851
  2 Br1   0.25000 0.66699 0.55149
  3 Br1   0.75000 0.83301 0.05149
  4 Br1   0.25000 0.16699 0.94851
  5 Br2   0.75000 0.01133 0.68100
  6 Br2   0.25000 0.98867 0.31900
  7 Br2   0.75000 0.51133 0.81900
  8 Br2   0.25000 0.48867 0.18100
  9 Sn1   0.75000 0.62570 0.33225
 10 Sn1   0.25000 0.37430 0.66775
 11 Sn1   0.75000 0.12570 0.16775
 12 Sn1   0.25000 0.87430 0.83225
```

| Site | Atoms in the cell | Neighbours (within 1.2 times either atom's nearest, as they are or scaled by covalent radii, with no atom but hydrogen between; a cation among anions lists only those) |
| --- | --- | --- |
| Br1 | 4 | 3 Sn at 2.78–3.13 Å |
| Br2 | 4 | 2 Sn at 2.88 Å |
| Sn1 | 4 | 5 Br at 2.78–3.13 Å |

The main run is in r²SCAN, on a 6×3×3 mesh of k-points. Its settings, its last cycles and its gradients are:

```
ENCUT = 600
LASPH = True
EDIFF = 2.4e-06
ISMEAR = 0
SIGMA = 0.03
METAGGA = R2SCAN
LEFG = True

       N       E                     dE             d eps       ncg     rms          rms(c)
DAV:  10    -0.215136633743E+03    0.56036E-05   -0.15912E-06  1600   0.207E-02    0.474E-04
DAV:  11    -0.215136637859E+03   -0.41160E-05   -0.11596E-06  1600   0.353E-02    0.655E-04
DAV:  12    -0.215136635843E+03    0.20164E-05   -0.84416E-07  1600   0.197E-02
   1 F= -.21513664E+03 E0= -.21513664E+03  d E =-.542906E-11

Electric field gradients (V/A^2)
---------------------------------------------------------------------
 ion       V_xx      V_yy      V_zz      V_xy      V_xz      V_yz
---------------------------------------------------------------------
   1      62.420  -106.776    44.356    -0.000   -79.196    -0.000
   2      62.420  -106.776    44.356    -0.000   -79.196     0.000
   3      62.420  -106.776    44.356    -0.000    79.196     0.000
   4      62.420  -106.776    44.356     0.000    79.196    -0.000
   5     -83.013   129.287   -46.274    -0.000  -148.482    -0.000
   6     -83.013   129.287   -46.274     0.000  -148.482    -0.000
   7     -83.013   129.287   -46.274     0.000   148.482     0.000
   8     -83.013   129.287   -46.274     0.000   148.482     0.000
   9     -63.565    19.866    43.699     0.000     2.819     0.000
  10     -63.565    19.866    43.699     0.000     2.819    -0.000
  11     -63.565    19.866    43.699    -0.000    -2.819    -0.000
  12     -63.565    19.866    43.699     0.000    -2.819     0.000
```

For an error bar it is repeated in LAK, on a 6×3×3 mesh of k-points. Its settings, its last cycles and its gradients are:

```
ENCUT = 600
LASPH = True
EDIFF = 2.4e-06
ISMEAR = 0
SIGMA = 0.03
METAGGA = LAK
LEFG = True

       N       E                     dE             d eps       ncg     rms          rms(c)
DAV:  11     0.241471137764E+03    0.71515E-05   -0.18189E-06  1600   0.442E-02    0.724E-04
DAV:  12     0.241471127604E+03   -0.10160E-04   -0.12435E-06  1600   0.269E-02    0.782E-04
DAV:  13     0.241471127705E+03    0.10107E-06   -0.10349E-06  1600   0.307E-02
   1 F= 0.24147113E+03 E0= 0.24147113E+03  d E =-.173770E-11

Electric field gradients (V/A^2)
---------------------------------------------------------------------
 ion       V_xx      V_yy      V_zz      V_xy      V_xz      V_yz
---------------------------------------------------------------------
   1      66.815  -100.648    33.834     0.000   -82.000     0.000
   2      66.815  -100.648    33.834    -0.000   -82.000     0.000
   3      66.815  -100.648    33.834    -0.000    82.000     0.000
   4      66.815  -100.648    33.834     0.000    82.000    -0.000
   5     -81.842   124.112   -42.269    -0.000  -139.606    -0.000
   6     -81.842   124.112   -42.269     0.000  -139.606    -0.000
   7     -81.842   124.112   -42.269     0.000   139.606     0.000
   8     -81.842   124.112   -42.269     0.000   139.606     0.000
   9     -63.766    20.060    43.706     0.000     4.449     0.000
  10     -63.766    20.060    43.706     0.000     4.449     0.000
  11     -63.766    20.060    43.706     0.000    -4.449    -0.000
  12     -63.766    20.060    43.706     0.000    -4.449     0.000
```

At Br2, atom 5 of the table, the tensor's principal values are 84.97, 129.29 and -214.26 V/Å². As 1 V/Å² is 10²⁰ V/m², Vzz = -21.426×10²¹ V/m², and η = |8.497 − (12.929)|/21.426 = 0.21. Its coupling is C_Q = eQVzz/h = 0.02418 × (308.7) × (-21.426) = -159.929 MHz. At Sn1 the Mössbauer line splits by (e|QVzz|/2)√(1 + η²/3) c/Eγ = (132×10⁻³¹ × 6.364×10²¹/2) × 1.023 × c/(23.87×10³) = 0.54 mm/s.

| Site | Atoms | Vzz (10²¹ V/m²) | η |
| --- | --- | --- | --- |
| Br1 | 4 | +13.310 ± 0.087 | 0.60 ± 0.10 |
| Br2 | 4 | -21.426 ± 1.120 | 0.21 ± 0.02 |
| Sn1 | 4 | -6.364 ± 0.031 | 0.38 ± <0.01 |

| Site | Nucleus | C_Q (MHz) | Lines with no applied or hyperfine field (MHz) |
| --- | --- | --- | --- |
| Br1 | ⁷⁹Br | +99.3 ± 0.6 | 52.6 |
| Br2 | ⁷⁹Br | -159.9 ± 8.4 | 80.5 |

| Site | Nucleus | Quadrupole splitting (mm/s) |
| --- | --- | --- |
| Sn1 | ¹¹⁹Sn | 0.54 ± <0.01 |

### Mössbauer parameters from our DFT code

A Mössbauer spectrum senses three things at a nucleus. The electrons' density there moves the centre of the lines, which is the isomer shift. An electric field gradient splits them through the nucleus's quadrupole moment, and a magnetic field splits them through its magnetic moment.

The VASP runs don't give the electrons' total density at a nucleus, so a second plane-wave program, our DFT code, was given the same cell and atomic positions for F1-156, F1-1 and SnBr2. It was set to use r²SCAN and HSE06, a cutoff of 500 eV, Gaussian smearing and no spin–orbit coupling, with the atoms held still. Its PAW datasets are its own defaults, not VASP's, except that Ho in F1-156 and F1-1 took a separate kind with the 4f shell frozen in the core. It was given no Hubbard U, since a value found for VASP doesn't carry over to it, so for F1-156 and F1-1 the two programs also differ in that. Spins in F1-156 and F1-1 were collinear and started from the same moments as in VASP's runs for the field gradients. HSE06 wasn't run for F1-156 and F1-1, as this study leaves it out where a 4f shell is frozen.

Our DFT code returns values at every nucleus. Those at Sn, which this study treats as a Mössbauer element, are listed below, rounded and with the atoms numbered as in VASP's tables. The column 'density' is the electrons' density at the nucleus in e/Å³. The column 'spin' is the density of spin-up minus spin-down electrons there, inner shells included, in the same unit, and 'moment' is the atom's spin moment in μB. The last six columns are the Cartesian components of the electric field gradient in 10²¹ V/m².

```
F1-156, r²SCAN, 3×1×1 k-points, smearing of 0.03 eV
warnings on these values: gradients_without_spin_orbit, cores_frozen_at_nuclei, stability_check_not_made
atom site       density      spin  moment       xx       yy       zz       xy       xz       yz
  49 Sn1    1235733.220   -0.0708   0.000   -1.755   -1.289    3.044    0.405   -2.040    1.063
  50 Sn2    1235734.064   -0.0826   0.000   -1.946   -1.697    3.644    0.570   -1.532    1.104
  51 Sn3    1235734.647   -0.0262   0.000   -2.229   -1.515    3.744    0.126   -1.835    1.147
  52 Sn4    1235734.235   -0.0930   0.000   -2.485   -1.752    4.237    0.231   -1.492    0.969
```

```
F1-1, r²SCAN, 3×1×1 k-points, smearing of 0.03 eV
warnings on these values: gradients_without_spin_orbit, cores_frozen_at_nuclei, stability_check_not_made
atom site       density      spin  moment       xx       yy       zz       xy       xz       yz
  49 Sn1    1235734.063   -0.0734   0.000   -2.889   -1.349    4.237   -0.376   -1.590    0.038
  50 Sn2    1235733.427   -0.0746   0.000   -2.347   -1.407    3.754    0.144   -2.253   -0.070
  51 Sn2    1235733.427   -0.0746   0.000   -2.347   -1.407    3.754    0.144   -2.253   -0.070
  52 Sn1    1235734.063   -0.0734   0.000   -2.889   -1.349    4.237   -0.376   -1.590    0.038
```

```
SnBr2, r²SCAN, 4×2×2 k-points, smearing of 0.03 eV
warnings on these values: gradients_without_spin_orbit
atom site       density       xx       yy       zz       xy       xz       yz
   9 Sn1    1235726.434   -6.549    2.037    4.511    0.000    0.338    0.000
  10 Sn1    1235726.434   -6.549    2.037    4.511    0.000    0.338    0.000
  11 Sn1    1235726.434   -6.549    2.037    4.511    0.000   -0.338    0.000
  12 Sn1    1235726.434   -6.549    2.037    4.511    0.000   -0.338    0.000

SnBr2, HSE06, 4×2×2 k-points, smearing of 0.03 eV
warnings on these values: gradients_without_spin_orbit
atom site       density       xx       yy       zz       xy       xz       yz
   9 Sn1    1234620.731   -6.745    2.189    4.556    0.000    0.443    0.000
  10 Sn1    1234620.731   -6.745    2.189    4.556    0.000    0.443    0.000
  11 Sn1    1234620.731   -6.745    2.189    4.556    0.000   -0.443    0.000
  12 Sn1    1234620.731   -6.745    2.189    4.556    0.000   -0.443    0.000
```

The warning gradients_without_spin_orbit means that spin–orbit coupling, which was left out, can change the field gradients at and near heavy atoms. The warning cores_frozen_at_nuclei means that some atoms' cores were frozen, which can move their field gradients. The warning stability_check_not_made means that the run didn't test whether a lower electronic state lies close to the one that it found.

Where a site has several atoms, its value is their mean. Where r²SCAN gives a and HSE06 gives b, the result is (a + b)/2 ± |a − b|/2. That ± shows how much the choice of functional matters. It leaves out any error that both runs share, such as from the structure or from the atoms' vibrations. A value that rests on one functional names it and has no ±, which doesn't make it more certain.

The isomer shift between two sites of one isotope is δ = α Δρ, where Δρ is the difference between the electrons' densities at their nuclei. The factor α depends on how the nucleus's size changes when it is excited, and can have either sign. These runs don't give α, so no shift is stated in mm/s, and whether a spectrometer would resolve two sites is left open. The ratios between one element's differences in density are still those between its differences in isomer shift. A measured line also moves with the atoms' vibrations (the second-order Doppler shift), which isn't included.

Nearly all of the density at a nucleus comes from the innermost shells, which bonding hardly changes, and its total depends on the functional. So a difference is only taken within one functional, from a calculated site that serves as the element's zero. The zero for Sn is Sn1 of SnBr2. There r²SCAN's total minus HSE06's is 1235726.434 − 1234620.731 = +1105.703 e/Å³.

| Phase | Site | Atoms | r²SCAN | HSE06 | Density difference Δρ (e/Å³) |
| --- | --- | --- | --- | --- | --- |
| F1-156 | Sn1 | 1 | 1235733.220 − 1235726.434 = +6.786 | none | +6.79 (r²SCAN) |
| F1-156 | Sn2 | 1 | 1235734.064 − 1235726.434 = +7.630 | none | +7.63 (r²SCAN) |
| F1-156 | Sn3 | 1 | 1235734.647 − 1235726.434 = +8.213 | none | +8.21 (r²SCAN) |
| F1-156 | Sn4 | 1 | 1235734.235 − 1235726.434 = +7.801 | none | +7.80 (r²SCAN) |
| F1-1 | Sn1 | 2 | 1235734.063 − 1235726.434 = +7.629 | none | +7.63 (r²SCAN) |
| F1-1 | Sn2 | 2 | 1235733.427 − 1235726.434 = +6.993 | none | +6.99 (r²SCAN) |
| SnBr2 | Sn1 | 4 | 1235726.434 − 1235726.434 = +0.000 | 1234620.731 − 1234620.731 = +0.000 | 0 (by definition) |

Among the sites of Sn in F1-156, Sn1 and Sn3 lie farthest apart in density, and so in isomer shift. Their difference is 1235733.220 − 1235734.647 = -1.427 e/Å³ in r²SCAN. Between F1-156 and a competing phase, the two sites of Sn in the table that an isomer shift would separate least are Sn1 of F1-156 and Sn1 of SnBr2. Their difference is 1235733.220 − 1235726.434 = +6.786 e/Å³ in r²SCAN. Between F1-1 and a competing phase, the two sites of Sn in the table that an isomer shift would separate least are Sn2 of F1-1 and Sn1 of SnBr2. Their difference is 1235733.427 − 1235726.434 = +6.993 e/Å³ in r²SCAN.

The field gradient sets the quadrupole splitting, and our DFT code's is a second program's value to set beside VASP's. Each atom's tensor above is diagonalised by itself, and the site's eigenvalues are named so that |Vzz| ≥ |Vyy| ≥ |Vxx|. The asymmetry is η = (Vxx − Vyy)/Vzz. The eigenvalues are in 10²¹ V/m².

| Phase | Site | Functional | Vxx | Vyy | Vzz | η |
| --- | --- | --- | --- | --- | --- | --- |
| F1-156 | Sn1 | r²SCAN | -1.056 | -2.881 | +3.937 | (-1.056 − (-2.881))/3.937 = 0.464 |
| F1-156 | Sn2 | r²SCAN | -1.239 | -2.945 | +4.185 | (-1.239 − (-2.945))/4.185 = 0.408 |
| F1-156 | Sn3 | r²SCAN | -1.554 | -2.901 | +4.455 | (-1.554 − (-2.901))/4.455 = 0.302 |
| F1-156 | Sn4 | r²SCAN | -1.714 | -2.966 | +4.680 | (-1.714 − (-2.966))/4.680 = 0.268 |
| F1-1 | Sn1 | r²SCAN | -1.285 | -3.294 | +4.578 | (-1.285 − (-3.294))/4.578 = 0.439 |
| F1-1 | Sn2 | r²SCAN | -1.401 | -3.097 | +4.498 | (-1.401 − (-3.097))/4.498 = 0.377 |
| SnBr2 | Sn1 | r²SCAN | +2.037 | +4.521 | -6.559 | (2.037 − 4.521)/(-6.559) = 0.379 |
| SnBr2 | Sn1 | HSE06 | +2.189 | +4.573 | -6.762 | (2.189 − 4.573)/(-6.762) = 0.353 |

Taken together, the runs give these gradients.

| Phase | Site | Atoms | Vzz (10²¹ V/m²) | η |
| --- | --- | --- | --- | --- |
| F1-156 | Sn1 | 1 | +3.94 (r²SCAN) | 0.46 (r²SCAN) |
| F1-156 | Sn2 | 1 | +4.18 (r²SCAN) | 0.41 (r²SCAN) |
| F1-156 | Sn3 | 1 | +4.46 (r²SCAN) | 0.30 (r²SCAN) |
| F1-156 | Sn4 | 1 | +4.68 (r²SCAN) | 0.27 (r²SCAN) |
| F1-1 | Sn1 | 2 | +4.58 (r²SCAN) | 0.44 (r²SCAN) |
| F1-1 | Sn2 | 2 | +4.50 (r²SCAN) | 0.38 (r²SCAN) |
| SnBr2 | Sn1 | 4 | -6.66 ± 0.10 | 0.37 ± 0.01 |

A spin density s at the nucleus makes the Fermi contact field B = (2/3) μ₀ μB s, which splits the lines magnetically while the spins are ordered. With SciPy's physical constants, 1 e/Å³ gives (2/3) × 1.25664×10⁻⁶ T m/A × 9.27401×10⁻²⁴ A m² × 10³⁰ m⁻³ = 7.769 T. No site here shows a moment of at least 0.5 μB on each atom in every run to give its field a direction, so only the size of s is used, and the field is written with no sign.

| Phase | Site | Atoms | Cell's starting spins | r²SCAN | Contact field (T) |
| --- | --- | --- | --- | --- | --- |
| F1-156 | Sn1 | 1 | parallel | 7.769 × 0.0708 = 0.55 | 0.6 (r²SCAN) |
| F1-156 | Sn2 | 1 | parallel | 7.769 × 0.0826 = 0.64 | 0.6 (r²SCAN) |
| F1-156 | Sn3 | 1 | parallel | 7.769 × 0.0262 = 0.20 | 0.2 (r²SCAN) |
| F1-156 | Sn4 | 1 | parallel | 7.769 × 0.0930 = 0.72 | 0.7 (r²SCAN) |
| F1-1 | Sn1 | 2 | parallel | 7.769 × 0.0734 = 0.57 | 0.6 (r²SCAN) |
| F1-1 | Sn2 | 2 | parallel | 7.769 × 0.0746 = 0.58 | 0.6 (r²SCAN) |

This is only the contact part of the hyperfine field. A measured splitting also holds the orbital and dipolar parts, which aren't included here. There is no row for SnBr2, which ran without spin.

### Pictures

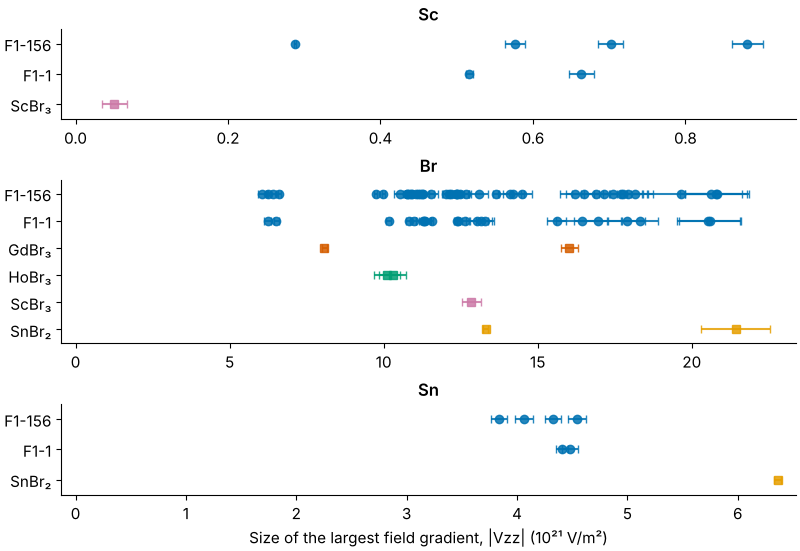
The size of the largest principal field gradient, |Vzz|, at each site of GdHoScSnBr11 (F1), as circles, and of its competing phases, as squares, in VASP's r²SCAN+U. A bar is the change to LAK. Each element has its own scale.

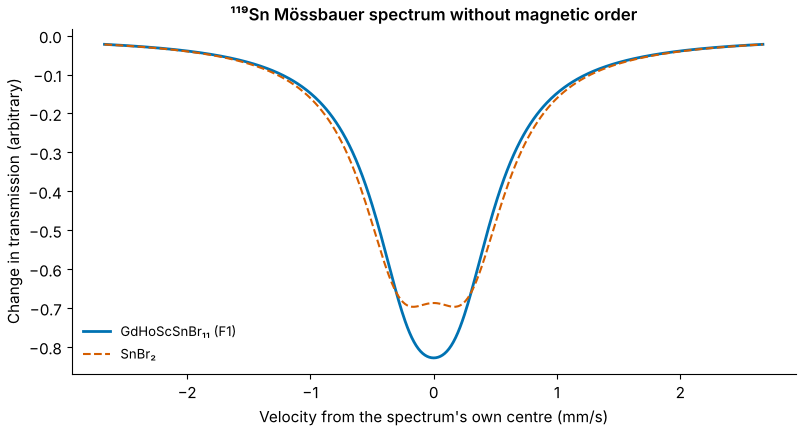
The ¹¹⁹Sn Mössbauer spectrum of a powder with no static magnetic field, from VASP's gradients in r²SCAN+U. Lines are drawn 0.8 mm/s wide. Isomer shifts aren't drawn, so every site is centred on zero.

Each is the whole time from the start to the converged result. Like runs can differ several times over from one machine to another.

```
Our DFT code, r²SCAN, densities at the nuclei, GdHoScSnBr11 (F1-156), 60 atoms, 500 eV, 3×1×1 k-points: 6.2 min on 16 virtual CPU cores (Intel(R) Xeon(R) Processor @ 2.50GHz)
Our DFT code, r²SCAN, densities at the nuclei, GdHoScSnBr11 (F1-1), 60 atoms, 500 eV, 3×1×1 k-points: 2.4 min on 16 virtual CPU cores (Intel(R) Xeon(R) Processor @ 2.30GHz)
Our DFT code, r²SCAN, densities at the nuclei, SnBr2, 12 atoms, 500 eV, 4×2×2 k-points: 0.15 min on 16 virtual CPU cores (Intel(R) Xeon(R) Processor @ 2.50GHz)
Our DFT code, HSE06, densities at the nuclei, SnBr2, 12 atoms, 500 eV, 4×2×2 k-points: 0.50 min on 16 virtual CPU cores (Intel(R) Xeon(R) Processor)
```

Further known sources of error: the PAW files or their frozen cores.

## Valence photoemission of GdHoScSnBr11, polymorph F1

An X-ray ejects a valence electron from close to a nucleus, where its orbital is much as in the free atom. So the spectrum is the density of filled states, with each element's s, p, d and f parts weighted by that atomic shell's cross-section: I(E) = Σ (σ/s) × D(E), with s the share that is explained below. The weights fall at different rates as the photons harden, so two photon energies tell the orbitals apart.

The states are from r²SCAN+U, at a cutoff of 500 eV, on the structure that r²SCAN+rVV10 relaxed, and are repeated in LAK, a meta-GGA of another design, for an error bar. Their energies are Kohn–Sham levels, which put localised bands at too small a binding energy. Spin–orbit splitting, satellites, lifetimes and the angle of emission are left out. Spectra are broadened to 0.6 eV at half height.

A cross-section is for a whole electron, while D(E) counts only the part of each state that lies inside the atoms' spheres. So each cross-section is divided by the share of the free atom's orbital that lies inside the same sphere. That is rough where the share is small, as for a cation's empty outer shells.

Nothing bound by more than 34 eV is shown. The line of Ho 4f is missing too, since that shell is frozen, though it would lie among these bands and could be the tallest.

Orderings of polymorph F1: F1-156, P1, 60 atoms, standing for orderings with 53% of the polymorph's weight at 300 K; F1-1, P-1, 60 atoms, standing for orderings with 44% of the polymorph's weight at 300 K. The 4f shell of Ho is frozen in the core, without spin.

U − J is 5.2 eV on Gd (set by linear response), in r²SCAN and LAK alike. The orbitals' filling isn't controlled, so a shell that can be filled in several ways need not be in the lowest, or in the same one in every run.

They made up the lowest mixture of competing phases at 0 K in the learned potential of the structure search. DFT may favour another mixture, so a sample that split could hold other phases, with other spectra.

The cross-sections are calculated for free atoms in their ground configurations, in the Hartree–Fock–Slater model, without relativity. For each electron of a shell l they are σ = (4π²αω/3)[l R(l − 1)² + (l + 1) R(l + 1)²]/(2l + 1), with R the radial dipole integral to the continuum. Each orbital is given the cross-section of the element's outermost shell of that kind. Where the filled s or p shell beneath is in the valence too, states within 6 eV of that deep band's peak are given the deep shell's cross-section instead. A d or f part with no such shell in the valence is mostly the neighbours' tails, and gets no weight.

| Shell | Level in the free atom (eV) | Barns per electron at 1.5 keV | Barns per electron at 6 keV | Radius set for the sphere (Å) | Share inside it |
| --- | --- | --- | --- | --- | --- |
| Sc 4s | -5.9 | 209 | 8.92 | 1.45 | 0.264 |
| Sc 4p | -3.3 | 49.7 | 0.668 | 1.45 | 0.0837 |
| Sc 3p | -39.2 | 1440 | 19 | 1.45 | 0.995 |
| Sc 3d | -7.2 | 56.9 | 0.169 | 1.45 | 0.907 |
| Br 4s | -23.4 | 1240 | 75.1 | 1.2 | 0.854 |
| Br 4p | -11.2 | 868 | 23.5 | 1.2 | 0.684 |
| Sn 5s | -12.5 | 621 | 42.6 | 1.39 | 0.665 |
| Sn 5p | -6.0 | 393 | 17.3 | 1.39 | 0.398 |
| Sn 4d | -34.4 | 3640 | 48 | 1.39 | 0.995 |
| Gd 6s | -5.3 | 191 | 13.8 | 1.45 | 0.148 |
| Gd 6p | -3.0 | 86.9 | 4.97 | 1.45 | 0.0395 |
| Gd 5p | -30.9 | 1930 | 110 | 1.45 | 0.969 |
| Gd 5d | -6.0 | 891 | 20.2 | 1.45 | 0.706 |
| Gd 4f | -21.7 | 2970 | 13 | 1.45 | 0.998 |
| Ho 6s | -5.0 | 169 | 12.4 | 1.45 | 0.14 |
| Ho 6p | -2.9 | 72 | 4.34 | 1.45 | 0.0339 |
| Ho 5p | -29.4 | 1900 | 115 | 1.45 | 0.971 |
| Ho 5d | -4.2 | 709 | 17.8 | 1.45 | 0.62 |

### GdHoScSnBr11, polymorph F1, ordering F1-156

In r²SCAN+U, on a 4×2×2 mesh, the highest filled level is at 1.1204 eV. The settings and the last cycles are below, and then, as a sample of VASP's projections, those of the highest filled band of spin up at the first k-point. The atoms are 4 Sc, 44 Br, 4 Sn, 4 Gd, 4 Ho, in that order.

```
ENCUT = 500
ISMEAR = 0
SIGMA = 0.03
ISPIN = 2
LDAU = True
LDAUL = -1 -1 -1 3 -1
LDAUU = 0.0 0.0 0.0 5.2 0.0
METAGGA = R2SCAN
LORBIT = 1
RWIGS = 1.45 1.2 1.39 1.45 1.45

       N       E                     dE             d eps       ncg     rms          rms(c)
DAV:  27    -0.113937170493E+04   -0.29367E-04   -0.70244E-04 24840   0.898E-02    0.117E+00
DAV:  28    -0.113937175419E+04   -0.49261E-04   -0.17216E-04 16965   0.789E-02
   1 F= -.11393718E+04 E0= -.11393718E+04  d E =-.198792E-26  mag=    28.0000

band   272 # energy    1.12037760 # occ.  1.00000000
ion      s     py     pz     px    dxy    dyz    dz2    dxz  x2-y2  fy3x2   fxyz   fyz2    fz3   fxz2   fzx2    fx3    tot
    1  0.000  0.000  0.000  0.000  0.000  0.001  0.000  0.000  0.000  0.000  0.000  0.000  0.000  0.000  0.000  0.000  0.001
    2  0.000  0.000  0.000  0.000  0.000  0.000  0.000  0.000  0.000  0.000  0.000  0.000  0.000  0.000  0.000  0.000  0.001
    3  0.000  0.000  0.000  0.000  0.000  0.000  0.000  0.000  0.000  0.000  0.000  0.000  0.000  0.000  0.000  0.000  0.001
    4  0.000  0.000  0.000  0.000  0.000  0.001  0.000  0.000  0.000  0.000  0.000  0.000  0.000  0.000  0.000  0.000  0.001
    5  0.000  0.005  0.001  0.003  0.000  0.000  0.000  0.000  0.000  0.000  0.000  0.000  0.000  0.000  0.000  0.000  0.008
    6  0.000  0.000  0.001  0.000  0.000  0.000  0.000  0.000  0.000  0.000  0.000  0.000  0.000  0.000  0.000  0.000  0.001
    7  0.000  0.006  0.001  0.003  0.000  0.000  0.000  0.000  0.000  0.000  0.000  0.000  0.000  0.000  0.000  0.000  0.011
    8  0.000  0.000  0.000  0.000  0.000  0.000  0.000  0.000  0.000  0.000  0.000  0.000  0.000  0.000  0.000  0.000  0.000
    9  0.000  0.011  0.000  0.003  0.000  0.000  0.000  0.000  0.000  0.000  0.000  0.000  0.000  0.000  0.000  0.000  0.014
   10  0.000  0.009  0.006  0.010  0.000  0.000  0.000  0.000  0.000  0.000  0.000  0.000  0.000  0.000  0.000  0.000  0.024
   11  0.000  0.000  0.000  0.000  0.000  0.000  0.000  0.000  0.000  0.000  0.000  0.000  0.000  0.000  0.000  0.000  0.000
   12  0.000  0.000  0.000  0.000  0.000  0.000  0.000  0.000  0.000  0.000  0.000  0.000  0.000  0.000  0.000  0.000  0.000
   13  0.000  0.000  0.000  0.000  0.000  0.000  0.000  0.000  0.000  0.000  0.000  0.000  0.000  0.000  0.000  0.000  0.000
   14  0.000  0.007  0.005  0.008  0.000  0.000  0.000  0.000  0.000  0.000  0.000  0.000  0.000  0.000  0.000  0.000  0.021
   15  0.000  0.016  0.000  0.003  0.000  0.000  0.000  0.000  0.000  0.000  0.000  0.000  0.000  0.000  0.000  0.000  0.020
   16  0.000  0.009  0.000  0.000  0.000  0.000  0.000  0.000  0.000  0.000  0.000  0.000  0.000  0.000  0.000  0.000  0.009
   17  0.000  0.000  0.000  0.000  0.000  0.000  0.000  0.000  0.000  0.000  0.000  0.000  0.000  0.000  0.000  0.000  0.000
   18  0.000  0.013  0.000  0.000  0.000  0.000  0.000  0.000  0.000  0.000  0.000  0.000  0.000  0.000  0.000  0.000  0.013
   19  0.000  0.000  0.000  0.000  0.000  0.000  0.000  0.000  0.000  0.000  0.000  0.000  0.000  0.000  0.000  0.000  0.000
   20  0.000  0.006  0.000  0.019  0.000  0.000  0.000  0.000  0.000  0.000  0.000  0.000  0.000  0.000  0.000  0.000  0.025
   21  0.000  0.018  0.011  0.000  0.000  0.000  0.000  0.000  0.000  0.000  0.000  0.000  0.000  0.000  0.000  0.000  0.029
   22  0.000  0.000  0.000  0.000  0.000  0.000  0.000  0.000  0.000  0.000  0.000  0.000  0.000  0.000  0.000  0.000  0.000
   23  0.000  0.000  0.000  0.000  0.000  0.000  0.000  0.000  0.000  0.000  0.000  0.000  0.000  0.000  0.000  0.000  0.000
   24  0.000  0.000  0.000  0.000  0.000  0.000  0.000  0.000  0.000  0.000  0.000  0.000  0.000  0.000  0.000  0.000  0.000
   25  0.000  0.013  0.012  0.000  0.000  0.000  0.000  0.000  0.000  0.000  0.000  0.000  0.000  0.000  0.000  0.000  0.025
   26  0.000  0.009  0.000  0.025  0.000  0.000  0.000  0.000  0.000  0.000  0.000  0.000  0.000  0.000  0.000  0.000  0.034
   27  0.000  0.005  0.001  0.002  0.000  0.000  0.000  0.000  0.000  0.000  0.000  0.000  0.000  0.000  0.000  0.000  0.008
   28  0.000  0.000  0.001  0.000  0.000  0.000  0.000  0.000  0.000  0.000  0.000  0.000  0.000  0.000  0.000  0.000  0.001
   29  0.000  0.006  0.001  0.003  0.000  0.000  0.000  0.000  0.000  0.000  0.000  0.000  0.000  0.000  0.000  0.000  0.011
   30  0.000  0.000  0.000  0.000  0.000  0.000  0.000  0.000  0.000  0.000  0.000  0.000  0.000  0.000  0.000  0.000  0.000
   31  0.000  0.011  0.000  0.002  0.000  0.000  0.000  0.000  0.000  0.000  0.000  0.000  0.000  0.000  0.000  0.000  0.013
   32  0.000  0.009  0.006  0.010  0.000  0.000  0.000  0.000  0.000  0.000  0.000  0.000  0.000  0.000  0.000  0.000  0.025
   33  0.000  0.000  0.000  0.000  0.000  0.000  0.000  0.000  0.000  0.000  0.000  0.000  0.000  0.000  0.000  0.000  0.000
   34  0.000  0.000  0.000  0.000  0.000  0.000  0.000  0.000  0.000  0.000  0.000  0.000  0.000  0.000  0.000  0.000  0.000
   35  0.000  0.000  0.000  0.000  0.000  0.000  0.000  0.000  0.000  0.000  0.000  0.000  0.000  0.000  0.000  0.000  0.000
   36  0.000  0.006  0.004  0.007  0.000  0.000  0.000  0.000  0.000  0.000  0.000  0.000  0.000  0.000  0.000  0.000  0.017
   37  0.000  0.018  0.000  0.004  0.000  0.000  0.000  0.000  0.000  0.000  0.000  0.000  0.000  0.000  0.000  0.000  0.022
   38  0.000  0.012  0.000  0.000  0.000  0.000  0.000  0.000  0.000  0.000  0.000  0.000  0.000  0.000  0.000  0.000  0.012
   39  0.000  0.000  0.000  0.000  0.000  0.000  0.000  0.000  0.000  0.000  0.000  0.000  0.000  0.000  0.000  0.000  0.000
   40  0.000  0.014  0.000  0.000  0.000  0.000  0.000  0.000  0.000  0.000  0.000  0.000  0.000  0.000  0.000  0.000  0.015
   41  0.000  0.000  0.000  0.000  0.000  0.000  0.000  0.000  0.000  0.000  0.000  0.000  0.000  0.000  0.000  0.000  0.000
   42  0.000  0.008  0.000  0.021  0.000  0.000  0.000  0.000  0.000  0.000  0.000  0.000  0.000  0.000  0.000  0.000  0.029
   43  0.000  0.018  0.013  0.000  0.000  0.000  0.000  0.000  0.000  0.000  0.000  0.000  0.000  0.000  0.000  0.000  0.031
   44  0.000  0.000  0.000  0.000  0.000  0.000  0.000  0.000  0.000  0.000  0.000  0.000  0.000  0.000  0.000  0.000  0.000
   45  0.000  0.000  0.000  0.000  0.000  0.000  0.000  0.000  0.000  0.000  0.000  0.000  0.000  0.000  0.000  0.000  0.000
   46  0.000  0.000  0.000  0.000  0.000  0.000  0.000  0.000  0.000  0.000  0.000  0.000  0.000  0.000  0.000  0.000  0.000
   47  0.000  0.013  0.012  0.000  0.000  0.000  0.000  0.000  0.000  0.000  0.000  0.000  0.000  0.000  0.000  0.000  0.025
   48  0.000  0.010  0.000  0.026  0.000  0.000  0.000  0.000  0.000  0.000  0.000  0.000  0.000  0.000  0.000  0.000  0.035
   49  0.036  0.000  0.001  0.002  0.000  0.000  0.000  0.000  0.000  0.000  0.000  0.000  0.000  0.000  0.000  0.000  0.040
   50  0.050  0.000  0.001  0.003  0.000  0.000  0.000  0.000  0.000  0.000  0.000  0.000  0.000  0.000  0.000  0.000  0.056
   51  0.042  0.000  0.001  0.002  0.000  0.000  0.000  0.000  0.000  0.000  0.000  0.000  0.000  0.000  0.000  0.000  0.046
   52  0.054  0.000  0.001  0.003  0.000  0.000  0.000  0.000  0.000  0.000  0.000  0.000  0.000  0.000  0.000  0.000  0.059
   53  0.000  0.000  0.000  0.000  0.000  0.000  0.000  0.000  0.000  0.000  0.000  0.000  0.000  0.000  0.000  0.000  0.001
   54  0.000  0.000  0.000  0.000  0.000  0.000  0.000  0.000  0.000  0.000  0.000  0.000  0.000  0.000  0.000  0.000  0.001
   55  0.000  0.000  0.000  0.000  0.000  0.000  0.000  0.000  0.000  0.000  0.000  0.000  0.000  0.000  0.000  0.000  0.001
   56  0.000  0.000  0.000  0.000  0.000  0.000  0.000  0.000  0.000  0.000  0.000  0.000  0.000  0.000  0.000  0.000  0.000
   57  0.000  0.000  0.000  0.000  0.000  0.000  0.000  0.000  0.000  0.000  0.000  0.000  0.000  0.000  0.000  0.000  0.000
   58  0.000  0.000  0.000  0.000  0.000  0.000  0.000  0.000  0.000  0.000  0.000  0.000  0.000  0.000  0.000  0.000  0.001
   59  0.000  0.000  0.000  0.000  0.000  0.000  0.000  0.000  0.000  0.000  0.000  0.000  0.000  0.000  0.000  0.000  0.001
   60  0.000  0.000  0.000  0.000  0.000  0.000  0.000  0.000  0.000  0.000  0.000  0.000  0.000  0.000  0.000  0.000  0.001
tot    0.183  0.256  0.080  0.160  0.001  0.004  0.002  0.002  0.001  0.000  0.000  0.000  0.000  0.000  0.000  0.000  0.690
```

In LAK+U, on a 4×2×2 mesh, the highest filled level is at 1.2246 eV. The settings and the last cycles are below, and then, as a sample of VASP's projections, those of the highest filled band of spin up at the first k-point. The atoms are 4 Sc, 44 Br, 4 Sn, 4 Gd, 4 Ho, in that order.

```
ENCUT = 500
ISMEAR = 0
SIGMA = 0.03
ISPIN = 2
LDAU = True
LDAUL = -1 -1 -1 3 -1
LDAUU = 0.0 0.0 0.0 5.2 0.0
METAGGA = LAK
LORBIT = 1
RWIGS = 1.45 1.2 1.39 1.45 1.45

       N       E                     dE             d eps       ncg     rms          rms(c)
DAV:  27     0.112194935276E+04   -0.20979E-04   -0.73506E-04 21690   0.101E-01    0.287E-01
DAV:  28     0.112194930216E+04   -0.50599E-04   -0.48743E-04 19800   0.914E-02
   1 F= 0.11219493E+04 E0= 0.11219493E+04  d E =-.187775E-30  mag=    28.0000

band   272 # energy    1.22459174 # occ.  1.00000000
ion      s     py     pz     px    dxy    dyz    dz2    dxz  x2-y2  fy3x2   fxyz   fyz2    fz3   fxz2   fzx2    fx3    tot
    1  0.000  0.000  0.000  0.000  0.000  0.001  0.000  0.000  0.000  0.000  0.000  0.000  0.000  0.000  0.000  0.000  0.001
    2  0.000  0.000  0.000  0.000  0.000  0.000  0.000  0.000  0.000  0.000  0.000  0.000  0.000  0.000  0.000  0.000  0.001
    3  0.000  0.000  0.000  0.000  0.000  0.000  0.000  0.000  0.000  0.000  0.000  0.000  0.000  0.000  0.000  0.000  0.001
    4  0.000  0.000  0.000  0.000  0.000  0.001  0.000  0.000  0.000  0.000  0.000  0.000  0.000  0.000  0.000  0.000  0.001
    5  0.000  0.004  0.001  0.002  0.000  0.000  0.000  0.000  0.000  0.000  0.000  0.000  0.000  0.000  0.000  0.000  0.008
    6  0.000  0.000  0.000  0.000  0.000  0.000  0.000  0.000  0.000  0.000  0.000  0.000  0.000  0.000  0.000  0.000  0.000
    7  0.000  0.006  0.001  0.003  0.000  0.000  0.000  0.000  0.000  0.000  0.000  0.000  0.000  0.000  0.000  0.000  0.011
    8  0.000  0.000  0.000  0.000  0.000  0.000  0.000  0.000  0.000  0.000  0.000  0.000  0.000  0.000  0.000  0.000  0.000
    9  0.000  0.011  0.000  0.003  0.000  0.000  0.000  0.000  0.000  0.000  0.000  0.000  0.000  0.000  0.000  0.000  0.014
   10  0.000  0.009  0.005  0.010  0.000  0.000  0.000  0.000  0.000  0.000  0.000  0.000  0.000  0.000  0.000  0.000  0.024
   11  0.000  0.000  0.000  0.000  0.000  0.000  0.000  0.000  0.000  0.000  0.000  0.000  0.000  0.000  0.000  0.000  0.000
   12  0.000  0.000  0.000  0.000  0.000  0.000  0.000  0.000  0.000  0.000  0.000  0.000  0.000  0.000  0.000  0.000  0.000
   13  0.000  0.000  0.000  0.000  0.000  0.000  0.000  0.000  0.000  0.000  0.000  0.000  0.000  0.000  0.000  0.000  0.000
   14  0.000  0.007  0.005  0.008  0.000  0.000  0.000  0.000  0.000  0.000  0.000  0.000  0.000  0.000  0.000  0.000  0.020
   15  0.000  0.017  0.000  0.003  0.000  0.000  0.000  0.000  0.000  0.000  0.000  0.000  0.000  0.000  0.000  0.000  0.021
   16  0.000  0.009  0.000  0.000  0.000  0.000  0.000  0.000  0.000  0.000  0.000  0.000  0.000  0.000  0.000  0.000  0.009
   17  0.000  0.000  0.000  0.000  0.000  0.000  0.000  0.000  0.000  0.000  0.000  0.000  0.000  0.000  0.000  0.000  0.000
   18  0.000  0.013  0.000  0.000  0.000  0.000  0.000  0.000  0.000  0.000  0.000  0.000  0.000  0.000  0.000  0.000  0.013
   19  0.000  0.000  0.000  0.000  0.000  0.000  0.000  0.000  0.000  0.000  0.000  0.000  0.000  0.000  0.000  0.000  0.000
   20  0.000  0.006  0.000  0.019  0.000  0.000  0.000  0.000  0.000  0.000  0.000  0.000  0.000  0.000  0.000  0.000  0.025
   21  0.000  0.018  0.011  0.000  0.000  0.000  0.000  0.000  0.000  0.000  0.000  0.000  0.000  0.000  0.000  0.000  0.029
   22  0.000  0.000  0.000  0.000  0.000  0.000  0.000  0.000  0.000  0.000  0.000  0.000  0.000  0.000  0.000  0.000  0.000
   23  0.000  0.000  0.000  0.000  0.000  0.000  0.000  0.000  0.000  0.000  0.000  0.000  0.000  0.000  0.000  0.000  0.000
   24  0.000  0.000  0.000  0.000  0.000  0.000  0.000  0.000  0.000  0.000  0.000  0.000  0.000  0.000  0.000  0.000  0.000
   25  0.000  0.013  0.012  0.000  0.000  0.000  0.000  0.000  0.000  0.000  0.000  0.000  0.000  0.000  0.000  0.000  0.025
   26  0.000  0.009  0.000  0.025  0.000  0.000  0.000  0.000  0.000  0.000  0.000  0.000  0.000  0.000  0.000  0.000  0.034
   27  0.000  0.005  0.001  0.002  0.000  0.000  0.000  0.000  0.000  0.000  0.000  0.000  0.000  0.000  0.000  0.000  0.008
   28  0.000  0.000  0.000  0.000  0.000  0.000  0.000  0.000  0.000  0.000  0.000  0.000  0.000  0.000  0.000  0.000  0.000
   29  0.000  0.006  0.001  0.003  0.000  0.000  0.000  0.000  0.000  0.000  0.000  0.000  0.000  0.000  0.000  0.000  0.010
   30  0.000  0.000  0.000  0.000  0.000  0.000  0.000  0.000  0.000  0.000  0.000  0.000  0.000  0.000  0.000  0.000  0.000
   31  0.000  0.010  0.000  0.002  0.000  0.000  0.000  0.000  0.000  0.000  0.000  0.000  0.000  0.000  0.000  0.000  0.013
   32  0.000  0.009  0.006  0.010  0.000  0.000  0.000  0.000  0.000  0.000  0.000  0.000  0.000  0.000  0.000  0.000  0.025
   33  0.000  0.000  0.000  0.000  0.000  0.000  0.000  0.000  0.000  0.000  0.000  0.000  0.000  0.000  0.000  0.000  0.000
   34  0.000  0.000  0.000  0.000  0.000  0.000  0.000  0.000  0.000  0.000  0.000  0.000  0.000  0.000  0.000  0.000  0.000
   35  0.000  0.000  0.000  0.000  0.000  0.000  0.000  0.000  0.000  0.000  0.000  0.000  0.000  0.000  0.000  0.000  0.000
   36  0.000  0.006  0.004  0.007  0.000  0.000  0.000  0.000  0.000  0.000  0.000  0.000  0.000  0.000  0.000  0.000  0.017
   37  0.000  0.018  0.000  0.004  0.000  0.000  0.000  0.000  0.000  0.000  0.000  0.000  0.000  0.000  0.000  0.000  0.022
   38  0.000  0.011  0.000  0.000  0.000  0.000  0.000  0.000  0.000  0.000  0.000  0.000  0.000  0.000  0.000  0.000  0.011
   39  0.000  0.000  0.000  0.000  0.000  0.000  0.000  0.000  0.000  0.000  0.000  0.000  0.000  0.000  0.000  0.000  0.000
   40  0.000  0.014  0.000  0.000  0.000  0.000  0.000  0.000  0.000  0.000  0.000  0.000  0.000  0.000  0.000  0.000  0.015
   41  0.000  0.000  0.000  0.000  0.000  0.000  0.000  0.000  0.000  0.000  0.000  0.000  0.000  0.000  0.000  0.000  0.000
   42  0.000  0.008  0.000  0.020  0.000  0.000  0.000  0.000  0.000  0.000  0.000  0.000  0.000  0.000  0.000  0.000  0.028
   43  0.000  0.018  0.012  0.000  0.000  0.000  0.000  0.000  0.000  0.000  0.000  0.000  0.000  0.000  0.000  0.000  0.031
   44  0.000  0.000  0.000  0.000  0.000  0.000  0.000  0.000  0.000  0.000  0.000  0.000  0.000  0.000  0.000  0.000  0.000
   45  0.000  0.000  0.000  0.000  0.000  0.000  0.000  0.000  0.000  0.000  0.000  0.000  0.000  0.000  0.000  0.000  0.000
   46  0.000  0.000  0.000  0.000  0.000  0.000  0.000  0.000  0.000  0.000  0.000  0.000  0.000  0.000  0.000  0.000  0.000
   47  0.000  0.012  0.012  0.000  0.000  0.000  0.000  0.000  0.000  0.000  0.000  0.000  0.000  0.000  0.000  0.000  0.024
   48  0.000  0.010  0.000  0.026  0.000  0.000  0.000  0.000  0.000  0.000  0.000  0.000  0.000  0.000  0.000  0.000  0.035
   49  0.037  0.000  0.001  0.002  0.000  0.000  0.000  0.000  0.000  0.000  0.000  0.000  0.000  0.000  0.000  0.000  0.041
   50  0.053  0.001  0.002  0.003  0.000  0.000  0.000  0.000  0.000  0.000  0.000  0.000  0.000  0.000  0.000  0.000  0.058
   51  0.042  0.000  0.001  0.002  0.000  0.000  0.000  0.000  0.000  0.000  0.000  0.000  0.000  0.000  0.000  0.000  0.046
   52  0.056  0.000  0.002  0.003  0.000  0.000  0.000  0.000  0.000  0.000  0.000  0.000  0.000  0.000  0.000  0.000  0.061
   53  0.000  0.000  0.000  0.000  0.000  0.000  0.000  0.000  0.000  0.000  0.000  0.000  0.000  0.000  0.000  0.000  0.001
   54  0.000  0.000  0.000  0.000  0.000  0.000  0.000  0.000  0.000  0.000  0.000  0.000  0.000  0.000  0.000  0.000  0.001
   55  0.000  0.000  0.000  0.000  0.000  0.000  0.000  0.000  0.000  0.000  0.000  0.000  0.000  0.000  0.000  0.000  0.001
   56  0.000  0.000  0.000  0.000  0.000  0.000  0.000  0.000  0.000  0.000  0.000  0.000  0.000  0.000  0.000  0.000  0.000
   57  0.000  0.000  0.000  0.000  0.000  0.000  0.000  0.000  0.000  0.000  0.000  0.000  0.000  0.000  0.000  0.000  0.000
   58  0.000  0.000  0.000  0.000  0.000  0.000  0.000  0.000  0.000  0.000  0.000  0.000  0.000  0.000  0.000  0.000  0.000
   59  0.000  0.000  0.000  0.000  0.000  0.000  0.000  0.000  0.000  0.000  0.000  0.000  0.000  0.000  0.000  0.000  0.001
   60  0.000  0.000  0.000  0.000  0.000  0.000  0.000  0.000  0.000  0.000  0.000  0.000  0.000  0.000  0.000  0.000  0.000
tot    0.188  0.252  0.080  0.158  0.001  0.004  0.002  0.002  0.001  0.000  0.000  0.000  0.000  0.000  0.000  0.000  0.689
```

The filled states of r²SCAN+U, per eV and atom, summed from VASP's projections with a Gaussian of standard deviation 0.15 eV, and the two spectra in barns per eV and atom, are below. Rows with next to no filled states are left out.

| Binding energy (eV) | Sc s | Sc p | Sc d | Br s | Br p | Sn s | Sn p | Sn d | Gd s | Gd p | Gd d | Gd f | Ho s | Ho p | Ho d | At 1.5 keV | At 6 keV |
| --- | --- | --- | --- | --- | --- | --- | --- | --- | --- | --- | --- | --- | --- | --- | --- | --- | --- |
| -0.2 | 0.000 | 0.000 | 0.000 | 0.000 | 0.007 | 0.003 | 0.000 | 0.000 | 0.000 | 0.000 | 0.000 | 0.000 | 0.000 | 0.000 | 0.000 | 34.6 | 1.25 |
| 0.0 | 0.000 | 0.000 | 0.000 | 0.000 | 0.047 | 0.018 | 0.002 | 0.000 | 0.000 | 0.000 | 0.000 | 0.000 | 0.000 | 0.000 | 0.000 | 83.8 | 3.04 |
| 0.2 | 0.000 | 0.000 | 0.001 | 0.000 | 0.097 | 0.038 | 0.004 | 0.000 | 0.000 | 0.000 | 0.001 | 0.000 | 0.000 | 0.000 | 0.000 | 130 | 4.67 |
| 0.4 | 0.000 | 0.000 | 0.000 | 0.000 | 0.093 | 0.036 | 0.003 | 0.000 | 0.000 | 0.000 | 0.002 | 0.000 | 0.000 | 0.000 | 0.001 | 145 | 5.08 |
| 0.6 | 0.000 | 0.000 | 0.000 | 0.000 | 0.059 | 0.018 | 0.001 | 0.000 | 0.000 | 0.000 | 0.001 | 0.000 | 0.000 | 0.000 | 0.001 | 173 | 5.47 |
| 0.8 | 0.000 | 0.000 | 0.001 | 0.000 | 0.142 | 0.005 | 0.001 | 0.000 | 0.000 | 0.000 | 0.001 | 0.000 | 0.000 | 0.000 | 0.001 | 316 | 8.93 |
| 1.0 | 0.000 | 0.000 | 0.002 | 0.001 | 0.453 | 0.003 | 0.001 | 0.001 | 0.000 | 0.001 | 0.003 | 0.001 | 0.000 | 0.000 | 0.002 | 597 | 16.3 |
| 1.2 | 0.000 | 0.001 | 0.003 | 0.001 | 0.755 | 0.003 | 0.002 | 0.001 | 0.000 | 0.001 | 0.004 | 0.002 | 0.000 | 0.001 | 0.003 | 895 | 24.4 |
| 1.4 | 0.000 | 0.001 | 0.005 | 0.001 | 0.896 | 0.003 | 0.003 | 0.002 | 0.000 | 0.002 | 0.006 | 0.002 | 0.000 | 0.001 | 0.004 | 1070 | 29.2 |
| 1.6 | 0.000 | 0.002 | 0.007 | 0.002 | 0.840 | 0.003 | 0.005 | 0.002 | 0.000 | 0.002 | 0.008 | 0.002 | 0.000 | 0.001 | 0.005 | 1120 | 30.7 |
| 1.8 | 0.000 | 0.003 | 0.008 | 0.003 | 0.827 | 0.002 | 0.006 | 0.002 | 0.000 | 0.003 | 0.011 | 0.002 | 0.000 | 0.003 | 0.007 | 1140 | 31.2 |
| 2.0 | 0.000 | 0.004 | 0.012 | 0.004 | 0.874 | 0.003 | 0.007 | 0.002 | 0.000 | 0.004 | 0.015 | 0.002 | 0.000 | 0.004 | 0.010 | 1150 | 31.6 |
| 2.2 | 0.000 | 0.005 | 0.017 | 0.004 | 0.844 | 0.002 | 0.008 | 0.001 | 0.001 | 0.004 | 0.017 | 0.002 | 0.000 | 0.005 | 0.012 | 1100 | 30.6 |
| 2.4 | 0.001 | 0.005 | 0.019 | 0.004 | 0.729 | 0.002 | 0.008 | 0.001 | 0.001 | 0.003 | 0.016 | 0.001 | 0.001 | 0.004 | 0.013 | 999 | 27.7 |
| 2.6 | 0.001 | 0.004 | 0.020 | 0.004 | 0.600 | 0.002 | 0.008 | 0.001 | 0.001 | 0.003 | 0.013 | 0.001 | 0.001 | 0.004 | 0.013 | 884 | 24.6 |
| 2.8 | 0.001 | 0.004 | 0.027 | 0.004 | 0.561 | 0.002 | 0.008 | 0.000 | 0.001 | 0.003 | 0.012 | 0.001 | 0.001 | 0.004 | 0.014 | 829 | 23.2 |
| 3.0 | 0.001 | 0.005 | 0.038 | 0.004 | 0.588 | 0.002 | 0.009 | 0.000 | 0.001 | 0.003 | 0.011 | 0.000 | 0.001 | 0.004 | 0.018 | 842 | 23.6 |
| 3.2 | 0.001 | 0.007 | 0.039 | 0.005 | 0.641 | 0.001 | 0.010 | 0.000 | 0.002 | 0.003 | 0.011 | 0.000 | 0.001 | 0.005 | 0.021 | 886 | 24.9 |
| 3.4 | 0.002 | 0.010 | 0.032 | 0.006 | 0.677 | 0.001 | 0.011 | 0.000 | 0.002 | 0.003 | 0.011 | 0.000 | 0.002 | 0.005 | 0.020 | 898 | 25.4 |
| 3.6 | 0.002 | 0.011 | 0.023 | 0.006 | 0.637 | 0.001 | 0.014 | 0.000 | 0.004 | 0.003 | 0.011 | 0.000 | 0.003 | 0.004 | 0.017 | 820 | 23.3 |
| 3.8 | 0.004 | 0.006 | 0.013 | 0.006 | 0.457 | 0.001 | 0.013 | 0.000 | 0.005 | 0.002 | 0.007 | 0.000 | 0.005 | 0.002 | 0.010 | 650 | 18.8 |
| 4.0 | 0.007 | 0.003 | 0.006 | 0.004 | 0.286 | 0.001 | 0.008 | 0.000 | 0.004 | 0.001 | 0.004 | 0.000 | 0.007 | 0.001 | 0.005 | 461 | 13.6 |
| 4.2 | 0.014 | 0.001 | 0.004 | 0.004 | 0.205 | 0.001 | 0.003 | 0.000 | 0.002 | 0.000 | 0.002 | 0.000 | 0.007 | 0.001 | 0.003 | 312 | 9.34 |
| 4.4 | 0.013 | 0.000 | 0.003 | 0.002 | 0.138 | 0.000 | 0.001 | 0.000 | 0.001 | 0.000 | 0.001 | 0.000 | 0.005 | 0.000 | 0.002 | 191 | 5.77 |
| 4.6 | 0.003 | 0.000 | 0.001 | 0.000 | 0.031 | 0.000 | 0.000 | 0.000 | 0.000 | 0.000 | 0.000 | 0.000 | 0.001 | 0.000 | 0.000 | 87.7 | 2.66 |
| 4.8 | 0.000 | 0.000 | 0.000 | 0.000 | 0.002 | 0.000 | 0.000 | 0.000 | 0.000 | 0.000 | 0.000 | 0.000 | 0.000 | 0.000 | 0.000 | 25.7 | 0.781 |
| 5.8 | 0.000 | 0.000 | 0.000 | 0.000 | 0.001 | 0.002 | 0.000 | 0.000 | 0.000 | 0.000 | 0.000 | 0.000 | 0.000 | 0.000 | 0.000 | 18.2 | 1 |
| 6.0 | 0.000 | 0.000 | 0.000 | 0.003 | 0.008 | 0.025 | 0.000 | 0.000 | 0.000 | 0.000 | 0.000 | 0.000 | 0.000 | 0.000 | 0.000 | 53.1 | 2.93 |
| 6.2 | 0.000 | 0.000 | 0.000 | 0.007 | 0.027 | 0.077 | 0.000 | 0.000 | 0.000 | 0.000 | 0.000 | 0.000 | 0.000 | 0.000 | 0.000 | 95.3 | 5.24 |
| 6.4 | 0.000 | 0.000 | 0.000 | 0.007 | 0.034 | 0.095 | 0.000 | 0.000 | 0.000 | 0.000 | 0.000 | 0.000 | 0.000 | 0.000 | 0.000 | 109 | 5.96 |
| 6.6 | 0.000 | 0.000 | 0.000 | 0.004 | 0.021 | 0.057 | 0.000 | 0.000 | 0.000 | 0.000 | 0.000 | 0.000 | 0.000 | 0.000 | 0.000 | 79.2 | 4.33 |
| 6.8 | 0.000 | 0.000 | 0.000 | 0.001 | 0.003 | 0.009 | 0.000 | 0.000 | 0.000 | 0.000 | 0.000 | 0.000 | 0.000 | 0.000 | 0.000 | 37.1 | 1.95 |
| 7.2 | 0.000 | 0.000 | 0.000 | 0.000 | 0.000 | 0.000 | 0.000 | 0.000 | 0.000 | 0.000 | 0.000 | 0.001 | 0.000 | 0.000 | 0.000 | 167 | 0.809 |
| 7.4 | 0.000 | 0.000 | 0.000 | 0.000 | 0.000 | 0.000 | 0.000 | 0.000 | 0.000 | 0.000 | 0.000 | 0.062 | 0.000 | 0.000 | 0.000 | 686 | 3.02 |
| 7.6 | 0.000 | 0.000 | 0.000 | 0.000 | 0.001 | 0.000 | 0.000 | 0.000 | 0.000 | 0.000 | 0.000 | 0.583 | 0.000 | 0.000 | 0.000 | 1570 | 6.92 |
| 7.8 | 0.000 | 0.000 | 0.000 | 0.000 | 0.001 | 0.000 | 0.000 | 0.000 | 0.000 | 0.000 | 0.000 | 1.058 | 0.000 | 0.000 | 0.000 | 2040 | 8.96 |
| 8.0 | 0.000 | 0.000 | 0.000 | 0.000 | 0.001 | 0.000 | 0.000 | 0.000 | 0.000 | 0.000 | 0.000 | 0.514 | 0.000 | 0.000 | 0.000 | 1520 | 6.68 |
| 8.2 | 0.000 | 0.000 | 0.000 | 0.000 | 0.000 | 0.000 | 0.000 | 0.000 | 0.000 | 0.000 | 0.000 | 0.083 | 0.000 | 0.000 | 0.000 | 664 | 2.92 |
| 8.4 | 0.000 | 0.000 | 0.000 | 0.000 | 0.000 | 0.000 | 0.000 | 0.000 | 0.000 | 0.000 | 0.000 | 0.003 | 0.000 | 0.000 | 0.000 | 172 | 0.757 |
| 13.8 | 0.000 | 0.000 | 0.000 | 0.019 | 0.000 | 0.000 | 0.000 | 0.000 | 0.000 | 0.000 | 0.000 | 0.000 | 0.000 | 0.000 | 0.000 | 159 | 9.49 |
| 14.0 | 0.000 | 0.000 | 0.000 | 0.226 | 0.000 | 0.000 | 0.000 | 0.001 | 0.000 | 0.002 | 0.000 | 0.000 | 0.000 | 0.000 | 0.000 | 470 | 28.2 |
| 14.2 | 0.000 | 0.000 | 0.000 | 0.653 | 0.001 | 0.001 | 0.001 | 0.002 | 0.000 | 0.005 | 0.001 | 0.000 | 0.000 | 0.001 | 0.001 | 941 | 56.5 |
| 14.4 | 0.000 | 0.001 | 0.001 | 0.958 | 0.001 | 0.001 | 0.001 | 0.001 | 0.000 | 0.006 | 0.001 | 0.000 | 0.000 | 0.003 | 0.001 | 1430 | 86.1 |
| 14.6 | 0.000 | 0.004 | 0.004 | 1.423 | 0.001 | 0.001 | 0.001 | 0.000 | 0.000 | 0.006 | 0.001 | 0.000 | 0.000 | 0.006 | 0.002 | 1720 | 103 |
| 14.8 | 0.001 | 0.004 | 0.004 | 1.235 | 0.001 | 0.001 | 0.000 | 0.000 | 0.001 | 0.004 | 0.001 | 0.000 | 0.001 | 0.004 | 0.002 | 1550 | 93.3 |
| 15.0 | 0.002 | 0.002 | 0.001 | 0.612 | 0.001 | 0.001 | 0.000 | 0.000 | 0.001 | 0.001 | 0.000 | 0.000 | 0.001 | 0.002 | 0.001 | 1020 | 61.4 |
| 15.2 | 0.002 | 0.000 | 0.000 | 0.248 | 0.000 | 0.001 | 0.000 | 0.000 | 0.000 | 0.000 | 0.000 | 0.000 | 0.001 | 0.000 | 0.000 | 501 | 30.1 |
| 15.4 | 0.001 | 0.000 | 0.000 | 0.052 | 0.000 | 0.000 | 0.000 | 0.000 | 0.000 | 0.000 | 0.000 | 0.000 | 0.000 | 0.000 | 0.000 | 184 | 11.1 |
| 15.6 | 0.000 | 0.000 | 0.000 | 0.003 | 0.000 | 0.000 | 0.000 | 0.000 | 0.000 | 0.000 | 0.000 | 0.000 | 0.000 | 0.000 | 0.000 | 47.4 | 2.85 |
| 20.2 | 0.000 | 0.000 | 0.000 | 0.000 | 0.000 | 0.000 | 0.000 | 0.000 | 0.000 | 0.001 | 0.000 | 0.000 | 0.000 | 0.000 | 0.000 | 45.6 | 2.58 |
| 20.4 | 0.000 | 0.000 | 0.000 | 0.000 | 0.000 | 0.000 | 0.000 | 0.000 | 0.000 | 0.027 | 0.000 | 0.000 | 0.000 | 0.000 | 0.000 | 188 | 10.4 |
| 20.6 | 0.000 | 0.000 | 0.000 | 0.002 | 0.000 | 0.000 | 0.000 | 0.000 | 0.000 | 0.231 | 0.000 | 0.000 | 0.000 | 0.000 | 0.000 | 488 | 24.1 |
| 20.8 | 0.000 | 0.000 | 0.000 | 0.003 | 0.001 | 0.000 | 0.000 | 0.007 | 0.000 | 0.378 | 0.000 | 0.000 | 0.000 | 0.000 | 0.000 | 1060 | 36.5 |
| 21.0 | 0.000 | 0.000 | 0.000 | 0.002 | 0.001 | 0.000 | 0.000 | 0.234 | 0.000 | 0.202 | 0.000 | 0.000 | 0.000 | 0.000 | 0.000 | 2260 | 47.1 |
| 21.2 | 0.000 | 0.000 | 0.000 | 0.001 | 0.000 | 0.000 | 0.000 | 1.381 | 0.000 | 0.056 | 0.000 | 0.000 | 0.000 | 0.000 | 0.000 | 3650 | 56.5 |
| 21.4 | 0.000 | 0.000 | 0.000 | 0.001 | 0.000 | 0.000 | 0.000 | 1.398 | 0.000 | 0.004 | 0.000 | 0.000 | 0.000 | 0.000 | 0.000 | 3530 | 49.1 |
| 21.6 | 0.000 | 0.000 | 0.000 | 0.000 | 0.000 | 0.000 | 0.000 | 0.243 | 0.000 | 0.000 | 0.000 | 0.000 | 0.000 | 0.000 | 0.000 | 1900 | 25.5 |
| 21.8 | 0.000 | 0.000 | 0.000 | 0.000 | 0.000 | 0.000 | 0.000 | 0.007 | 0.000 | 0.000 | 0.000 | 0.000 | 0.000 | 0.000 | 0.000 | 556 | 7.38 |
| 23.0 | 0.000 | 0.000 | 0.000 | 0.000 | 0.000 | 0.000 | 0.000 | 0.000 | 0.000 | 0.023 | 0.000 | 0.000 | 0.000 | 0.000 | 0.000 | 173 | 9.9 |
| 23.2 | 0.000 | 0.000 | 0.000 | 0.001 | 0.000 | 0.000 | 0.000 | 0.000 | 0.000 | 0.220 | 0.000 | 0.000 | 0.000 | 0.000 | 0.000 | 402 | 22.9 |
| 23.4 | 0.000 | 0.000 | 0.000 | 0.001 | 0.000 | 0.000 | 0.000 | 0.000 | 0.000 | 0.401 | 0.000 | 0.000 | 0.000 | 0.000 | 0.000 | 531 | 30.3 |
| 23.6 | 0.000 | 0.000 | 0.000 | 0.001 | 0.000 | 0.000 | 0.000 | 0.000 | 0.000 | 0.218 | 0.000 | 0.000 | 0.000 | 0.000 | 0.000 | 415 | 23.7 |
| 23.8 | 0.000 | 0.000 | 0.000 | 0.000 | 0.000 | 0.000 | 0.000 | 0.000 | 0.000 | 0.054 | 0.000 | 0.000 | 0.000 | 0.000 | 0.000 | 200 | 11.4 |
| 24.0 | 0.000 | 0.000 | 0.000 | 0.000 | 0.000 | 0.000 | 0.000 | 0.000 | 0.000 | 0.004 | 0.000 | 0.000 | 0.000 | 0.000 | 0.000 | 79 | 4.58 |
| 24.2 | 0.000 | 0.000 | 0.000 | 0.000 | 0.000 | 0.000 | 0.000 | 0.000 | 0.000 | 0.000 | 0.000 | 0.000 | 0.000 | 0.003 | 0.000 | 141 | 8.45 |
| 24.4 | 0.000 | 0.000 | 0.000 | 0.000 | 0.000 | 0.000 | 0.000 | 0.000 | 0.000 | 0.000 | 0.000 | 0.000 | 0.000 | 0.098 | 0.000 | 475 | 28.7 |
| 24.6 | 0.000 | 0.000 | 0.000 | 0.002 | 0.001 | 0.000 | 0.000 | 0.000 | 0.000 | 0.000 | 0.000 | 0.000 | 0.000 | 0.615 | 0.000 | 971 | 58.6 |
| 24.8 | 0.000 | 0.000 | 0.000 | 0.003 | 0.001 | 0.000 | 0.000 | 0.000 | 0.000 | 0.000 | 0.000 | 0.000 | 0.000 | 0.892 | 0.000 | 1110 | 67.3 |
| 25.0 | 0.000 | 0.000 | 0.000 | 0.001 | 0.000 | 0.000 | 0.000 | 0.000 | 0.000 | 0.000 | 0.000 | 0.000 | 0.000 | 0.274 | 0.000 | 713 | 43 |
| 25.2 | 0.000 | 0.000 | 0.000 | 0.000 | 0.000 | 0.000 | 0.000 | 0.000 | 0.000 | 0.000 | 0.000 | 0.000 | 0.000 | 0.016 | 0.000 | 253 | 15.3 |
| 29.2 | 0.000 | 0.002 | 0.000 | 0.000 | 0.000 | 0.000 | 0.000 | 0.000 | 0.000 | 0.000 | 0.000 | 0.000 | 0.000 | 0.000 | 0.000 | 97.2 | 1.29 |
| 29.4 | 0.000 | 0.087 | 0.000 | 0.000 | 0.000 | 0.000 | 0.000 | 0.000 | 0.000 | 0.000 | 0.000 | 0.000 | 0.000 | 0.000 | 0.000 | 369 | 4.88 |
| 29.6 | 0.000 | 0.683 | 0.000 | 0.001 | 0.000 | 0.000 | 0.000 | 0.000 | 0.000 | 0.000 | 0.000 | 0.000 | 0.000 | 0.000 | 0.000 | 757 | 10 |
| 29.8 | 0.000 | 0.925 | 0.000 | 0.001 | 0.000 | 0.000 | 0.000 | 0.000 | 0.000 | 0.000 | 0.000 | 0.000 | 0.000 | 0.000 | 0.000 | 841 | 11.1 |
| 30.0 | 0.000 | 0.216 | 0.000 | 0.000 | 0.000 | 0.000 | 0.000 | 0.000 | 0.000 | 0.000 | 0.000 | 0.000 | 0.000 | 0.000 | 0.000 | 507 | 6.71 |
| 30.2 | 0.000 | 0.009 | 0.000 | 0.000 | 0.000 | 0.000 | 0.000 | 0.000 | 0.000 | 0.000 | 0.000 | 0.000 | 0.000 | 0.000 | 0.000 | 165 | 2.19 |

The peaks at 1.5 keV are below. A peak's place in LAK is the energy that has the same share of the electrons above it.

| Phase | Binding energy (eV) | In LAK (eV) | Height (b/eV per atom) | Made of |
| --- | --- | --- | --- | --- |
| F1-156 | 2.0 ± <0.1 | 2.0 | 1150 | Br p 93% |
| F1-156 | 3.3 ± <0.1 | 3.3 | 900 | Br p 90% |
| F1-156 | 6.4 ± 0.1 | 6.3 | 109 | Sn s 61%, Br p 30% |
| F1-156 | 7.8 ± 0.2 | 8.0 | 2040 | Gd f 100% |
| F1-156 | 14.6 ± 0.1 | 14.7 | 1720 | Br s 98% |
| F1-156 | 21.3 ± 0.2 | 21.5 | 3850 | Sn d 97% |
| F1-156 | 23.4 ± <0.1 | 23.4 | 531 | Gd p 100% |
| F1-156 | 24.7 ± 0.1 | 24.6 | 1120 | Ho p 100% |
| F1-156 | 29.7 ± 0.5 | 30.2 | 862 | Sc p 100% |

### GdHoScSnBr11, polymorph F1, ordering F1-1

In r²SCAN+U, on a 4×2×2 mesh, the highest filled level is at 1.1014 eV. The settings and the last cycles are below, and then, as a sample of VASP's projections, those of the highest filled band of spin up at the first k-point. The atoms are 4 Sc, 44 Br, 4 Sn, 4 Gd, 4 Ho, in that order.

```
ENCUT = 500
ISMEAR = 0
SIGMA = 0.03
ISPIN = 2
LDAU = True
LDAUL = -1 -1 -1 3 -1
LDAUU = 0.0 0.0 0.0 5.2 0.0
METAGGA = R2SCAN
LORBIT = 1
RWIGS = 1.45 1.2 1.39 1.45 1.45

       N       E                     dE             d eps       ncg     rms          rms(c)
DAV:  27    -0.113953443728E+04   -0.66865E-04   -0.77128E-04 17355   0.861E-02    0.303E-02
DAV:  28    -0.113953448605E+04   -0.48765E-04   -0.51177E-04 16455   0.711E-02
   1 F= -.11395345E+04 E0= -.11395345E+04  d E =-.784593E-22  mag=    28.0000

band   272 # energy    1.10142859 # occ.  1.00000000
ion      s     py     pz     px    dxy    dyz    dz2    dxz  x2-y2  fy3x2   fxyz   fyz2    fz3   fxz2   fzx2    fx3    tot
    1  0.000  0.000  0.000  0.000  0.000  0.001  0.000  0.000  0.000  0.000  0.000  0.000  0.000  0.000  0.000  0.000  0.001
    2  0.000  0.000  0.000  0.000  0.000  0.000  0.000  0.000  0.000  0.000  0.000  0.000  0.000  0.000  0.000  0.000  0.001
    3  0.000  0.000  0.000  0.000  0.000  0.001  0.000  0.000  0.000  0.000  0.000  0.000  0.000  0.000  0.000  0.000  0.001
    4  0.000  0.000  0.000  0.000  0.000  0.000  0.000  0.000  0.000  0.000  0.000  0.000  0.000  0.000  0.000  0.000  0.001
    5  0.000  0.006  0.000  0.002  0.000  0.000  0.000  0.000  0.000  0.000  0.000  0.000  0.000  0.000  0.000  0.000  0.008
    6  0.000  0.000  0.001  0.000  0.000  0.000  0.000  0.000  0.000  0.000  0.000  0.000  0.000  0.000  0.000  0.000  0.001
    7  0.000  0.014  0.001  0.000  0.000  0.000  0.000  0.000  0.000  0.000  0.000  0.000  0.000  0.000  0.000  0.000  0.015
    8  0.000  0.000  0.001  0.000  0.000  0.000  0.000  0.000  0.000  0.000  0.000  0.000  0.000  0.000  0.000  0.000  0.001
    9  0.000  0.025  0.000  0.005  0.000  0.000  0.000  0.000  0.000  0.000  0.000  0.000  0.000  0.000  0.000  0.000  0.030
   10  0.000  0.019  0.003  0.000  0.000  0.000  0.000  0.000  0.000  0.000  0.000  0.000  0.000  0.000  0.000  0.000  0.023
   11  0.000  0.000  0.000  0.000  0.000  0.000  0.000  0.000  0.000  0.000  0.000  0.000  0.000  0.000  0.000  0.000  0.000
   12  0.000  0.000  0.000  0.000  0.000  0.000  0.000  0.000  0.000  0.000  0.000  0.000  0.000  0.000  0.000  0.000  0.000
   13  0.000  0.000  0.000  0.000  0.000  0.000  0.000  0.000  0.000  0.000  0.000  0.000  0.000  0.000  0.000  0.000  0.000
   14  0.000  0.006  0.014  0.006  0.000  0.000  0.000  0.000  0.000  0.000  0.000  0.000  0.000  0.000  0.000  0.000  0.026
   15  0.000  0.003  0.000  0.017  0.000  0.000  0.000  0.000  0.000  0.000  0.000  0.000  0.000  0.000  0.000  0.000  0.020
   16  0.000  0.012  0.001  0.000  0.000  0.000  0.000  0.000  0.000  0.000  0.000  0.000  0.000  0.000  0.000  0.000  0.013
   17  0.000  0.000  0.000  0.000  0.000  0.000  0.000  0.000  0.000  0.000  0.000  0.000  0.000  0.000  0.000  0.000  0.000
   18  0.000  0.006  0.000  0.002  0.000  0.000  0.000  0.000  0.000  0.000  0.000  0.000  0.000  0.000  0.000  0.000  0.009
   19  0.000  0.000  0.000  0.000  0.000  0.000  0.000  0.000  0.000  0.000  0.000  0.000  0.000  0.000  0.000  0.000  0.000
   20  0.000  0.003  0.000  0.016  0.000  0.000  0.000  0.000  0.000  0.000  0.000  0.000  0.000  0.000  0.000  0.000  0.019
   21  0.000  0.005  0.012  0.005  0.000  0.000  0.000  0.000  0.000  0.000  0.000  0.000  0.000  0.000  0.000  0.000  0.022
   22  0.000  0.000  0.000  0.000  0.000  0.000  0.000  0.000  0.000  0.000  0.000  0.000  0.000  0.000  0.000  0.000  0.000
   23  0.000  0.000  0.000  0.000  0.000  0.000  0.000  0.000  0.000  0.000  0.000  0.000  0.000  0.000  0.000  0.000  0.000
   24  0.000  0.000  0.000  0.000  0.000  0.000  0.000  0.000  0.000  0.000  0.000  0.000  0.000  0.000  0.000  0.000  0.000
   25  0.000  0.020  0.003  0.000  0.000  0.000  0.000  0.000  0.000  0.000  0.000  0.000  0.000  0.000  0.000  0.000  0.024
   26  0.000  0.025  0.000  0.004  0.000  0.000  0.000  0.000  0.000  0.000  0.000  0.000  0.000  0.000  0.000  0.000  0.029
   27  0.000  0.006  0.000  0.002  0.000  0.000  0.000  0.000  0.000  0.000  0.000  0.000  0.000  0.000  0.000  0.000  0.009
   28  0.000  0.000  0.001  0.000  0.000  0.000  0.000  0.000  0.000  0.000  0.000  0.000  0.000  0.000  0.000  0.000  0.001
   29  0.000  0.012  0.001  0.000  0.000  0.000  0.000  0.000  0.000  0.000  0.000  0.000  0.000  0.000  0.000  0.000  0.013
   30  0.000  0.000  0.001  0.000  0.000  0.000  0.000  0.000  0.000  0.000  0.000  0.000  0.000  0.000  0.000  0.000  0.001
   31  0.000  0.025  0.000  0.004  0.000  0.000  0.000  0.000  0.000  0.000  0.000  0.000  0.000  0.000  0.000  0.000  0.029
   32  0.000  0.020  0.003  0.000  0.000  0.000  0.000  0.000  0.000  0.000  0.000  0.000  0.000  0.000  0.000  0.000  0.024
   33  0.000  0.000  0.000  0.000  0.000  0.000  0.000  0.000  0.000  0.000  0.000  0.000  0.000  0.000  0.000  0.000  0.000
   34  0.000  0.000  0.000  0.000  0.000  0.000  0.000  0.000  0.000  0.000  0.000  0.000  0.000  0.000  0.000  0.000  0.000
   35  0.000  0.000  0.000  0.000  0.000  0.000  0.000  0.000  0.000  0.000  0.000  0.000  0.000  0.000  0.000  0.000  0.000
   36  0.000  0.005  0.012  0.005  0.000  0.000  0.000  0.000  0.000  0.000  0.000  0.000  0.000  0.000  0.000  0.000  0.022
   37  0.000  0.003  0.000  0.016  0.000  0.000  0.000  0.000  0.000  0.000  0.000  0.000  0.000  0.000  0.000  0.000  0.019
   38  0.000  0.014  0.001  0.000  0.000  0.000  0.000  0.000  0.000  0.000  0.000  0.000  0.000  0.000  0.000  0.000  0.015
   39  0.000  0.000  0.000  0.000  0.000  0.000  0.000  0.000  0.000  0.000  0.000  0.000  0.000  0.000  0.000  0.000  0.000
   40  0.000  0.006  0.000  0.002  0.000  0.000  0.000  0.000  0.000  0.000  0.000  0.000  0.000  0.000  0.000  0.000  0.008
   41  0.000  0.000  0.000  0.000  0.000  0.000  0.000  0.000  0.000  0.000  0.000  0.000  0.000  0.000  0.000  0.000  0.000
   42  0.000  0.003  0.000  0.017  0.000  0.000  0.000  0.000  0.000  0.000  0.000  0.000  0.000  0.000  0.000  0.000  0.020
   43  0.000  0.006  0.014  0.006  0.000  0.000  0.000  0.000  0.000  0.000  0.000  0.000  0.000  0.000  0.000  0.000  0.026
   44  0.000  0.000  0.000  0.000  0.000  0.000  0.000  0.000  0.000  0.000  0.000  0.000  0.000  0.000  0.000  0.000  0.000
   45  0.000  0.000  0.000  0.000  0.000  0.000  0.000  0.000  0.000  0.000  0.000  0.000  0.000  0.000  0.000  0.000  0.000
   46  0.000  0.000  0.000  0.000  0.000  0.000  0.000  0.000  0.000  0.000  0.000  0.000  0.000  0.000  0.000  0.000  0.000
   47  0.000  0.019  0.003  0.000  0.000  0.000  0.000  0.000  0.000  0.000  0.000  0.000  0.000  0.000  0.000  0.000  0.023
   48  0.000  0.025  0.000  0.005  0.000  0.000  0.000  0.000  0.000  0.000  0.000  0.000  0.000  0.000  0.000  0.000  0.030
   49  0.047  0.000  0.001  0.003  0.000  0.000  0.000  0.000  0.000  0.000  0.000  0.000  0.000  0.000  0.000  0.000  0.052
   50  0.044  0.000  0.001  0.003  0.000  0.000  0.000  0.000  0.000  0.000  0.000  0.000  0.000  0.000  0.000  0.000  0.049
   51  0.044  0.000  0.001  0.003  0.000  0.000  0.000  0.000  0.000  0.000  0.000  0.000  0.000  0.000  0.000  0.000  0.049
   52  0.047  0.000  0.001  0.003  0.000  0.000  0.000  0.000  0.000  0.000  0.000  0.000  0.000  0.000  0.000  0.000  0.052
   53  0.000  0.000  0.000  0.000  0.000  0.000  0.000  0.000  0.000  0.000  0.000  0.000  0.000  0.000  0.000  0.000  0.000
   54  0.000  0.000  0.000  0.000  0.000  0.000  0.000  0.000  0.000  0.000  0.000  0.000  0.000  0.000  0.000  0.000  0.000
   55  0.000  0.000  0.000  0.000  0.000  0.000  0.000  0.000  0.000  0.000  0.000  0.000  0.000  0.000  0.000  0.000  0.000
   56  0.000  0.000  0.000  0.000  0.000  0.000  0.000  0.000  0.000  0.000  0.000  0.000  0.000  0.000  0.000  0.000  0.000
   57  0.000  0.000  0.000  0.000  0.000  0.000  0.000  0.000  0.000  0.000  0.000  0.000  0.000  0.000  0.000  0.000  0.000
   58  0.000  0.000  0.000  0.000  0.000  0.000  0.000  0.000  0.000  0.000  0.000  0.000  0.000  0.000  0.000  0.000  0.000
   59  0.000  0.000  0.000  0.000  0.000  0.000  0.000  0.000  0.000  0.000  0.000  0.000  0.000  0.000  0.000  0.000  0.000
   60  0.000  0.000  0.000  0.000  0.000  0.000  0.000  0.000  0.000  0.000  0.000  0.000  0.000  0.000  0.000  0.000  0.000
tot    0.183  0.289  0.078  0.129  0.001  0.005  0.002  0.001  0.000  0.000  0.000  0.001  0.000  0.000  0.000  0.000  0.689
```

In LAK+U, on a 4×2×2 mesh, the highest filled level is at 1.2036 eV. The settings and the last cycles are below, and then, as a sample of VASP's projections, those of the highest filled band of spin up at the first k-point. The atoms are 4 Sc, 44 Br, 4 Sn, 4 Gd, 4 Ho, in that order.

```
ENCUT = 500
ISMEAR = 0
SIGMA = 0.03
ISPIN = 2
LDAU = True
LDAUL = -1 -1 -1 3 -1
LDAUU = 0.0 0.0 0.0 5.2 0.0
METAGGA = LAK
LORBIT = 1
RWIGS = 1.45 1.2 1.39 1.45 1.45

       N       E                     dE             d eps       ncg     rms          rms(c)
DAV:  30     0.112176538202E+04   -0.22396E-03   -0.23547E-04 18045   0.830E-02    0.189E-01
DAV:  31     0.112176533195E+04   -0.50073E-04   -0.14908E-04 16875   0.867E-02
   1 F= 0.11217653E+04 E0= 0.11217653E+04  d E =-.252579E-29  mag=    28.0000

band   272 # energy    1.20357190 # occ.  1.00000000
ion      s     py     pz     px    dxy    dyz    dz2    dxz  x2-y2  fy3x2   fxyz   fyz2    fz3   fxz2   fzx2    fx3    tot
    1  0.000  0.000  0.000  0.000  0.000  0.001  0.000  0.000  0.000  0.000  0.000  0.000  0.000  0.000  0.000  0.000  0.001
    2  0.000  0.000  0.000  0.000  0.000  0.000  0.000  0.000  0.000  0.000  0.000  0.000  0.000  0.000  0.000  0.000  0.001
    3  0.000  0.000  0.000  0.000  0.000  0.001  0.000  0.000  0.000  0.000  0.000  0.000  0.000  0.000  0.000  0.000  0.001
    4  0.000  0.000  0.000  0.000  0.000  0.000  0.000  0.000  0.000  0.000  0.000  0.000  0.000  0.000  0.000  0.000  0.001
    5  0.000  0.006  0.000  0.002  0.000  0.000  0.000  0.000  0.000  0.000  0.000  0.000  0.000  0.000  0.000  0.000  0.008
    6  0.000  0.000  0.001  0.000  0.000  0.000  0.000  0.000  0.000  0.000  0.000  0.000  0.000  0.000  0.000  0.000  0.001
    7  0.000  0.013  0.001  0.000  0.000  0.000  0.000  0.000  0.000  0.000  0.000  0.000  0.000  0.000  0.000  0.000  0.014
    8  0.000  0.000  0.001  0.000  0.000  0.000  0.000  0.000  0.000  0.000  0.000  0.000  0.000  0.000  0.000  0.000  0.001
    9  0.000  0.025  0.000  0.005  0.000  0.000  0.000  0.000  0.000  0.000  0.000  0.000  0.000  0.000  0.000  0.000  0.030
   10  0.000  0.018  0.003  0.000  0.000  0.000  0.000  0.000  0.000  0.000  0.000  0.000  0.000  0.000  0.000  0.000  0.022
   11  0.000  0.000  0.000  0.000  0.000  0.000  0.000  0.000  0.000  0.000  0.000  0.000  0.000  0.000  0.000  0.000  0.000
   12  0.000  0.000  0.000  0.000  0.000  0.000  0.000  0.000  0.000  0.000  0.000  0.000  0.000  0.000  0.000  0.000  0.000
   13  0.000  0.000  0.000  0.000  0.000  0.000  0.000  0.000  0.000  0.000  0.000  0.000  0.000  0.000  0.000  0.000  0.000
   14  0.000  0.006  0.014  0.005  0.000  0.000  0.000  0.000  0.000  0.000  0.000  0.000  0.000  0.000  0.000  0.000  0.025
   15  0.000  0.003  0.000  0.017  0.000  0.000  0.000  0.000  0.000  0.000  0.000  0.000  0.000  0.000  0.000  0.000  0.020
   16  0.000  0.012  0.001  0.000  0.000  0.000  0.000  0.000  0.000  0.000  0.000  0.000  0.000  0.000  0.000  0.000  0.013
   17  0.000  0.000  0.000  0.000  0.000  0.000  0.000  0.000  0.000  0.000  0.000  0.000  0.000  0.000  0.000  0.000  0.000
   18  0.000  0.006  0.000  0.002  0.000  0.000  0.000  0.000  0.000  0.000  0.000  0.000  0.000  0.000  0.000  0.000  0.009
   19  0.000  0.000  0.000  0.000  0.000  0.000  0.000  0.000  0.000  0.000  0.000  0.000  0.000  0.000  0.000  0.000  0.000
   20  0.000  0.003  0.000  0.016  0.000  0.000  0.000  0.000  0.000  0.000  0.000  0.000  0.000  0.000  0.000  0.000  0.019
   21  0.000  0.005  0.012  0.004  0.000  0.000  0.000  0.000  0.000  0.000  0.000  0.000  0.000  0.000  0.000  0.000  0.021
   22  0.000  0.000  0.000  0.000  0.000  0.000  0.000  0.000  0.000  0.000  0.000  0.000  0.000  0.000  0.000  0.000  0.000
   23  0.000  0.000  0.000  0.000  0.000  0.000  0.000  0.000  0.000  0.000  0.000  0.000  0.000  0.000  0.000  0.000  0.000
   24  0.000  0.000  0.000  0.000  0.000  0.000  0.000  0.000  0.000  0.000  0.000  0.000  0.000  0.000  0.000  0.000  0.000
   25  0.000  0.020  0.003  0.000  0.000  0.000  0.000  0.000  0.000  0.000  0.000  0.000  0.000  0.000  0.000  0.000  0.024
   26  0.000  0.025  0.000  0.004  0.000  0.000  0.000  0.000  0.000  0.000  0.000  0.000  0.000  0.000  0.000  0.000  0.029
   27  0.000  0.006  0.000  0.002  0.000  0.000  0.000  0.000  0.000  0.000  0.000  0.000  0.000  0.000  0.000  0.000  0.009
   28  0.000  0.000  0.001  0.000  0.000  0.000  0.000  0.000  0.000  0.000  0.000  0.000  0.000  0.000  0.000  0.000  0.001
   29  0.000  0.012  0.001  0.000  0.000  0.000  0.000  0.000  0.000  0.000  0.000  0.000  0.000  0.000  0.000  0.000  0.013
   30  0.000  0.000  0.001  0.000  0.000  0.000  0.000  0.000  0.000  0.000  0.000  0.000  0.000  0.000  0.000  0.000  0.001
   31  0.000  0.025  0.000  0.004  0.000  0.000  0.000  0.000  0.000  0.000  0.000  0.000  0.000  0.000  0.000  0.000  0.029
   32  0.000  0.020  0.003  0.000  0.000  0.000  0.000  0.000  0.000  0.000  0.000  0.000  0.000  0.000  0.000  0.000  0.024
   33  0.000  0.000  0.000  0.000  0.000  0.000  0.000  0.000  0.000  0.000  0.000  0.000  0.000  0.000  0.000  0.000  0.000
   34  0.000  0.000  0.000  0.000  0.000  0.000  0.000  0.000  0.000  0.000  0.000  0.000  0.000  0.000  0.000  0.000  0.000
   35  0.000  0.000  0.000  0.000  0.000  0.000  0.000  0.000  0.000  0.000  0.000  0.000  0.000  0.000  0.000  0.000  0.000
   36  0.000  0.005  0.012  0.004  0.000  0.000  0.000  0.000  0.000  0.000  0.000  0.000  0.000  0.000  0.000  0.000  0.021
   37  0.000  0.003  0.000  0.016  0.000  0.000  0.000  0.000  0.000  0.000  0.000  0.000  0.000  0.000  0.000  0.000  0.019
   38  0.000  0.013  0.001  0.000  0.000  0.000  0.000  0.000  0.000  0.000  0.000  0.000  0.000  0.000  0.000  0.000  0.014
   39  0.000  0.000  0.000  0.000  0.000  0.000  0.000  0.000  0.000  0.000  0.000  0.000  0.000  0.000  0.000  0.000  0.000
   40  0.000  0.006  0.000  0.002  0.000  0.000  0.000  0.000  0.000  0.000  0.000  0.000  0.000  0.000  0.000  0.000  0.008
   41  0.000  0.000  0.000  0.000  0.000  0.000  0.000  0.000  0.000  0.000  0.000  0.000  0.000  0.000  0.000  0.000  0.000
   42  0.000  0.003  0.000  0.017  0.000  0.000  0.000  0.000  0.000  0.000  0.000  0.000  0.000  0.000  0.000  0.000  0.020
   43  0.000  0.006  0.014  0.005  0.000  0.000  0.000  0.000  0.000  0.000  0.000  0.000  0.000  0.000  0.000  0.000  0.025
   44  0.000  0.000  0.000  0.000  0.000  0.000  0.000  0.000  0.000  0.000  0.000  0.000  0.000  0.000  0.000  0.000  0.000
   45  0.000  0.000  0.000  0.000  0.000  0.000  0.000  0.000  0.000  0.000  0.000  0.000  0.000  0.000  0.000  0.000  0.000
   46  0.000  0.000  0.000  0.000  0.000  0.000  0.000  0.000  0.000  0.000  0.000  0.000  0.000  0.000  0.000  0.000  0.000
   47  0.000  0.018  0.003  0.000  0.000  0.000  0.000  0.000  0.000  0.000  0.000  0.000  0.000  0.000  0.000  0.000  0.022
   48  0.000  0.025  0.000  0.005  0.000  0.000  0.000  0.000  0.000  0.000  0.000  0.000  0.000  0.000  0.000  0.000  0.030
   49  0.048  0.000  0.001  0.004  0.000  0.000  0.000  0.000  0.000  0.000  0.000  0.000  0.000  0.000  0.000  0.000  0.053
   50  0.045  0.000  0.001  0.003  0.000  0.000  0.000  0.000  0.000  0.000  0.000  0.000  0.000  0.000  0.000  0.000  0.051
   51  0.045  0.000  0.001  0.003  0.000  0.000  0.000  0.000  0.000  0.000  0.000  0.000  0.000  0.000  0.000  0.000  0.051
   52  0.048  0.000  0.001  0.004  0.000  0.000  0.000  0.000  0.000  0.000  0.000  0.000  0.000  0.000  0.000  0.000  0.053
   53  0.000  0.000  0.000  0.000  0.000  0.000  0.000  0.000  0.000  0.000  0.000  0.000  0.000  0.000  0.000  0.000  0.000
   54  0.000  0.000  0.000  0.000  0.000  0.000  0.000  0.000  0.000  0.000  0.000  0.000  0.000  0.000  0.000  0.000  0.000
   55  0.000  0.000  0.000  0.000  0.000  0.000  0.000  0.000  0.000  0.000  0.000  0.000  0.000  0.000  0.000  0.000  0.000
   56  0.000  0.000  0.000  0.000  0.000  0.000  0.000  0.000  0.000  0.000  0.000  0.000  0.000  0.000  0.000  0.000  0.000
   57  0.000  0.000  0.000  0.000  0.000  0.000  0.000  0.000  0.000  0.000  0.000  0.000  0.000  0.000  0.000  0.000  0.000
   58  0.000  0.000  0.000  0.000  0.000  0.000  0.000  0.000  0.000  0.000  0.000  0.000  0.000  0.000  0.000  0.000  0.000
   59  0.000  0.000  0.000  0.000  0.000  0.000  0.000  0.000  0.000  0.000  0.000  0.000  0.000  0.000  0.000  0.000  0.000
   60  0.000  0.000  0.000  0.000  0.000  0.000  0.000  0.000  0.000  0.000  0.000  0.000  0.000  0.000  0.000  0.000  0.000
tot    0.188  0.285  0.077  0.128  0.001  0.004  0.002  0.001  0.000  0.000  0.000  0.001  0.000  0.000  0.000  0.000  0.687
```

The filled states of r²SCAN+U, per eV and atom, summed from VASP's projections with a Gaussian of standard deviation 0.15 eV, and the two spectra in barns per eV and atom, are below. Rows with next to no filled states are left out.

| Binding energy (eV) | Sc s | Sc p | Sc d | Br s | Br p | Sn s | Sn p | Sn d | Gd s | Gd p | Gd d | Gd f | Ho s | Ho p | Ho d | At 1.5 keV | At 6 keV |
| --- | --- | --- | --- | --- | --- | --- | --- | --- | --- | --- | --- | --- | --- | --- | --- | --- | --- |
| -0.2 | 0.000 | 0.000 | 0.000 | 0.000 | 0.008 | 0.003 | 0.000 | 0.000 | 0.000 | 0.000 | 0.000 | 0.000 | 0.000 | 0.000 | 0.000 | 37.3 | 1.35 |
| 0.0 | 0.000 | 0.000 | 0.000 | 0.000 | 0.050 | 0.020 | 0.002 | 0.000 | 0.000 | 0.000 | 0.000 | 0.000 | 0.000 | 0.000 | 0.000 | 88.7 | 3.21 |
| 0.2 | 0.000 | 0.000 | 0.001 | 0.000 | 0.101 | 0.040 | 0.004 | 0.000 | 0.000 | 0.000 | 0.001 | 0.000 | 0.000 | 0.000 | 0.000 | 134 | 4.83 |
| 0.4 | 0.000 | 0.000 | 0.000 | 0.000 | 0.094 | 0.036 | 0.003 | 0.000 | 0.000 | 0.000 | 0.002 | 0.000 | 0.000 | 0.000 | 0.000 | 146 | 5.1 |
| 0.6 | 0.000 | 0.000 | 0.000 | 0.000 | 0.054 | 0.016 | 0.001 | 0.000 | 0.000 | 0.000 | 0.002 | 0.000 | 0.000 | 0.000 | 0.000 | 173 | 5.41 |
| 0.8 | 0.000 | 0.000 | 0.001 | 0.000 | 0.146 | 0.004 | 0.001 | 0.000 | 0.000 | 0.000 | 0.001 | 0.000 | 0.000 | 0.000 | 0.000 | 321 | 9.04 |
| 1.0 | 0.000 | 0.000 | 0.002 | 0.001 | 0.464 | 0.003 | 0.001 | 0.001 | 0.000 | 0.001 | 0.003 | 0.001 | 0.000 | 0.000 | 0.001 | 614 | 16.8 |
| 1.2 | 0.000 | 0.001 | 0.003 | 0.001 | 0.786 | 0.003 | 0.002 | 0.001 | 0.000 | 0.002 | 0.005 | 0.002 | 0.000 | 0.000 | 0.002 | 919 | 25 |
| 1.4 | 0.000 | 0.001 | 0.005 | 0.001 | 0.913 | 0.003 | 0.003 | 0.002 | 0.000 | 0.002 | 0.006 | 0.002 | 0.000 | 0.001 | 0.004 | 1090 | 29.7 |
| 1.6 | 0.000 | 0.002 | 0.006 | 0.002 | 0.826 | 0.003 | 0.004 | 0.002 | 0.000 | 0.003 | 0.008 | 0.002 | 0.000 | 0.001 | 0.005 | 1130 | 30.9 |
| 1.8 | 0.000 | 0.003 | 0.008 | 0.003 | 0.842 | 0.003 | 0.006 | 0.002 | 0.000 | 0.003 | 0.013 | 0.002 | 0.000 | 0.003 | 0.006 | 1140 | 31.3 |
| 2.0 | 0.000 | 0.005 | 0.012 | 0.004 | 0.874 | 0.002 | 0.007 | 0.002 | 0.001 | 0.004 | 0.017 | 0.002 | 0.000 | 0.004 | 0.008 | 1140 | 31.6 |
| 2.2 | 0.000 | 0.006 | 0.017 | 0.004 | 0.829 | 0.002 | 0.008 | 0.001 | 0.001 | 0.004 | 0.019 | 0.002 | 0.000 | 0.004 | 0.010 | 1100 | 30.3 |
| 2.4 | 0.001 | 0.005 | 0.019 | 0.004 | 0.720 | 0.002 | 0.008 | 0.001 | 0.001 | 0.003 | 0.017 | 0.001 | 0.001 | 0.004 | 0.012 | 990 | 27.5 |
| 2.6 | 0.001 | 0.004 | 0.022 | 0.004 | 0.605 | 0.002 | 0.008 | 0.001 | 0.001 | 0.003 | 0.014 | 0.001 | 0.001 | 0.004 | 0.012 | 880 | 24.5 |
| 2.8 | 0.001 | 0.004 | 0.027 | 0.004 | 0.552 | 0.002 | 0.008 | 0.000 | 0.001 | 0.003 | 0.012 | 0.001 | 0.001 | 0.004 | 0.014 | 825 | 23.1 |
| 3.0 | 0.001 | 0.005 | 0.037 | 0.004 | 0.586 | 0.001 | 0.009 | 0.000 | 0.001 | 0.003 | 0.010 | 0.000 | 0.001 | 0.005 | 0.020 | 843 | 23.7 |
| 3.2 | 0.001 | 0.007 | 0.038 | 0.006 | 0.653 | 0.001 | 0.010 | 0.000 | 0.002 | 0.003 | 0.008 | 0.000 | 0.001 | 0.006 | 0.025 | 893 | 25.1 |
| 3.4 | 0.002 | 0.010 | 0.032 | 0.006 | 0.683 | 0.002 | 0.012 | 0.000 | 0.003 | 0.003 | 0.008 | 0.000 | 0.002 | 0.005 | 0.024 | 902 | 25.5 |
| 3.6 | 0.003 | 0.011 | 0.023 | 0.007 | 0.630 | 0.001 | 0.015 | 0.000 | 0.004 | 0.003 | 0.008 | 0.000 | 0.003 | 0.004 | 0.019 | 813 | 23.2 |
| 3.8 | 0.004 | 0.006 | 0.013 | 0.006 | 0.444 | 0.001 | 0.013 | 0.000 | 0.004 | 0.002 | 0.006 | 0.000 | 0.005 | 0.002 | 0.010 | 633 | 18.3 |
| 4.0 | 0.006 | 0.003 | 0.006 | 0.004 | 0.264 | 0.001 | 0.007 | 0.000 | 0.004 | 0.001 | 0.003 | 0.000 | 0.007 | 0.001 | 0.004 | 439 | 12.9 |
| 4.2 | 0.014 | 0.001 | 0.004 | 0.003 | 0.191 | 0.000 | 0.002 | 0.000 | 0.002 | 0.000 | 0.001 | 0.000 | 0.007 | 0.001 | 0.004 | 295 | 8.84 |
| 4.4 | 0.014 | 0.000 | 0.003 | 0.002 | 0.137 | 0.000 | 0.001 | 0.000 | 0.001 | 0.000 | 0.001 | 0.000 | 0.006 | 0.000 | 0.003 | 183 | 5.55 |
| 4.6 | 0.003 | 0.000 | 0.001 | 0.000 | 0.032 | 0.000 | 0.000 | 0.000 | 0.000 | 0.000 | 0.000 | 0.000 | 0.001 | 0.000 | 0.001 | 86 | 2.61 |
| 4.8 | 0.000 | 0.000 | 0.000 | 0.000 | 0.002 | 0.000 | 0.000 | 0.000 | 0.000 | 0.000 | 0.000 | 0.000 | 0.000 | 0.000 | 0.000 | 25.6 | 0.78 |
| 5.8 | 0.000 | 0.000 | 0.000 | 0.000 | 0.001 | 0.002 | 0.000 | 0.000 | 0.000 | 0.000 | 0.000 | 0.000 | 0.000 | 0.000 | 0.000 | 20.3 | 1.12 |
| 6.0 | 0.000 | 0.000 | 0.000 | 0.003 | 0.010 | 0.028 | 0.000 | 0.000 | 0.000 | 0.000 | 0.000 | 0.000 | 0.000 | 0.000 | 0.000 | 57.7 | 3.17 |
| 6.2 | 0.000 | 0.000 | 0.000 | 0.007 | 0.029 | 0.083 | 0.000 | 0.000 | 0.000 | 0.000 | 0.000 | 0.001 | 0.000 | 0.000 | 0.000 | 100 | 5.48 |
| 6.4 | 0.000 | 0.000 | 0.000 | 0.007 | 0.034 | 0.097 | 0.000 | 0.000 | 0.000 | 0.000 | 0.000 | 0.001 | 0.000 | 0.000 | 0.000 | 109 | 5.96 |
| 6.6 | 0.000 | 0.000 | 0.000 | 0.003 | 0.018 | 0.049 | 0.000 | 0.000 | 0.000 | 0.000 | 0.000 | 0.000 | 0.000 | 0.000 | 0.000 | 74.6 | 4.07 |
| 6.8 | 0.000 | 0.000 | 0.000 | 0.000 | 0.002 | 0.006 | 0.000 | 0.000 | 0.000 | 0.000 | 0.000 | 0.000 | 0.000 | 0.000 | 0.000 | 33.5 | 1.71 |
| 7.2 | 0.000 | 0.000 | 0.000 | 0.000 | 0.000 | 0.000 | 0.000 | 0.000 | 0.000 | 0.000 | 0.000 | 0.002 | 0.000 | 0.000 | 0.000 | 232 | 1.07 |
| 7.4 | 0.000 | 0.000 | 0.000 | 0.000 | 0.000 | 0.000 | 0.000 | 0.000 | 0.000 | 0.000 | 0.000 | 0.097 | 0.000 | 0.000 | 0.000 | 890 | 3.92 |
| 7.6 | 0.000 | 0.000 | 0.000 | 0.000 | 0.001 | 0.000 | 0.000 | 0.000 | 0.000 | 0.000 | 0.000 | 0.800 | 0.000 | 0.000 | 0.000 | 1850 | 8.15 |
| 7.8 | 0.000 | 0.000 | 0.000 | 0.000 | 0.001 | 0.000 | 0.000 | 0.000 | 0.000 | 0.000 | 0.000 | 1.125 | 0.000 | 0.000 | 0.000 | 2090 | 9.18 |
| 8.0 | 0.000 | 0.000 | 0.000 | 0.000 | 0.000 | 0.000 | 0.000 | 0.000 | 0.000 | 0.000 | 0.000 | 0.269 | 0.000 | 0.000 | 0.000 | 1270 | 5.59 |
| 8.2 | 0.000 | 0.000 | 0.000 | 0.000 | 0.000 | 0.000 | 0.000 | 0.000 | 0.000 | 0.000 | 0.000 | 0.011 | 0.000 | 0.000 | 0.000 | 417 | 1.84 |
| 13.8 | 0.000 | 0.000 | 0.000 | 0.021 | 0.000 | 0.000 | 0.000 | 0.000 | 0.000 | 0.000 | 0.000 | 0.000 | 0.000 | 0.000 | 0.000 | 172 | 10.3 |
| 14.0 | 0.000 | 0.000 | 0.000 | 0.250 | 0.000 | 0.000 | 0.000 | 0.001 | 0.000 | 0.003 | 0.001 | 0.000 | 0.000 | 0.000 | 0.000 | 500 | 29.9 |
| 14.2 | 0.000 | 0.000 | 0.000 | 0.684 | 0.001 | 0.001 | 0.001 | 0.002 | 0.000 | 0.006 | 0.002 | 0.000 | 0.000 | 0.001 | 0.000 | 981 | 58.8 |
| 14.4 | 0.000 | 0.001 | 0.001 | 0.984 | 0.001 | 0.001 | 0.001 | 0.001 | 0.000 | 0.006 | 0.002 | 0.000 | 0.000 | 0.003 | 0.001 | 1470 | 88.2 |
| 14.6 | 0.000 | 0.004 | 0.004 | 1.451 | 0.001 | 0.001 | 0.001 | 0.000 | 0.000 | 0.005 | 0.001 | 0.000 | 0.000 | 0.007 | 0.003 | 1730 | 104 |
| 14.8 | 0.001 | 0.004 | 0.004 | 1.200 | 0.001 | 0.002 | 0.000 | 0.000 | 0.001 | 0.003 | 0.000 | 0.000 | 0.001 | 0.005 | 0.003 | 1520 | 91.7 |
| 15.0 | 0.002 | 0.002 | 0.001 | 0.567 | 0.001 | 0.001 | 0.000 | 0.000 | 0.001 | 0.001 | 0.000 | 0.000 | 0.001 | 0.001 | 0.001 | 974 | 58.6 |
| 15.2 | 0.002 | 0.000 | 0.000 | 0.223 | 0.000 | 0.000 | 0.000 | 0.000 | 0.000 | 0.000 | 0.000 | 0.000 | 0.001 | 0.000 | 0.000 | 465 | 28 |
| 15.4 | 0.001 | 0.000 | 0.000 | 0.046 | 0.000 | 0.000 | 0.000 | 0.000 | 0.000 | 0.000 | 0.000 | 0.000 | 0.000 | 0.000 | 0.000 | 167 | 10.1 |
| 15.6 | 0.000 | 0.000 | 0.000 | 0.003 | 0.000 | 0.000 | 0.000 | 0.000 | 0.000 | 0.000 | 0.000 | 0.000 | 0.000 | 0.000 | 0.000 | 42.6 | 2.56 |
| 20.2 | 0.000 | 0.000 | 0.000 | 0.000 | 0.000 | 0.000 | 0.000 | 0.000 | 0.000 | 0.001 | 0.000 | 0.000 | 0.000 | 0.000 | 0.000 | 62.9 | 3.56 |
| 20.4 | 0.000 | 0.000 | 0.000 | 0.000 | 0.000 | 0.000 | 0.000 | 0.000 | 0.000 | 0.040 | 0.000 | 0.000 | 0.000 | 0.000 | 0.000 | 247 | 13.7 |
| 20.6 | 0.000 | 0.000 | 0.000 | 0.002 | 0.001 | 0.000 | 0.000 | 0.001 | 0.000 | 0.316 | 0.000 | 0.000 | 0.000 | 0.000 | 0.000 | 595 | 29.3 |
| 20.8 | 0.000 | 0.000 | 0.000 | 0.004 | 0.001 | 0.000 | 0.000 | 0.011 | 0.000 | 0.434 | 0.000 | 0.000 | 0.000 | 0.000 | 0.000 | 1180 | 39.5 |
| 21.0 | 0.000 | 0.000 | 0.000 | 0.001 | 0.000 | 0.000 | 0.000 | 0.299 | 0.000 | 0.104 | 0.000 | 0.000 | 0.000 | 0.000 | 0.000 | 2360 | 45.7 |
| 21.2 | 0.000 | 0.000 | 0.000 | 0.001 | 0.000 | 0.000 | 0.000 | 1.493 | 0.000 | 0.005 | 0.000 | 0.000 | 0.000 | 0.000 | 0.000 | 3660 | 53.1 |
| 21.4 | 0.000 | 0.000 | 0.000 | 0.001 | 0.000 | 0.000 | 0.000 | 1.275 | 0.000 | 0.000 | 0.000 | 0.000 | 0.000 | 0.000 | 0.000 | 3380 | 45.5 |
| 21.6 | 0.000 | 0.000 | 0.000 | 0.000 | 0.000 | 0.000 | 0.000 | 0.187 | 0.000 | 0.000 | 0.000 | 0.000 | 0.000 | 0.000 | 0.000 | 1720 | 22.8 |
| 21.8 | 0.000 | 0.000 | 0.000 | 0.000 | 0.000 | 0.000 | 0.000 | 0.005 | 0.000 | 0.000 | 0.000 | 0.000 | 0.000 | 0.000 | 0.000 | 477 | 6.3 |
| 22.8 | 0.000 | 0.000 | 0.000 | 0.000 | 0.000 | 0.000 | 0.000 | 0.000 | 0.000 | 0.001 | 0.000 | 0.000 | 0.000 | 0.000 | 0.000 | 57.3 | 3.27 |
| 23.0 | 0.000 | 0.000 | 0.000 | 0.000 | 0.000 | 0.000 | 0.000 | 0.000 | 0.000 | 0.034 | 0.000 | 0.000 | 0.000 | 0.000 | 0.000 | 227 | 13 |
| 23.2 | 0.000 | 0.000 | 0.000 | 0.001 | 0.000 | 0.000 | 0.000 | 0.000 | 0.000 | 0.301 | 0.000 | 0.000 | 0.000 | 0.000 | 0.000 | 486 | 27.8 |
| 23.4 | 0.000 | 0.000 | 0.000 | 0.001 | 0.000 | 0.000 | 0.000 | 0.000 | 0.000 | 0.459 | 0.000 | 0.000 | 0.000 | 0.000 | 0.000 | 563 | 32.1 |
| 23.6 | 0.000 | 0.000 | 0.000 | 0.000 | 0.000 | 0.000 | 0.000 | 0.000 | 0.000 | 0.119 | 0.000 | 0.000 | 0.000 | 0.000 | 0.000 | 352 | 20.1 |
| 23.8 | 0.000 | 0.000 | 0.000 | 0.000 | 0.000 | 0.000 | 0.000 | 0.000 | 0.000 | 0.005 | 0.000 | 0.000 | 0.000 | 0.000 | 0.000 | 120 | 6.85 |
| 24.2 | 0.000 | 0.000 | 0.000 | 0.000 | 0.000 | 0.000 | 0.000 | 0.000 | 0.000 | 0.000 | 0.000 | 0.000 | 0.000 | 0.001 | 0.000 | 91.4 | 5.51 |
| 24.4 | 0.000 | 0.000 | 0.000 | 0.000 | 0.000 | 0.000 | 0.000 | 0.000 | 0.000 | 0.000 | 0.000 | 0.000 | 0.000 | 0.044 | 0.000 | 386 | 23.3 |
| 24.6 | 0.000 | 0.000 | 0.000 | 0.001 | 0.001 | 0.000 | 0.000 | 0.000 | 0.000 | 0.000 | 0.000 | 0.000 | 0.000 | 0.493 | 0.000 | 908 | 54.8 |
| 24.8 | 0.000 | 0.000 | 0.000 | 0.003 | 0.001 | 0.000 | 0.000 | 0.000 | 0.000 | 0.000 | 0.000 | 0.000 | 0.000 | 0.989 | 0.000 | 1160 | 70 |
| 25.0 | 0.000 | 0.000 | 0.000 | 0.001 | 0.000 | 0.000 | 0.000 | 0.000 | 0.000 | 0.000 | 0.000 | 0.000 | 0.000 | 0.350 | 0.000 | 804 | 48.5 |
| 25.2 | 0.000 | 0.000 | 0.000 | 0.000 | 0.000 | 0.000 | 0.000 | 0.000 | 0.000 | 0.000 | 0.000 | 0.000 | 0.000 | 0.022 | 0.000 | 303 | 18.3 |
| 29.2 | 0.000 | 0.002 | 0.000 | 0.000 | 0.000 | 0.000 | 0.000 | 0.000 | 0.000 | 0.000 | 0.000 | 0.000 | 0.000 | 0.000 | 0.000 | 94.6 | 1.25 |
| 29.4 | 0.000 | 0.083 | 0.000 | 0.000 | 0.000 | 0.000 | 0.000 | 0.000 | 0.000 | 0.000 | 0.000 | 0.000 | 0.000 | 0.000 | 0.000 | 362 | 4.8 |
| 29.6 | 0.000 | 0.670 | 0.000 | 0.000 | 0.000 | 0.000 | 0.000 | 0.000 | 0.000 | 0.000 | 0.000 | 0.000 | 0.000 | 0.000 | 0.000 | 752 | 9.96 |
| 29.8 | 0.000 | 0.934 | 0.000 | 0.001 | 0.000 | 0.000 | 0.000 | 0.000 | 0.000 | 0.000 | 0.000 | 0.000 | 0.000 | 0.000 | 0.000 | 844 | 11.2 |
| 30.0 | 0.000 | 0.224 | 0.000 | 0.000 | 0.000 | 0.000 | 0.000 | 0.000 | 0.000 | 0.000 | 0.000 | 0.000 | 0.000 | 0.000 | 0.000 | 513 | 6.8 |
| 30.2 | 0.000 | 0.009 | 0.000 | 0.000 | 0.000 | 0.000 | 0.000 | 0.000 | 0.000 | 0.000 | 0.000 | 0.000 | 0.000 | 0.000 | 0.000 | 169 | 2.24 |

The peaks at 1.5 keV are below. A peak's place in LAK is the energy that has the same share of the electrons above it.

| Phase | Binding energy (eV) | In LAK (eV) | Height (b/eV per atom) | Made of |
| --- | --- | --- | --- | --- |
| F1-1 | 1.9 ± <0.1 | 1.9 | 1150 | Br p 94% |
| F1-1 | 3.3 ± <0.1 | 3.3 | 906 | Br p 90% |
| F1-1 | 6.3 ± 0.1 | 6.2 | 110 | Sn s 61%, Br p 29% |
| F1-1 | 7.7 ± 0.2 | 7.9 | 2120 | Gd f 100% |
| F1-1 | 14.6 ± 0.1 | 14.7 | 1730 | Br s 98% |
| F1-1 | 21.3 ± 0.2 | 21.5 | 3780 | Sn d 99% |
| F1-1 | 23.3 ± <0.1 | 23.3 | 565 | Gd p 100% |
| F1-1 | 24.8 ± 0.1 | 24.7 | 1160 | Ho p 100% |
| F1-1 | 29.7 ± 0.4 | 30.1 | 860 | Sc p 100% |

### HoBr3, a competing phase

In r²SCAN, on a 4×5×5 mesh, the highest filled level is at -1.1051 eV. The settings and the last cycles are below, and then, as a sample of VASP's projections, those of the highest filled band at the first k-point. The atoms are 6 Br, 2 Ho, in that order.

```
ENCUT = 500
ISMEAR = 0
SIGMA = 0.03
METAGGA = R2SCAN
LORBIT = 1
RWIGS = 1.2 1.45

       N       E                     dE             d eps       ncg     rms          rms(c)
DAV:   5    -0.162529870187E+03   -0.20661E-04   -0.23854E-04  4216   0.929E-02    0.245E-02
DAV:   6    -0.162529863376E+03    0.68113E-05   -0.99176E-06  1872   0.280E-02
   1 F= -.16252986E+03 E0= -.16252986E+03  d E =-.184852E-13

band    30 # energy   -1.10511648 # occ.  2.00000000
ion      s     py     pz     px    dxy    dyz    dz2    dxz  x2-y2    tot
    1  0.000  0.001  0.116  0.000  0.000  0.000  0.000  0.000  0.000  0.118
    2  0.000  0.001  0.116  0.000  0.000  0.000  0.000  0.000  0.000  0.118
    3  0.000  0.000  0.084  0.004  0.000  0.000  0.000  0.000  0.000  0.088
    4  0.000  0.000  0.084  0.004  0.000  0.000  0.000  0.000  0.000  0.088
    5  0.000  0.001  0.116  0.000  0.000  0.000  0.000  0.000  0.000  0.118
    6  0.000  0.001  0.116  0.000  0.000  0.000  0.000  0.000  0.000  0.118
    7  0.000  0.000  0.001  0.000  0.000  0.000  0.000  0.000  0.000  0.002
    8  0.000  0.000  0.001  0.000  0.000  0.000  0.000  0.000  0.000  0.002
tot    0.001  0.004  0.635  0.009  0.000  0.000  0.001  0.000  0.000  0.650
```

In LAK, on a 4×5×5 mesh, the highest filled level is at -1.0692 eV. The settings and the last cycles are below, and then, as a sample of VASP's projections, those of the highest filled band at the first k-point. The atoms are 6 Br, 2 Ho, in that order.

```
ENCUT = 500
ISMEAR = 0
SIGMA = 0.03
METAGGA = LAK
LORBIT = 1
RWIGS = 1.2 1.45

       N       E                     dE             d eps       ncg     rms          rms(c)
DAV:   7     0.193739294275E+03   -0.95213E-05   -0.85109E-05  3880   0.579E-02    0.108E-02
DAV:   8     0.193739296106E+03    0.18312E-05   -0.28721E-06  1848   0.147E-02
   1 F= 0.19373930E+03 E0= 0.19373930E+03  d E =-.347666E-15

band    30 # energy   -1.06922898 # occ.  2.00000000
ion      s     py     pz     px    dxy    dyz    dz2    dxz  x2-y2    tot
    1  0.000  0.001  0.116  0.000  0.000  0.000  0.000  0.000  0.000  0.117
    2  0.000  0.001  0.116  0.000  0.000  0.000  0.000  0.000  0.000  0.117
    3  0.000  0.000  0.082  0.005  0.000  0.000  0.000  0.000  0.000  0.087
    4  0.000  0.000  0.082  0.005  0.000  0.000  0.000  0.000  0.000  0.087
    5  0.000  0.001  0.116  0.000  0.000  0.000  0.000  0.000  0.000  0.117
    6  0.000  0.001  0.116  0.000  0.000  0.000  0.000  0.000  0.000  0.117
    7  0.000  0.000  0.001  0.000  0.000  0.000  0.000  0.000  0.000  0.001
    8  0.000  0.000  0.001  0.000  0.000  0.000  0.000  0.000  0.000  0.001
tot    0.001  0.005  0.629  0.010  0.000  0.000  0.001  0.000  0.000  0.647
```

The filled states of r²SCAN, per eV and atom, summed from VASP's projections with a Gaussian of standard deviation 0.15 eV, and the two spectra in barns per eV and atom, are below. Rows with next to no filled states are left out.

| Binding energy (eV) | Br s | Br p | Br d | Ho s | Ho p | Ho d | At 1.5 keV | At 6 keV |
| --- | --- | --- | --- | --- | --- | --- | --- | --- |
| -0.4 | 0.000 | 0.001 | 0.000 | 0.000 | 0.000 | 0.000 | 32.3 | 0.884 |
| -0.2 | 0.000 | 0.025 | 0.000 | 0.000 | 0.000 | 0.000 | 158 | 4.34 |
| 0.0 | 0.000 | 0.235 | 0.000 | 0.000 | 0.001 | 0.002 | 488 | 13.4 |
| 0.2 | 0.001 | 0.823 | 0.001 | 0.000 | 0.005 | 0.010 | 984 | 27.1 |
| 0.4 | 0.002 | 1.246 | 0.001 | 0.001 | 0.010 | 0.018 | 1380 | 38.1 |
| 0.6 | 0.003 | 1.194 | 0.002 | 0.001 | 0.015 | 0.023 | 1490 | 41.3 |
| 0.8 | 0.004 | 1.042 | 0.002 | 0.001 | 0.017 | 0.029 | 1390 | 38.9 |
| 1.0 | 0.005 | 0.891 | 0.002 | 0.002 | 0.017 | 0.036 | 1240 | 34.9 |
| 1.2 | 0.005 | 0.761 | 0.002 | 0.002 | 0.016 | 0.044 | 1130 | 32.1 |
| 1.4 | 0.006 | 0.731 | 0.002 | 0.002 | 0.016 | 0.060 | 1140 | 32.4 |
| 1.6 | 0.006 | 0.866 | 0.004 | 0.003 | 0.019 | 0.098 | 1260 | 35.8 |
| 1.8 | 0.006 | 1.032 | 0.005 | 0.003 | 0.023 | 0.132 | 1350 | 38.3 |
| 2.0 | 0.004 | 0.901 | 0.003 | 0.003 | 0.025 | 0.100 | 1270 | 36.1 |
| 2.2 | 0.004 | 0.757 | 0.002 | 0.005 | 0.019 | 0.080 | 1040 | 30 |
| 2.4 | 0.007 | 0.444 | 0.002 | 0.018 | 0.007 | 0.040 | 790 | 23.4 |
| 2.6 | 0.011 | 0.417 | 0.002 | 0.041 | 0.001 | 0.019 | 614 | 19 |
| 2.8 | 0.007 | 0.368 | 0.002 | 0.041 | 0.001 | 0.012 | 455 | 14.4 |
| 3.0 | 0.002 | 0.138 | 0.001 | 0.016 | 0.000 | 0.004 | 255 | 8.15 |
| 3.2 | 0.000 | 0.015 | 0.000 | 0.002 | 0.000 | 0.000 | 93 | 2.97 |
| 12.8 | 0.002 | 0.000 | 0.000 | 0.000 | 0.000 | 0.000 | 145 | 8.73 |
| 13.0 | 0.100 | 0.000 | 0.000 | 0.000 | 0.002 | 0.000 | 634 | 38.2 |
| 13.2 | 0.998 | 0.001 | 0.000 | 0.000 | 0.017 | 0.005 | 1580 | 94.9 |
| 13.4 | 2.272 | 0.003 | 0.000 | 0.002 | 0.031 | 0.015 | 2280 | 137 |
| 13.6 | 1.497 | 0.003 | 0.000 | 0.005 | 0.015 | 0.011 | 1990 | 120 |
| 13.8 | 0.549 | 0.002 | 0.000 | 0.005 | 0.003 | 0.002 | 1120 | 67.2 |
| 14.0 | 0.137 | 0.000 | 0.000 | 0.002 | 0.001 | 0.000 | 431 | 26 |
| 14.2 | 0.012 | 0.000 | 0.000 | 0.000 | 0.000 | 0.000 | 117 | 7.07 |
| 22.8 | 0.000 | 0.000 | 0.000 | 0.000 | 0.001 | 0.000 | 240 | 14.5 |
| 23.0 | 0.000 | 0.000 | 0.000 | 0.000 | 0.093 | 0.000 | 1150 | 69.5 |
| 23.2 | 0.003 | 0.002 | 0.000 | 0.000 | 1.344 | 0.000 | 3020 | 182 |
| 23.4 | 0.012 | 0.006 | 0.001 | 0.000 | 3.643 | 0.000 | 4320 | 261 |
| 23.6 | 0.007 | 0.003 | 0.000 | 0.000 | 1.855 | 0.000 | 3390 | 204 |
| 23.8 | 0.001 | 0.000 | 0.000 | 0.000 | 0.177 | 0.000 | 1450 | 87.7 |
| 24.0 | 0.000 | 0.000 | 0.000 | 0.000 | 0.003 | 0.000 | 341 | 20.6 |

The peaks at 1.5 keV are below. A peak's place in LAK is the energy that has the same share of the electrons above it.

| Phase | Binding energy (eV) | In LAK (eV) | Height (b/eV per atom) | Made of |
| --- | --- | --- | --- | --- |
| HoBr3 | 0.6 ± <0.1 | 0.6 | 1490 | Br p 96% |
| HoBr3 | 1.8 ± <0.1 | 1.8 | 1350 | Br p 87% |
| HoBr3 | 13.4 ± <0.1 | 13.4 | 2280 | Br s 97% |
| HoBr3 | 23.4 ± 0.1 | 23.3 | 4320 | Ho p 100% |

### ScBr3, a competing phase

In r²SCAN, on a 6×5×5 mesh, the highest filled level is at 0.0926 eV. The settings and the last cycles are below, and then, as a sample of VASP's projections, those of the highest filled band at the first k-point. The atoms are 2 Sc, 6 Br, in that order.

```
ENCUT = 500
ISMEAR = 0
SIGMA = 0.03
METAGGA = R2SCAN
LORBIT = 1
RWIGS = 1.45 1.2

       N       E                     dE             d eps       ncg     rms          rms(c)
DAV:   5    -0.122976583488E+03   -0.17639E-03   -0.42913E-04 11072   0.210E-01    0.185E-02
DAV:   6    -0.122976579883E+03    0.36053E-05   -0.49275E-05  7984   0.527E-02
   1 F= -.12297658E+03 E0= -.12297658E+03  d E =-.612008E-33

band    32 # energy    0.09258819 # occ.  2.00000000
ion      s     py     pz     px    dxy    dyz    dz2    dxz  x2-y2  fy3x2   fxyz   fyz2    fz3   fxz2   fzx2    fx3    tot
    1  0.000  0.000  0.003  0.000  0.000  0.000  0.000  0.000  0.000  0.000  0.000  0.000  0.003  0.000  0.000  0.003  0.009
    2  0.000  0.000  0.003  0.000  0.000  0.000  0.000  0.000  0.000  0.000  0.000  0.000  0.003  0.000  0.000  0.003  0.009
    3  0.000  0.001  0.109  0.000  0.000  0.000  0.000  0.000  0.000  0.000  0.000  0.000  0.000  0.000  0.000  0.000  0.110
    4  0.000  0.000  0.109  0.001  0.000  0.000  0.000  0.000  0.000  0.000  0.000  0.000  0.000  0.000  0.000  0.000  0.110
    5  0.000  0.000  0.109  0.000  0.000  0.000  0.000  0.000  0.000  0.000  0.000  0.000  0.000  0.000  0.000  0.000  0.110
    6  0.000  0.000  0.109  0.001  0.000  0.000  0.000  0.000  0.000  0.000  0.000  0.000  0.000  0.000  0.000  0.000  0.110
    7  0.000  0.001  0.109  0.000  0.000  0.000  0.000  0.000  0.000  0.000  0.000  0.000  0.000  0.000  0.000  0.000  0.110
    8  0.000  0.000  0.109  0.000  0.000  0.000  0.000  0.000  0.000  0.000  0.000  0.000  0.000  0.000  0.000  0.000  0.110
tot    0.000  0.002  0.662  0.002  0.000  0.000  0.000  0.000  0.000  0.000  0.000  0.000  0.005  0.000  0.000  0.007  0.678
```

In LAK, on a 6×5×5 mesh, the highest filled level is at 0.1387 eV. The settings and the last cycles are below, and then, as a sample of VASP's projections, those of the highest filled band at the first k-point. The atoms are 2 Sc, 6 Br, in that order.

```
ENCUT = 500
ISMEAR = 0
SIGMA = 0.03
METAGGA = LAK
LORBIT = 1
RWIGS = 1.45 1.2

       N       E                     dE             d eps       ncg     rms          rms(c)
DAV:   6     0.824281027370E+02   -0.88872E-04   -0.22054E-04  8648   0.124E-01    0.108E-02
DAV:   7     0.824281048734E+02    0.21364E-05   -0.15253E-05  5264   0.641E-02
   1 F= 0.82428105E+02 E0= 0.82428105E+02  d E =-.886481E-14

band    32 # energy    0.13870499 # occ.  2.00000000
ion      s     py     pz     px    dxy    dyz    dz2    dxz  x2-y2  fy3x2   fxyz   fyz2    fz3   fxz2   fzx2    fx3    tot
    1  0.000  0.000  0.003  0.000  0.000  0.000  0.000  0.000  0.000  0.000  0.000  0.000  0.003  0.000  0.000  0.003  0.009
    2  0.000  0.000  0.003  0.000  0.000  0.000  0.000  0.000  0.000  0.000  0.000  0.000  0.003  0.000  0.000  0.003  0.009
    3  0.000  0.001  0.108  0.000  0.000  0.000  0.000  0.000  0.000  0.000  0.000  0.000  0.000  0.000  0.000  0.000  0.109
    4  0.000  0.000  0.108  0.001  0.000  0.000  0.000  0.000  0.000  0.000  0.000  0.000  0.000  0.000  0.000  0.000  0.110
    5  0.000  0.000  0.109  0.000  0.000  0.000  0.000  0.000  0.000  0.000  0.000  0.000  0.000  0.000  0.000  0.000  0.110
    6  0.000  0.000  0.108  0.001  0.000  0.000  0.000  0.000  0.000  0.000  0.000  0.000  0.000  0.000  0.000  0.000  0.109
    7  0.000  0.001  0.108  0.000  0.000  0.000  0.000  0.000  0.000  0.000  0.000  0.000  0.000  0.000  0.000  0.000  0.110
    8  0.000  0.000  0.108  0.000  0.000  0.000  0.000  0.000  0.000  0.000  0.000  0.000  0.000  0.000  0.000  0.000  0.109
tot    0.001  0.002  0.657  0.002  0.000  0.000  0.000  0.000  0.000  0.000  0.000  0.000  0.005  0.000  0.000  0.007  0.675
```

The filled states of r²SCAN, per eV and atom, summed from VASP's projections with a Gaussian of standard deviation 0.15 eV, and the two spectra in barns per eV and atom, are below. Rows with next to no filled states are left out.

| Binding energy (eV) | Sc s | Sc p | Sc d | Sc f | Br s | Br p | Br d | At 1.5 keV | At 6 keV |
| --- | --- | --- | --- | --- | --- | --- | --- | --- | --- |
| -0.4 | 0.000 | 0.000 | 0.000 | 0.000 | 0.000 | 0.001 | 0.000 | 32.5 | 0.879 |
| -0.2 | 0.000 | 0.000 | 0.000 | 0.000 | 0.000 | 0.025 | 0.000 | 157 | 4.24 |
| 0.0 | 0.000 | 0.003 | 0.004 | 0.003 | 0.000 | 0.247 | 0.000 | 465 | 12.6 |
| 0.2 | 0.000 | 0.008 | 0.019 | 0.008 | 0.001 | 0.797 | 0.001 | 886 | 24 |
| 0.4 | 0.001 | 0.011 | 0.032 | 0.008 | 0.003 | 1.085 | 0.002 | 1170 | 31.5 |
| 0.6 | 0.002 | 0.013 | 0.035 | 0.007 | 0.003 | 0.935 | 0.002 | 1200 | 32.4 |
| 0.8 | 0.001 | 0.017 | 0.043 | 0.006 | 0.004 | 0.852 | 0.002 | 1120 | 30.2 |
| 1.0 | 0.002 | 0.020 | 0.052 | 0.006 | 0.004 | 0.793 | 0.002 | 1050 | 28.3 |
| 1.2 | 0.003 | 0.020 | 0.068 | 0.006 | 0.005 | 0.760 | 0.002 | 1000 | 27.1 |
| 1.4 | 0.003 | 0.018 | 0.092 | 0.005 | 0.005 | 0.743 | 0.002 | 977 | 26.4 |
| 1.6 | 0.003 | 0.016 | 0.129 | 0.003 | 0.005 | 0.715 | 0.003 | 985 | 26.6 |
| 1.8 | 0.004 | 0.020 | 0.177 | 0.002 | 0.005 | 0.829 | 0.005 | 997 | 26.9 |
| 2.0 | 0.003 | 0.028 | 0.133 | 0.002 | 0.006 | 0.742 | 0.004 | 953 | 25.7 |
| 2.2 | 0.004 | 0.029 | 0.078 | 0.001 | 0.005 | 0.599 | 0.003 | 895 | 24.2 |
| 2.4 | 0.005 | 0.035 | 0.076 | 0.001 | 0.005 | 0.694 | 0.003 | 887 | 24.1 |
| 2.6 | 0.015 | 0.034 | 0.069 | 0.001 | 0.008 | 0.716 | 0.002 | 850 | 23.3 |
| 2.8 | 0.034 | 0.018 | 0.036 | 0.001 | 0.011 | 0.512 | 0.002 | 723 | 20.2 |
| 3.0 | 0.051 | 0.004 | 0.019 | 0.001 | 0.010 | 0.383 | 0.002 | 563 | 16.1 |
| 3.2 | 0.050 | 0.001 | 0.014 | 0.000 | 0.007 | 0.326 | 0.002 | 392 | 11.3 |
| 3.4 | 0.015 | 0.000 | 0.004 | 0.000 | 0.002 | 0.096 | 0.000 | 203 | 5.89 |
| 3.6 | 0.001 | 0.000 | 0.000 | 0.000 | 0.000 | 0.006 | 0.000 | 66.8 | 1.94 |
| 13.0 | 0.000 | 0.000 | 0.000 | 0.000 | 0.001 | 0.000 | 0.000 | 111 | 6.68 |
| 13.2 | 0.000 | 0.001 | 0.001 | 0.000 | 0.060 | 0.000 | 0.000 | 530 | 31.8 |
| 13.4 | 0.000 | 0.008 | 0.009 | 0.001 | 0.821 | 0.001 | 0.000 | 1410 | 84.7 |
| 13.6 | 0.002 | 0.022 | 0.022 | 0.004 | 2.217 | 0.004 | 0.000 | 2140 | 129 |
| 13.8 | 0.006 | 0.015 | 0.011 | 0.002 | 1.495 | 0.003 | 0.000 | 1960 | 118 |
| 14.0 | 0.009 | 0.004 | 0.002 | 0.001 | 0.616 | 0.002 | 0.000 | 1190 | 71.7 |
| 14.2 | 0.007 | 0.001 | 0.000 | 0.000 | 0.297 | 0.001 | 0.000 | 563 | 33.7 |
| 14.4 | 0.002 | 0.000 | 0.000 | 0.000 | 0.066 | 0.000 | 0.000 | 212 | 12.7 |
| 14.6 | 0.000 | 0.000 | 0.000 | 0.000 | 0.004 | 0.000 | 0.000 | 57.5 | 3.45 |
| 28.0 | 0.000 | 0.043 | 0.000 | 0.000 | 0.000 | 0.000 | 0.000 | 684 | 9.06 |
| 28.2 | 0.000 | 0.952 | 0.000 | 0.000 | 0.001 | 0.000 | 0.000 | 2010 | 26.6 |
| 28.4 | 0.000 | 3.600 | 0.000 | 0.000 | 0.003 | 0.002 | 0.000 | 3200 | 42.4 |
| 28.6 | 0.000 | 2.344 | 0.000 | 0.000 | 0.002 | 0.001 | 0.000 | 2750 | 36.5 |
| 28.8 | 0.000 | 0.263 | 0.000 | 0.000 | 0.000 | 0.000 | 0.000 | 1280 | 17 |
| 29.0 | 0.000 | 0.005 | 0.000 | 0.000 | 0.000 | 0.000 | 0.000 | 323 | 4.29 |

The peaks at 1.5 keV are below. A peak's place in LAK is the energy that has the same share of the electrons above it.

| Phase | Binding energy (eV) | In LAK (eV) | Height (b/eV per atom) | Made of |
| --- | --- | --- | --- | --- |
| ScBr3 | 0.5 ± <0.1 | 0.5 | 1210 | Br p 99% |
| ScBr3 | 13.7 ± <0.1 | 13.7 | 2170 | Br s 99% |
| ScBr3 | 28.5 ± 0.4 | 28.9 | 3200 | Sc p 100% |

### SnBr2, a competing phase

In r²SCAN, on a 7×3×3 mesh, the highest filled level is at 1.1396 eV. The settings and the last cycles are below, and then, as a sample of VASP's projections, those of the highest filled band at the first k-point. The atoms are 8 Br, 4 Sn, in that order.

```
ENCUT = 500
ISMEAR = 0
SIGMA = 0.03
METAGGA = R2SCAN
LORBIT = 1
RWIGS = 1.2 1.39

       N       E                     dE             d eps       ncg     rms          rms(c)
DAV:   8    -0.215117619616E+03    0.12261E-04   -0.78059E-06  1600   0.706E-02    0.228E-03
DAV:   9    -0.215117625327E+03   -0.57114E-05   -0.60717E-06  1600   0.607E-02
   1 F= -.21511763E+03 E0= -.21511763E+03  d E =-.224215E-22

band    56 # energy    1.13299987 # occ.  2.00000000
ion      s     py     pz     px    dxy    dyz    dz2    dxz  x2-y2  fy3x2   fxyz   fyz2    fz3   fxz2   fzx2    fx3    tot
    1  0.000  0.000  0.016  0.023  0.000  0.000  0.000  0.000  0.000  0.000  0.000  0.000  0.000  0.000  0.000  0.000  0.040
    2  0.000  0.000  0.016  0.023  0.000  0.000  0.000  0.000  0.000  0.000  0.000  0.000  0.000  0.000  0.000  0.000  0.040
    3  0.000  0.000  0.016  0.023  0.000  0.000  0.000  0.000  0.000  0.000  0.000  0.000  0.000  0.000  0.000  0.000  0.040
    4  0.000  0.000  0.016  0.023  0.000  0.000  0.000  0.000  0.000  0.000  0.000  0.000  0.000  0.000  0.000  0.000  0.040
    5  0.000  0.000  0.039  0.031  0.000  0.000  0.000  0.000  0.000  0.000  0.000  0.000  0.000  0.000  0.000  0.000  0.070
    6  0.000  0.000  0.039  0.031  0.000  0.000  0.000  0.000  0.000  0.000  0.000  0.000  0.000  0.000  0.000  0.000  0.070
    7  0.000  0.000  0.039  0.031  0.000  0.000  0.000  0.000  0.000  0.000  0.000  0.000  0.000  0.000  0.000  0.000  0.070
    8  0.000  0.000  0.039  0.031  0.000  0.000  0.000  0.000  0.000  0.000  0.000  0.000  0.000  0.000  0.000  0.000  0.070
    9  0.060  0.000  0.000  0.003  0.000  0.000  0.000  0.000  0.001  0.000  0.000  0.000  0.000  0.000  0.000  0.000  0.064
   10  0.060  0.000  0.000  0.003  0.000  0.000  0.000  0.000  0.001  0.000  0.000  0.000  0.000  0.000  0.000  0.000  0.064
   11  0.060  0.000  0.000  0.003  0.000  0.000  0.000  0.000  0.001  0.000  0.000  0.000  0.000  0.000  0.000  0.000  0.064
   12  0.060  0.000  0.000  0.003  0.000  0.000  0.000  0.000  0.001  0.000  0.000  0.000  0.000  0.000  0.000  0.000  0.064
tot    0.241  0.000  0.222  0.227  0.000  0.000  0.000  0.001  0.003  0.000  0.000  0.000  0.000  0.000  0.001  0.001  0.695
```

In LAK, on a 7×3×3 mesh, the highest filled level is at 1.2928 eV. The settings and the last cycles are below, and then, as a sample of VASP's projections, those of the highest filled band at the first k-point. The atoms are 8 Br, 4 Sn, in that order.

```
ENCUT = 500
ISMEAR = 0
SIGMA = 0.03
METAGGA = LAK
LORBIT = 1
RWIGS = 1.2 1.39

       N       E                     dE             d eps       ncg     rms          rms(c)
DAV:  10     0.241529559603E+03   -0.30599E-04   -0.37653E-06  1600   0.627E-02    0.973E-04
DAV:  11     0.241529557224E+03   -0.23790E-05   -0.23816E-06  1600   0.305E-02
   1 F= 0.24152956E+03 E0= 0.24152956E+03  d E =-.133994E-23

band    56 # energy    1.28778553 # occ.  2.00000000
ion      s     py     pz     px    dxy    dyz    dz2    dxz  x2-y2  fy3x2   fxyz   fyz2    fz3   fxz2   fzx2    fx3    tot
    1  0.000  0.000  0.016  0.023  0.000  0.000  0.000  0.000  0.000  0.000  0.000  0.000  0.000  0.000  0.000  0.000  0.039
    2  0.000  0.000  0.016  0.023  0.000  0.000  0.000  0.000  0.000  0.000  0.000  0.000  0.000  0.000  0.000  0.000  0.039
    3  0.000  0.000  0.016  0.023  0.000  0.000  0.000  0.000  0.000  0.000  0.000  0.000  0.000  0.000  0.000  0.000  0.039
    4  0.000  0.000  0.016  0.023  0.000  0.000  0.000  0.000  0.000  0.000  0.000  0.000  0.000  0.000  0.000  0.000  0.039
    5  0.000  0.000  0.038  0.031  0.000  0.000  0.000  0.000  0.000  0.000  0.000  0.000  0.000  0.000  0.000  0.000  0.069
    6  0.000  0.000  0.038  0.031  0.000  0.000  0.000  0.000  0.000  0.000  0.000  0.000  0.000  0.000  0.000  0.000  0.069
    7  0.000  0.000  0.038  0.031  0.000  0.000  0.000  0.000  0.000  0.000  0.000  0.000  0.000  0.000  0.000  0.000  0.069
    8  0.000  0.000  0.038  0.031  0.000  0.000  0.000  0.000  0.000  0.000  0.000  0.000  0.000  0.000  0.000  0.000  0.069
    9  0.061  0.000  0.000  0.003  0.000  0.000  0.000  0.000  0.000  0.000  0.000  0.000  0.000  0.000  0.000  0.000  0.065
   10  0.061  0.000  0.000  0.003  0.000  0.000  0.000  0.000  0.000  0.000  0.000  0.000  0.000  0.000  0.000  0.000  0.065
   11  0.061  0.000  0.000  0.003  0.000  0.000  0.000  0.000  0.000  0.000  0.000  0.000  0.000  0.000  0.000  0.000  0.065
   12  0.061  0.000  0.000  0.003  0.000  0.000  0.000  0.000  0.000  0.000  0.000  0.000  0.000  0.000  0.000  0.000  0.065
tot    0.246  0.000  0.216  0.227  0.000  0.000  0.000  0.001  0.003  0.000  0.000  0.000  0.000  0.000  0.001  0.001  0.694
```

The filled states of r²SCAN, per eV and atom, summed from VASP's projections with a Gaussian of standard deviation 0.15 eV, and the two spectra in barns per eV and atom, are below. Rows with next to no filled states are left out.

| Binding energy (eV) | Br s | Br p | Sn s | Sn p | Sn d | At 1.5 keV | At 6 keV |
| --- | --- | --- | --- | --- | --- | --- | --- |
| -0.4 | 0.000 | 0.001 | 0.000 | 0.000 | 0.000 | 23.2 | 0.869 |
| -0.2 | 0.000 | 0.016 | 0.007 | 0.001 | 0.000 | 101 | 3.76 |
| 0.0 | 0.001 | 0.124 | 0.054 | 0.009 | 0.000 | 271 | 10 |
| 0.2 | 0.002 | 0.324 | 0.136 | 0.021 | 0.001 | 472 | 17.3 |
| 0.4 | 0.002 | 0.399 | 0.153 | 0.022 | 0.002 | 577 | 20.7 |
| 0.6 | 0.001 | 0.330 | 0.105 | 0.015 | 0.002 | 580 | 19.9 |
| 0.8 | 0.001 | 0.332 | 0.060 | 0.010 | 0.002 | 627 | 19.7 |
| 1.0 | 0.001 | 0.575 | 0.031 | 0.011 | 0.003 | 807 | 23.5 |
| 1.2 | 0.002 | 0.824 | 0.022 | 0.015 | 0.005 | 1030 | 29.1 |
| 1.4 | 0.002 | 0.950 | 0.024 | 0.021 | 0.009 | 1150 | 32.1 |
| 1.6 | 0.002 | 0.864 | 0.019 | 0.023 | 0.010 | 1110 | 30.6 |
| 1.8 | 0.002 | 0.639 | 0.011 | 0.024 | 0.008 | 975 | 27.1 |
| 2.0 | 0.003 | 0.621 | 0.010 | 0.039 | 0.008 | 890 | 24.9 |
| 2.2 | 0.004 | 0.636 | 0.012 | 0.050 | 0.008 | 828 | 23.4 |
| 2.4 | 0.004 | 0.501 | 0.010 | 0.043 | 0.006 | 727 | 20.7 |
| 2.6 | 0.003 | 0.395 | 0.006 | 0.040 | 0.004 | 634 | 18.2 |
| 2.8 | 0.004 | 0.415 | 0.007 | 0.049 | 0.004 | 603 | 17.4 |
| 3.0 | 0.004 | 0.420 | 0.009 | 0.052 | 0.004 | 600 | 17.4 |
| 3.2 | 0.004 | 0.403 | 0.009 | 0.053 | 0.004 | 592 | 17.3 |
| 3.4 | 0.005 | 0.394 | 0.007 | 0.056 | 0.003 | 568 | 16.6 |
| 3.6 | 0.005 | 0.374 | 0.004 | 0.058 | 0.003 | 506 | 14.8 |
| 3.8 | 0.004 | 0.289 | 0.002 | 0.049 | 0.002 | 372 | 10.9 |
| 4.0 | 0.001 | 0.093 | 0.001 | 0.017 | 0.001 | 197 | 5.78 |
| 4.2 | 0.000 | 0.009 | 0.000 | 0.002 | 0.000 | 67.1 | 1.98 |
| 5.2 | 0.000 | 0.000 | 0.001 | 0.000 | 0.000 | 11.2 | 0.633 |
| 5.4 | 0.002 | 0.004 | 0.011 | 0.000 | 0.000 | 43.3 | 2.44 |
| 5.6 | 0.009 | 0.019 | 0.058 | 0.000 | 0.000 | 111 | 6.25 |
| 5.8 | 0.018 | 0.043 | 0.135 | 0.001 | 0.000 | 204 | 11.5 |
| 6.0 | 0.022 | 0.066 | 0.208 | 0.001 | 0.000 | 299 | 16.8 |
| 6.2 | 0.016 | 0.083 | 0.248 | 0.002 | 0.000 | 385 | 21.5 |
| 6.4 | 0.018 | 0.130 | 0.376 | 0.003 | 0.000 | 421 | 23.4 |
| 6.6 | 0.014 | 0.097 | 0.281 | 0.002 | 0.000 | 331 | 18.3 |
| 6.8 | 0.003 | 0.017 | 0.050 | 0.000 | 0.000 | 161 | 8.93 |
| 7.0 | 0.000 | 0.001 | 0.002 | 0.000 | 0.000 | 45.6 | 2.52 |
| 13.8 | 0.025 | 0.000 | 0.000 | 0.000 | 0.000 | 291 | 17.3 |
| 14.0 | 0.408 | 0.000 | 0.001 | 0.001 | 0.003 | 854 | 50.9 |
| 14.2 | 1.343 | 0.001 | 0.003 | 0.005 | 0.008 | 1490 | 89 |
| 14.4 | 1.354 | 0.001 | 0.006 | 0.006 | 0.007 | 1670 | 99.8 |
| 14.6 | 0.901 | 0.001 | 0.007 | 0.005 | 0.003 | 1340 | 80.1 |
| 14.8 | 0.523 | 0.001 | 0.009 | 0.003 | 0.001 | 860 | 51.6 |
| 15.0 | 0.278 | 0.001 | 0.007 | 0.001 | 0.000 | 461 | 27.8 |
| 15.2 | 0.060 | 0.000 | 0.002 | 0.000 | 0.000 | 190 | 11.4 |
| 15.4 | 0.003 | 0.000 | 0.000 | 0.000 | 0.000 | 52.7 | 3.18 |
| 20.8 | 0.000 | 0.000 | 0.000 | 0.000 | 0.019 | 2220 | 29.3 |
| 21.0 | 0.000 | 0.000 | 0.000 | 0.000 | 0.827 | 8240 | 109 |
| 21.2 | 0.003 | 0.000 | 0.000 | 0.000 | 6.069 | 16500 | 218 |
| 21.4 | 0.004 | 0.000 | 0.000 | 0.000 | 7.690 | 18000 | 237 |
| 21.6 | 0.001 | 0.000 | 0.000 | 0.000 | 1.685 | 10600 | 139 |
| 21.8 | 0.000 | 0.000 | 0.000 | 0.000 | 0.064 | 3360 | 44.3 |

The peaks at 1.5 keV are below. A peak's place in LAK is the energy that has the same share of the electrons above it.

| Phase | Binding energy (eV) | In LAK (eV) | Height (b/eV per atom) | Made of |
| --- | --- | --- | --- | --- |
| SnBr2 | 1.4 ± <0.1 | 1.4 | 1150 | Br p 94% |
| SnBr2 | 6.4 ± 0.1 | 6.3 | 421 | Sn s 64%, Br p 30% |
| SnBr2 | 14.4 ± <0.1 | 14.4 | 1670 | Br s 98% |
| SnBr2 | 21.3 ± 0.2 | 21.5 | 18600 | Sn d 100% |

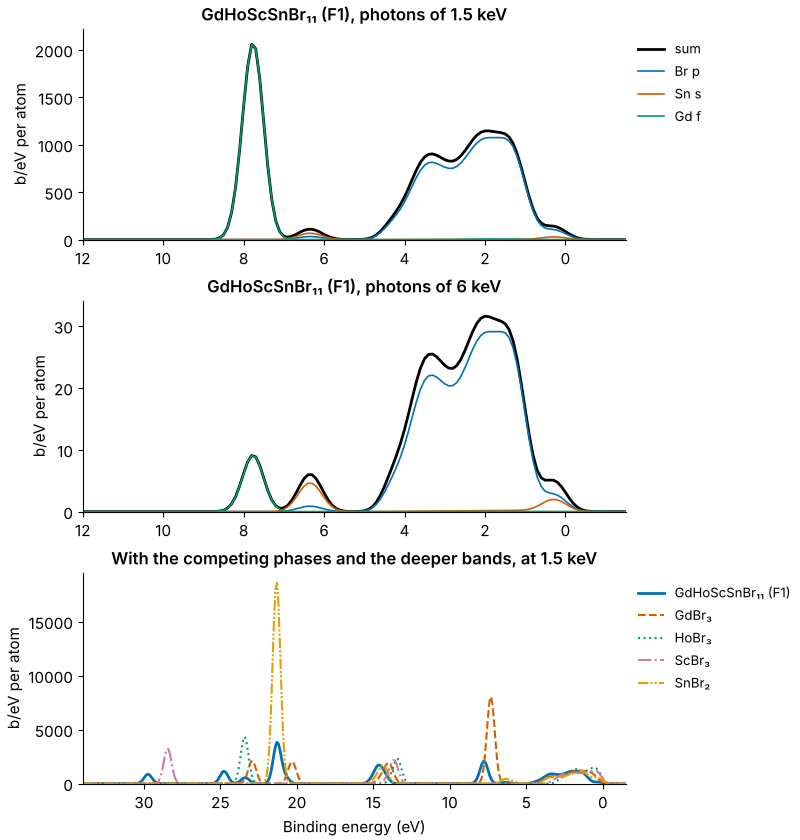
The valence photoemission of GdHoScSnBr11 (F1) in r²SCAN+U without spin–orbit coupling, by orbital at two photon energies, and beside its competing phases. Each crystal's energies are counted from its own valence top, or Fermi level if it has no gap, and lines are drawn 0.6 eV wide. The first two panels are scaled to the upper band, so a deeper peak may run off them.

Each is the whole time from the start to the converged result. Like runs can differ several times over from one machine to another.

```
```

## Surface energies, cleavage and equilibrium shape of GdHoScSnBr₁₁, polymorph F1

### Set-up

The slabs are cut from F1-156, the ordering of polymorph F1 that stands for the most weight at 300 K, 53%. All the spins start parallel. No other order or filling of the orbitals was tried in the slabs. U is 5.2 eV on Gd, as calculated for this crystal. The crystal's cell and atoms were relaxed without U, and are kept. Miller indices refer to the conventional P1 cell with a = 6.735, b = 15.469 and c = 18.136 Å, α = 93.1°, β = 98.0° and γ = 97.2°.

A face's energy γ is what it costs to make a unit of its area, found from a slab with two faces: γ = (E_slab − N e_crystal)/2A, where the slab has N atoms and A is the area of one side. It sets which faces a crystal shows, where it cleaves, and how much small particles or thin films pay for their surface.

The many faces and cuts are ranked first in PET-OMat, an open machine-learned potential trained on PBE and PBE+U, with the D3 dispersion correction added. The faces tried are the lattice's densest planes and those whose planes of atoms lie furthest apart. Each is cut between every two planes of atoms, through a plane whose atoms can be shared between the two sides, and along the path that breaks the weakest bonds, which needn't be flat. Every slab has the crystal's own composition. The lowest cuts are relaxed with their middle held, first in their own symmetry and then after a random shake of 0.1 Å.

### The ranking in PET-OMat

| Face | Spacing of lattice planes (Å) | Widest empty space between planes of atoms (Å) | Faces of its kind, with their opposites |
| --- | --- | --- | --- |
| (001) | 17.91 | 1.55 | 2 |
| (010) | 15.30 | 0.67 | 2 |
| (0 1 −1) | 12.08 | 0.62 | 2 |
| (011) | 11.23 | 0.47 | 2 |
| (0 1 −2) | 7.99 | 0.47 | 2 |
| (012) | 7.49 | 0.47 | 2 |
| (0 2 −1) | 7.23 | 0.53 | 2 |
| (021) | 6.86 | 0.47 | 2 |
| (100) | 6.61 | 0.26 | 2 |
| (1 0 −1) | 6.52 | 0.27 | 2 |
| (1 7 −1) | 2.01 | 1.57 | 2 |
| (1 −1 1) | 5.82 | 1.32 | 2 |
| (−1 1 1) | 6.24 | 1.23 | 2 |
| (1 −1 0) | 6.39 | 1.05 | 2 |

(1 7 −1) gave no usable slab, being too large or rejected as below.

For the cuts that were relaxed the program returned the following, with energies in J/m². Each relaxation has at most 90 steps, and a shake is kept only if it gains over 0.02 J/m² and 4%. A result is rejected if an atom moves over 3 Å, atoms come too close, the slab swells by 2.4 Å or its surface energy falls below −0.03 J/m², which may also drop a real reconstruction. Broken bonds are counted for one surface cell, whose area is given. A bond's cutoff is put in the widest gap among that pair's distances in the crystal, between 1.15 and 1.4 times the shortest, which gives 3.50 Å for Gd–Br, 3.34 Å for Sc–Br, 3.59 Å for Sn–Br and 3.52 Å for Ho–Br.

| Face | Atoms | Area (Å²) | Like sides | Broken bonds | Largest move (Å) | As cut | Relaxed | Shaken |
| --- | --- | --- | --- | --- | --- | --- | --- | --- |
| (1 −1 0) | 120 | 289.8 | no | none | 0.03 | 0.108 | 0.107 | 0.107 |
| (−1 1 1) | 120 | 296.6 | no | 3 Sc–Br, 1 Ho–Br | 0.39 | 0.208 | 0.169 | 0.169 |
| (−1 1 1) | 120 | 296.6 | no | 2 Ho–Br, 1 Sc–Br, 1 Gd–Br | 0.36 | 0.210 | 0.174 | 0.174 |
| (1 −1 0) | 120 | 289.8 | no | 1 Sc–Br, 1 Gd–Br | 1.98 | 0.218 | 0.184 | 0.184 |
| (−1 1 1) | 120 | 296.6 | no | 3 Ho–Br, 1 Gd–Br | 0.47 | 0.250 | 0.192 | 0.193 |
| (1 −1 1) | 120 | 318.3 | no | 2 Ho–Br, 2 Gd–Br, 4 Sn–Br | 0.82 | 0.295 | 0.225 | 0.225 |
| (1 −1 1) | 120 | 318.3 | no | 4 Sn–Br, 4 Gd–Br | 0.85 | 0.289 | 0.227 | 0.227 |
| (001) | 60 | 103.4 | no | 1 Ho–Br, 4 Sn–Br, 3 Gd–Br | 0.46 | 0.365 | 0.240 | 0.239 |
| (100) | 120 | 280.1 | no | 4 Sn–Br, 1 Ho–Br, 1 Sc–Br, 4 Gd–Br | 2.01 | 0.342 | 0.247 | 0.247 |
| (−1 1 1) | 120 | 296.6 | no | 4 Sn–Br, 4 Gd–Br | 1.76 | 0.326 | 0.266 | 0.266 |
| (100) | 120 | 280.1 | no | 1 Ho–Br, 4 Sc–Br, 5 Sn–Br | 1.69 | 0.393 | 0.266 (cut to 15 steps, as more were rejected) | rejected |
| (100) | 120 | 280.1 | no | 2 Ho–Br, 5 Sn–Br, 3 Gd–Br | 1.64 | 0.378 | 0.272 (cut to 40 steps, as more were rejected) | rejected |
| (001) | 60 | 103.4 | no | 1 Ho–Br, 1 Gd–Br, 2 Sn–Br, 2 Sc–Br | 0.71 | 0.425 | 0.283 | 0.283 |
| (001) | 60 | 103.4 | no | 1 Sc–Br, 1 Ho–Br, 2 Sn–Br, 2 Gd–Br | 0.79 | 0.412 | 0.288 | 0.288 |
| (001) | 60 | 103.4 | no | 2 Sn–Br, 2 Gd–Br, 2 Ho–Br | 0.72 | 0.414 | 0.300 | 0.300 |
| (1 0 −1) | 120 | 284.0 | no | 3 Sn–Br, 6 Gd–Br, 3 Ho–Br | 3.00 | 0.468 | 0.306 | rejected |
| (1 −1 1) | 120 | 318.3 | no | 2 Gd–Br, 9 Sn–Br, 2 Ho–Br | 2.50 | 0.405 | 0.307 | 0.307 |
| (1 0 −1) | 120 | 284.0 | no | 7 Sc–Br, 6 Sn–Br | 2.37 | 0.475 | 0.316 | 0.316 |
| (0 1 −2) | 120 | 231.7 | no | 6 Sc–Br, 5 Sn–Br, 3 Gd–Br, 4 Ho–Br | 1.88 | 0.590 | 0.332 | 0.332 |
| (0 1 −2) | 120 | 231.7 | no | 7 Gd–Br, 2 Sc–Br, 4 Ho–Br, 5 Sn–Br | 1.38 | 0.578 | 0.348 | 0.348 |
| (0 1 −1) | 120 | 306.4 | no | 3 Ho–Br, 7 Sc–Br, 12 Sn–Br, 4 Gd–Br | 2.92 | 0.566 | 0.350 | 0.350 |
| (010) | 60 | 121.0 | no | 2 Ho–Br, 3 Sc–Br, 6 Sn–Br | 2.94 | 0.690 | 0.352 | 0.352 |
| (012) | 120 | 247.1 | no | 6 Sc–Br, 4 Gd–Br, 6 Sn–Br, 4 Ho–Br | 2.01 | 0.646 | 0.367 (cut to 40 steps, as more were rejected) | rejected |
| (012) | 120 | 247.1 | no | 2 Sc–Br, 8 Gd–Br, 6 Sn–Br, 4 Ho–Br | 2.19 | 0.652 | 0.376 | 0.372 |
| (0 1 −1) | 120 | 306.4 | no | 3 Sc–Br, 7 Ho–Br, 12 Sn–Br, 4 Gd–Br | 2.10 | 0.574 | 0.376 (cut to 40 steps, as more were rejected) | rejected |
| (001) | 60 | 103.4 | no | 1 Gd–Br, 3 Ho–Br | 0.71 | 0.550 | 0.394 | 0.394 |
| (0 2 −1) | 120 | 256.0 | no | 6 Sn–Br, 5 Ho–Br, 5 Gd–Br, 4 Sc–Br | 1.01 | 0.573 | 0.397 | 0.397 |
| (0 2 −1) | 120 | 256.0 | no | 4 Ho–Br, 4 Sc–Br, 6 Gd–Br, 6 Sn–Br | 1.19 | 0.563 | 0.399 | 0.399 |
| (0 1 −2) | 120 | 231.7 | no | 10 Gd–Br, 4 Ho–Br, 5 Sn–Br | 2.62 | 0.738 | 0.403 | 0.403 |
| (010) | 60 | 121.0 | no | 5 Sn–Br, 3 Gd–Br, 2 Ho–Br | 2.97 | 0.723 | 0.405 | rejected |
| (100) | 120 | 280.1 | no | 5 Sn–Br, 4 Ho–Br, 5 Gd–Br, 3 Sc–Br | 2.45 | 0.678 | 0.407 (cut to 40 steps, as more were rejected) | rejected |
| (011) | 60 | 164.8 | no | 4 Sn–Br, 2 Gd–Br, 5 Sc–Br, 2 Ho–Br | 2.46 | 0.780 | 0.417 | 0.417 |
| (1 0 −1) | 120 | 284.0 | no | 5 Sn–Br, 3 Gd–Br, 6 Sc–Br, 4 Ho–Br | 1.35 | 0.684 | 0.427 (cut to 15 steps, as more were rejected) | rejected |
| (010) | 60 | 121.0 | no | 3 Sc–Br, 2 Ho–Br, 6 Sn–Br | 1.55 | 0.688 | 0.427 (cut to 15 steps, as more were rejected) | rejected |
| (010) | 120 | 241.9 | no | 9 Gd–Br, 1 Sc–Br, 4 Ho–Br, 6 Sn–Br | 2.37 | 0.689 | 0.432 (cut to 40 steps, as more were rejected) | rejected |
| (001) | 60 | 103.4 | no | 4 Gd–Br, 4 Sn–Br | 1.38 | 0.702 | 0.480 | 0.481 |
| (0 2 −1) | 120 | 256.0 | no | 2 Sc–Br, 5 Ho–Br, 12 Sn–Br, 3 Gd–Br | 2.46 | 0.823 | 0.519 (cut to 40 steps, as more were rejected) | rejected |
| (011) | 60 | 164.8 | no | 5 Ho–Br, 4 Sn–Br, 1 Gd–Br, 3 Sc–Br | 2.01 | 0.784 | 0.537 | 0.537 |
| (011) | 60 | 164.8 | no | 4 Sc–Br, 4 Ho–Br, 4 Sn–Br, 1 Gd–Br | 2.04 | 0.788 | 0.549 | 0.549 |
| (011) | 60 | 164.8 | no | 2 Sc–Br, 4 Gd–Br, 3 Ho–Br, 4 Sn–Br | 1.74 | 0.794 | 0.549 | 0.549 |
| (021) | 120 | 270.0 | no | 5 Ho–Br, 6 Sc–Br, 3 Gd–Br, 8 Sn–Br | 1.38 | 0.786 | 0.567 (cut to 15 steps, as more were rejected) | rejected |
| (0 1 −1) | 60 | 153.2 | no | 3 Gd–Br, 6 Sn–Br, 4 Ho–Br | 1.46 | 0.754 | 0.571 (cut to 15 steps, as more were rejected) | rejected |
| (021) | 120 | 270.0 | no | 4 Ho–Br, 7 Sc–Br, 3 Gd–Br, 8 Sn–Br | 1.36 | 0.766 | 0.577 (cut to 40 steps, as more were rejected) | rejected |
| (011) | 60 | 164.8 | no | 4 Ho–Br, 5 Sn–Br, 5 Gd–Br | 1.70 | 0.910 | 0.630 (cut to 40 steps, as more were rejected) | rejected |
| (021) | 120 | 270.0 | no | 8 Sn–Br, 5 Gd–Br, 2 Sc–Br, 7 Ho–Br | 2.54 | 0.901 | 0.659 | 0.659 |
| (010) | 60 | 121.0 | no | 6 Sn–Br, 2 Gd–Br, 3 Ho–Br | 2.69 | 0.959 | 0.725 (cut to 40 steps, as more were rejected) | rejected |
| (010) | 120 | 241.9 | no | 5 Ho–Br, 5 Sc–Br, 12 Sn–Br |  | 0.690 | rejected | rejected |

A face's best cut is its lowest, though a tie within 5% goes to one with like sides, and then to the one with fewest atoms.

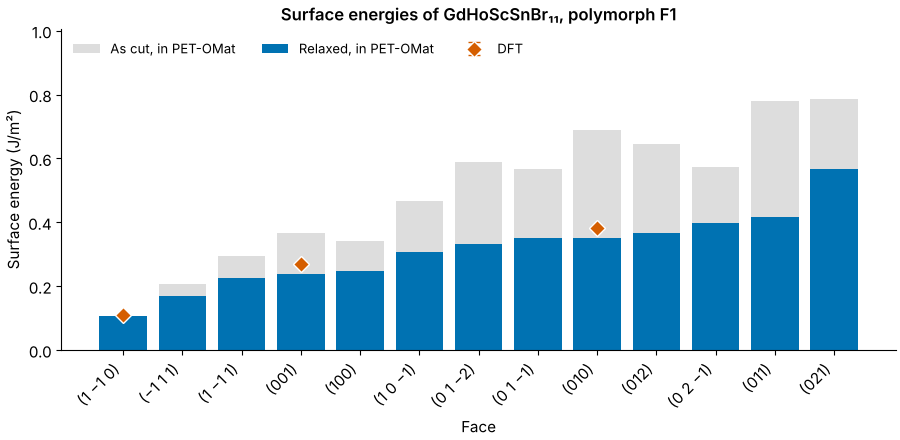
The energy of each face's best cut, before and after relaxing in PET-OMat, and in DFT for the faces that were run there, with their numerical errors where those are larger than the markers.

### The equilibrium shape

By Wulff's construction, the shape of least surface energy for its volume has each face at a distance from the centre in proportion to its γ. A face whose plane lies outside the others' doesn't appear. Where a slab's sides differ, both get their mean energy.

| Face | γ (J/m²) | Share of the area |
| --- | --- | --- |
| (1 −1 0) | 0.107 | 51% |
| (−1 1 1) | 0.169 | 7% |
| (1 −1 1) | 0.225 | none |
| (001) | 0.240 | 20% |
| (100) | 0.247 | 2% |
| (1 0 −1) | 0.306 | none |
| (0 1 −2) | 0.332 | 1% |
| (0 1 −1) | 0.350 | 6% |
| (010) | 0.352 | 12% |
| (012) | 0.367 | 1% |
| (0 2 −1) | 0.397 | none |
| (011) | 0.417 | none |
| (021) | 0.567 | none |

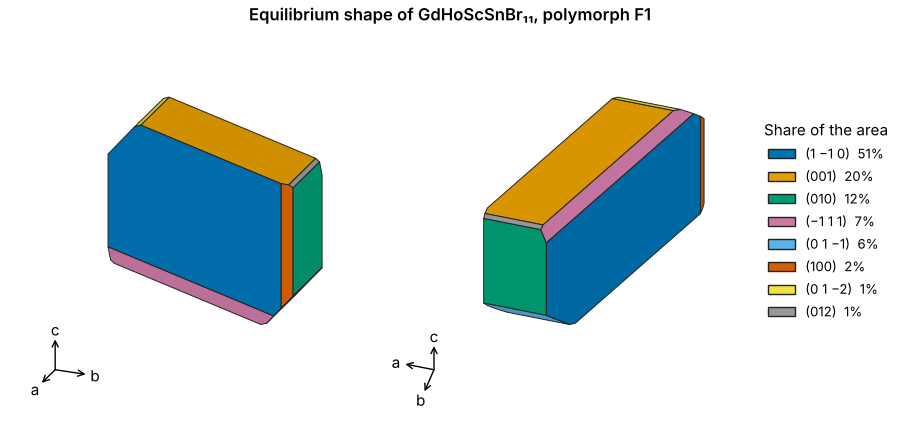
The equilibrium shape by Wulff's construction from PET-OMat's surface energies, seen from two directions. Faces that symmetry makes equal share a colour with their opposites, and the arrows are the cell's edges. It lacks (1 7 −1), which gave no usable slab.

The mean over the area is Σ share × γ = 0.190 J/m², and the faces' spread about it is 51% of that. With the distances in units of γ, the shape has an area of 1.141 and a volume of 0.07226, so its shape factor A/V^(2/3) is 6.58, against (36π)^(1/3) = 4.84 for a sphere. The crystal has 30.85 Å³ an atom, so a particle whose volume is that of a cube of side L has a surface energy per atom of 11.86 meV/Å² × 6.58 × 30.85 Å³/L, which is 48 meV for 5 nm, 12 meV for 20 nm and 2 meV for 100 nm.

### Slabs in DFT

The faces (1 −1 0), (001) and (010) are calculated in r²SCAN+rVV10+U, in VASP with a 600 eV cutoff. Each run starts from PET-OMat's slab. After each DFT point, the next geometry is the least of PET-OMat's energy with its slope corrected to DFT's forces, within 0.2 Å.

#### The (1 −1 0) face

The slab has 120 atoms in 2 repeats of the crystal, and as cut is 11.7 Å thick between its outermost atoms, with 15.4 Å of vacuum. Its surface cell is 16.077 by 18.136 Å at 96.4°, with an area of 289.77 Å², and its k-mesh is 1×1×1. The cut breaks no bond of the crystal's first shells. For speed the projectors are applied in real space, here and in the crystal's run. Its two sides differ, so a dipole correction is applied, and the energy is the mean of the two. The 48 atoms nearest the middle are held.

The crystal itself is calculated first, in a cell with the same surface vectors and a 1×1×3 mesh, so that errors of the mesh cancel. VASP printed:

```
  FREE ENERGIE OF THE ION-ELECTRON SYSTEM (eV)
  ---------------------------------------------------
  free  energy   TOTEN  =     -1124.19194798 eV

  energy  without entropy=    -1124.19194798  energy(sigma->0) =    -1124.19194798

 POSITION                                       TOTAL-FORCE (eV/Angst)
 -----------------------------------------------------------------------------------
     10.95808     14.35216      4.08742         0.010215      0.009748      0.028405
      7.02873     14.34291      4.07218        -0.004396      0.019049      0.052533
      0.98607      1.54271      2.34367        -0.008395     -0.022278     -0.031828
      3.05555     14.33507      4.07971        -0.006636      0.032382      0.014012
      7.16376     11.87376      4.95179        -0.017744     -0.000192      0.021726
     12.87852     14.88285      5.86243        -0.012132      0.006584      0.015656
      8.86398      4.06356      1.45429        -0.000111     -0.004302     -0.009772
      7.00069      0.80532      0.54239        -0.006245      0.000538     -0.009966
      7.11596     10.68919      1.34641        -0.036351      0.014192     -0.026368
      8.93827      7.56009      1.74523         0.032308      0.002023     -0.035830
      5.04382     13.72690      2.38450        -0.016561     -0.003961     -0.022674
     15.15559      2.08155      4.13324         0.003765     -0.006713     -0.003330
      7.03291     16.83989      3.18631        -0.004220      0.007115      0.015420
      7.12686      8.37592      4.66809        -0.034650     -0.000191      0.015688
      8.93505      5.21954      5.04505         0.010824     -0.005391      0.024632
     10.86442     11.87552      4.94078         0.014191     -0.001514      0.020135
      8.99017     14.99290      5.76820         0.014096      0.013118      0.002942
     13.23322      4.06930      1.47301        -0.016746     -0.020329     -0.021036
     11.06761      0.94458      0.52611         0.010537     -0.001542     -0.017071
     10.95351     10.58476      1.34582         0.027839     -0.002016     -0.030573
     13.16986      7.55760      1.72616        -0.026263      0.017483     -0.010380
      9.00161     13.77010      2.35016         0.013208     -0.000444     -0.027294
     11.06175      2.12812      4.11961         0.010139     -0.006968     -0.001613
     11.03787     16.85698      3.22155        -0.011843     -0.002514     -0.011057
     10.93645      8.38234      4.69569         0.025406     -0.011377      0.008129
     13.15911      5.31536      5.07255        -0.025056     -0.013804      0.027812
     15.32127     11.76472      4.99398        -0.003961     -0.037485      0.018176
      5.05021     14.85771      5.78659         0.004833     -0.004364      0.003061
      0.84025      4.01322      1.47355         0.027036      0.004450     -0.009999
     15.17804      0.82560      0.60244        -0.002141      0.000020      0.004264
     15.20989     10.70730      1.41456         0.008066      0.009844     -0.003090
      0.90298      7.53710      1.74210         0.024506      0.017381     -0.021023
     12.92170     13.73067      2.36949        -0.036443     -0.014188     -0.028012
      7.00036      2.05446      4.17325         0.006391     -0.018755      0.008459
     15.09027     17.05943      3.21932         0.004087      0.026733      0.005882
     15.18779      8.34816      4.65650        -0.011785      0.032016      0.024741
     16.97964      5.22614      5.06737         0.031679     -0.013721      0.024287
      2.86532     11.84898      4.88627         0.007288     -0.009439      0.015160
      1.17705     15.00173      5.85242         0.042957      0.018929      0.019254
      5.17810      4.06383      1.48323        -0.030710     -0.020633     -0.005040
      2.88957      0.98514      0.57140        -0.008086      0.006866     -0.006532
      2.86890     10.56540      1.36236        -0.000945     -0.004526     -0.006264
      5.11027      7.54530      1.71865        -0.029915      0.029180     -0.015613
      1.13072     13.84294      2.30399         0.027975     -0.018934     -0.021685
      2.91054      2.15759      4.07691         0.007590     -0.004581     -0.000197
      3.04820     16.86074      3.23815         0.000438      0.011811      0.006239
      2.88533      8.37349      4.69320         0.003622      0.031934      0.003748
      5.11968      5.32519      5.07745        -0.018519     -0.015721      0.029897
     13.08435     10.00328      3.17707         0.007746     -0.003171     -0.023609
     11.02266      5.92128      3.25282        -0.003010      0.002508      0.028272
      5.02582     10.01441      3.15672         0.004045     -0.005083     -0.033953
      2.99404      5.89733      3.26316        -0.008839     -0.007754      0.018795
      9.02059     10.12792      3.35105         0.002218      0.001694     -0.010541
      7.03146      5.82135      3.04636         0.008062     -0.018417      0.011013
     15.07841      5.79766      3.05916        -0.003063     -0.006548      0.008769
     15.08123     14.41035      4.11863        -0.010559      0.012388     -0.020595
      9.01899      1.45501      2.34265         0.004613     -0.007188     -0.005187
     13.10632      1.45566      2.34423        -0.003623     -0.011689     -0.001860
      0.99966     10.04693      3.35330         0.001368     -0.005071     -0.003164
      4.97930      1.44586      2.34273         0.001902      0.002818     -0.001953
 -----------------------------------------------------------------------------------
    total drift:                               -0.011727      0.070905     -0.036247
```

Its 60 atoms have −1124.1919 eV, or −18.73653 eV each, and its largest force is 0.056 eV/Å. Those leftover forces are taken off the slab's, and the work that they do is added back to its energy, so that only the face moves the atoms.

The slab's point 1:

```
       N       E                     dE             d eps       ncg     rms          rms(c)
DAV:   1    -0.224437684222E+04   -0.22444E+04   -0.37889E-04  3330   0.648E-02    0.133E+00
DAV:   2    -0.224437675406E+04    0.88163E-04   -0.37065E-04  3075   0.641E-02    0.101E+00
DAV:   3    -0.224437671650E+04    0.37559E-04   -0.87030E-04  4050   0.715E-02    0.464E-01
DAV:   4    -0.224437676840E+04   -0.51903E-04   -0.33707E-04  3225   0.632E-02    0.458E-02
DAV:   5    -0.224437678327E+04   -0.14874E-04   -0.66597E-05  2280   0.554E-02
   1 F= -.22443768E+04 E0= -.22443768E+04  d E =-.450153E-29  mag=    56.0000

  FREE ENERGIE OF THE ION-ELECTRON SYSTEM (eV)
  ---------------------------------------------------
  free  energy   TOTEN  =     -2244.37678327 eV

  energy  without entropy=    -2244.37678327  energy(sigma->0) =    -2244.37678327

 dipolmoment           0.000000      0.000000      0.006288 electrons x Angstroem

 POSITION                                       TOTAL-FORCE (eV/Angst)
 -----------------------------------------------------------------------------------
      0.98485      1.53713      9.52500        -0.006668     -0.015137     -0.093486
      7.02873     14.34291     11.25607         0.004030      0.042658      0.027740
      3.05555     14.33507     11.26360        -0.015660      0.047333     -0.017419
     10.95808     14.35216     11.27131         0.022698      0.029463     -0.000731
      2.99329      0.82589     15.91609        -0.011645     -0.042727      0.012691
      9.03661     13.62996     17.64122        -0.007013      0.014711      0.099759
      5.06274     13.62629     17.65246        -0.011773      0.018495      0.060205
     12.96347     13.64099     17.66282         0.009856     -0.002640      0.077131
     11.06858      0.94239      7.69235         0.005747      0.022860      0.057820
      6.99944      0.78905      7.71367        -0.007643      0.014328      0.070989
      2.89036      0.98061      7.74572        -0.020056      0.016524      0.059619
     15.18003      0.81515      7.77879         0.001018      0.019842      0.059933
     10.95739     10.57777      8.53543         0.025297     -0.001923      0.006483
      7.11960     10.68762      8.51027        -0.008128      0.008882      0.037836
      2.86721     10.56048      8.55165         0.003497     -0.011765      0.041929
     -0.86675     10.70623      8.58129        -0.004690      0.012838      0.070281
      8.85677      4.06714      8.62407        -0.006788     -0.025747      0.005216
     13.24053      4.07733      8.63273         0.009016     -0.014988      0.016676
      0.83730      4.01770      8.65456         0.020829     -0.032003      0.001682
      5.18339      4.06849      8.64544         0.003673     -0.012422      0.014198
      5.11517      7.54619      8.86851        -0.007297      0.008011      0.030345
     13.17527      7.56076      8.87867         0.002336      0.003836      0.027266
      0.89817      7.53550      8.90529         0.005187      0.019145      0.015443
      8.93486      7.55854      8.90886         0.005806     -0.004219      0.001422
      1.13111     13.86412      9.47552         0.032858     -0.008070      0.006366
      9.00408     13.77989      9.52718         0.005846     -0.000008      0.023528
     12.91980     13.73650      9.55395        -0.036158     -0.009875     -0.001550
      5.04427     13.72787      9.56752        -0.018979      0.004910      0.020768
      7.03272     16.84418     10.37100        -0.015830     -0.026919      0.007129
     -0.98709     17.06063     10.40367         0.001976      0.022540      0.004828
     11.03866     16.86208     10.40259        -0.019830     -0.021612      0.006650
      3.04655     16.86714     10.42798         0.009923     -0.011169      0.015444
      2.91054      2.15759     11.26081         0.019274     -0.000291     -0.037267
     11.06175      2.12812     11.30350        -0.021119     -0.016194     -0.052487
     15.15559      2.08155     11.31713        -0.010837     -0.008765     -0.023872
      7.00036      2.05446     11.35714         0.006100     -0.018690     -0.034994
     -0.88898      8.34816     11.84039        -0.014096     -0.006573     -0.011432
      7.12686      8.37592     11.85198        -0.025257     -0.007553     -0.007578
      2.88533      8.37350     11.87709         0.001194      0.044112     -0.011594
     10.93645      8.38234     11.87959         0.009872     -0.014537      0.000985
      2.86532     11.84898     12.07016         0.002540     -0.003781      0.012209
     10.86442     11.87552     12.12468         0.007817     -0.001301      0.007412
      7.16376     11.87376     12.13568        -0.007370      0.009589      0.013920
     -0.75550     11.76472     12.17787        -0.021719     -0.020696      0.030246
      8.93505      5.21954     12.22894         0.038356     -0.011415      0.016945
      0.90287      5.22614     12.25126         0.031945     -0.014621      0.023437
     13.15911      5.31536     12.25645        -0.017874     -0.012717      0.022411
      5.11968      5.32519     12.26135        -0.011142     -0.009391      0.024411
      8.99017     14.99290     12.95209         0.002616     -0.011039      0.003252
      5.05021     14.85771     12.97049         0.003317      0.001033      0.001235
      1.17705     15.00173     13.03631         0.033169      0.002877      0.020973
     12.87852     14.88285     13.04632        -0.021145      0.002769      0.020476
     13.07484      0.22777     14.09853        -0.013446      0.000119      0.004009
      9.00791      0.08851     14.11482         0.006426     -0.007851     -0.004422
      4.89679      0.26833     14.14382        -0.014326     -0.014558     -0.000786
      1.10849      0.10879     14.17486         0.010959      0.000716     -0.002911
     12.96073      9.86794     14.91824         0.017001     -0.001790     -0.037334
      9.12319      9.97238     14.91884        -0.031472      0.015385     -0.035697
      4.87613      9.84859     14.93478         0.018513      0.001611     -0.003072
      1.14034      9.99049     14.98698         0.001276      0.029732      0.006343
     10.87121      3.34675     15.02672         0.006410     -0.018204     -0.009889
     15.24045      3.35249     15.04544        -0.030139     -0.032018     -0.020645
      2.84748      3.29641     15.04598         0.023235     -0.018759     -0.009607
      7.18533      3.34702     15.05566        -0.009732     -0.028003      0.000085
      7.11749      6.82849     15.29108        -0.005141      0.008200      0.004836
     15.17709      6.84079     15.29858        -0.022895      0.010490     -0.004876
      2.91020      6.82029     15.31453         0.015299      0.027795     -0.006466
     10.94550      6.84328     15.31765         0.012008      0.017590      0.001856
      3.13795     13.12613     15.87641         0.032001     -0.008726     -0.017911
     11.00884     13.05329     15.92258         0.019892      0.001984     -0.017930
     -1.14784     13.01386     15.94191        -0.038272      0.010206      0.012931
      7.05105     13.01009     15.95692        -0.009368     -0.008172     -0.024696
      9.03951     16.12397     16.76017        -0.011122      0.008407     -0.001889
      1.01964     16.34154     16.79841        -0.005127      0.039473     -0.008987
     13.04643     16.13992     16.79786         0.018333      0.011751     -0.002546
      5.05231     16.14186     16.80319         0.012381      0.007464     -0.013445
      4.91842      1.43005     17.65877        -0.003539     -0.007966     -0.037226
     13.07029      1.38913     17.70663         0.004929     -0.018233     -0.027504
      1.08357      1.34996     17.71373         0.013295      0.001632     -0.044264
      9.00878      1.31057     17.76070         0.003657     -0.016538     -0.026518
      1.11966      7.62908     18.24188         0.007921      0.012368     -0.012894
      9.13652      7.66088     18.26102        -0.006056     -0.006126      0.002373
      4.88894      7.65752     18.29594        -0.011448      0.019036     -0.023063
     12.93908      7.66622     18.30242         0.009721     -0.004514     -0.010086
      4.86683     11.13065     18.46319        -0.004964      0.012703     -0.011207
     12.86332     11.15486     18.52676        -0.001901      0.022387     -0.013467
      9.17515     11.15293     18.52847        -0.003844      0.032617     -0.018658
      1.26108     11.04121     18.58201         0.008956      0.000950     -0.000576
     10.94254      4.49844     18.63426        -0.000941      0.009244     -0.034956
      2.90617      4.51018     18.66022         0.016450     -0.001167     -0.050804
     15.16246      4.59744     18.64056        -0.014662      0.007707     -0.001927
      7.12473      4.60673     18.64477        -0.001567      0.000067     -0.020928
     10.99091     14.29961     19.33758        -0.005361     -0.009978     -0.047361
      7.05833     14.13664     19.36106         0.003828     -0.023610     -0.029294
      3.18741     14.31010     19.42775         0.030257     -0.003356     -0.025465
     -1.19432     14.17107     19.44301        -0.024494     -0.015690     -0.013788
      5.03680     10.02220     10.33083        -0.003973      0.000164     -0.103060
     13.08946     10.01265     10.35549         0.016029      0.003886     -0.092659
     11.02174      5.93041     10.44837        -0.006037      0.008200      0.021158
      2.99157      5.90332     10.45866        -0.017148      0.003467      0.009298
      7.03603      9.29230     16.71919         0.001869     -0.010255     -0.036183
     -0.98392      9.27876     16.73777         0.011527     -0.006627     -0.025260
     13.02118      5.19565     16.83376        -0.003575      0.007958      0.097246
      4.99009      5.17021     16.84260        -0.007378     -0.006199      0.093234
      7.02958      5.82617     10.23242         0.009314     -0.010761     -0.016477
     15.07716      5.79998     10.24448        -0.006355      0.006248     -0.015626
      9.01552     10.13499     10.53093         0.002969     -0.006750     -0.075065
     -0.99554     14.41035     11.30252        -0.012138      0.011288     -0.042851
      9.04325      5.09915     16.62390        -0.003832     -0.005186      0.064821
      1.01262      5.07254     16.63636        -0.001652      0.007793      0.072825
     11.02907      9.40784     16.92234        -0.000790     -0.007685      0.003723
      1.01372     13.69320     17.69170        -0.009802      0.000250      0.022011
      9.01866      1.45449      9.52049         0.008539     -0.014341     -0.064352
      4.98067      1.44676      9.52383         0.005514      0.002501     -0.060345
     13.10834      1.45703      9.52255        -0.012565     -0.001829     -0.060031
      0.99386     10.05132     10.53564         0.012742     -0.007833     -0.064394
     11.02622      0.73819     15.91508         0.004516     -0.007306      0.039850
      6.98653      0.72905     15.91515         0.015307      0.007909      0.034003
     15.11355      0.73885     15.91666        -0.006766      0.000809      0.035463
      3.00892      9.32434     16.92474         0.003681     -0.008043      0.018452
 -----------------------------------------------------------------------------------
    total drift:                               -0.154911      0.043469     -0.037726
```

The slab's point 2, which is its lowest:

```
       N       E                     dE             d eps       ncg     rms          rms(c)
DAV:   1    -0.224402690817E+04   -0.22440E+04   -0.33529E+01  3630   0.769E+00    0.283E+00
DAV:   2    -0.224435322040E+04   -0.32631E+00   -0.22338E+00  5265   0.430E+00    0.115E+00
DAV:   3    -0.224437664428E+04   -0.23424E-01   -0.16210E-01  5370   0.144E+00    0.807E-01
DAV:   4    -0.224437864496E+04   -0.20007E-02   -0.22172E-02  5400   0.459E-01    0.697E-01
DAV:   5    -0.224437822895E+04    0.41600E-03   -0.85076E-03  5340   0.252E-01    0.435E-01
DAV:   6    -0.224437840035E+04   -0.17139E-03   -0.60414E-03  5295   0.149E-01    0.222E-01
DAV:   7    -0.224437866300E+04   -0.26266E-03   -0.29238E-03  4950   0.123E-01    0.105E-01
DAV:   8    -0.224437883759E+04   -0.17458E-03   -0.17482E-03  3525   0.823E-02    0.960E-02
DAV:   9    -0.224437895366E+04   -0.11608E-03   -0.11471E-03  2580   0.792E-02    0.790E-02
DAV:  10    -0.224437905896E+04   -0.10529E-03   -0.82537E-04  2520   0.586E-02    0.562E-02
DAV:  11    -0.224437916610E+04   -0.10715E-03   -0.61665E-04  2520   0.632E-02    0.262E-02
DAV:  12    -0.224437923424E+04   -0.68134E-04   -0.44756E-04  2415   0.617E-02    0.220E-02
DAV:  13    -0.224437930298E+04   -0.68738E-04   -0.33465E-04  2355   0.545E-02    0.232E-02
DAV:  14    -0.224437933704E+04   -0.34058E-04   -0.24867E-04  2310   0.545E-02
   1 F= -.22443793E+04 E0= -.22443793E+04  d E =-.138983E-16  mag=    56.0000

  FREE ENERGIE OF THE ION-ELECTRON SYSTEM (eV)
  ---------------------------------------------------
  free  energy   TOTEN  =     -2244.37933704 eV

  energy  without entropy=    -2244.37933704  energy(sigma->0) =    -2244.37933704

 dipolmoment           0.000000      0.000000      0.008908 electrons x Angstroem

 POSITION                                       TOTAL-FORCE (eV/Angst)
 -----------------------------------------------------------------------------------
      0.98406      1.53795      9.52470        -0.009293     -0.023259     -0.019684
      7.02873     14.34291     11.25607        -0.000035      0.024444      0.074506
      3.05555     14.33507     11.26360        -0.015447      0.050109      0.022950
     10.95808     14.35216     11.27131         0.016622      0.028794      0.037331
      2.99329      0.82589     15.91609        -0.019225     -0.028295     -0.032374
      9.03138     13.63189     17.63867         0.008770      0.012978      0.054057
      5.05975     13.62455     17.65198         0.000725      0.033927      0.010224
     12.95984     13.64030     17.66356         0.018481      0.009784      0.024446
     11.06859      0.95245      7.70494         0.014364     -0.005583     -0.038062
      6.99886      0.77935      7.73229        -0.006659      0.007933     -0.023537
      2.88817      0.97334      7.75984        -0.001605      0.015104     -0.015050
     15.17850      0.81484      7.78918        -0.002073      0.003114      0.005352
     10.95658     10.57643      8.53830         0.030093      0.003490     -0.030039
      7.13231     10.69004      8.51832        -0.043722      0.004479     -0.026340
      2.86671     10.55894      8.55555         0.002634     -0.002914     -0.008077
     -0.86600     10.72306      8.59649         0.011169      0.002642     -0.003912
      8.86064      4.05901      8.63023         0.000299      0.009642      0.005403
     13.25022      4.08066      8.64809        -0.015197     -0.035454     -0.025888
      0.83798      4.01217      8.65586         0.024800     -0.002918     -0.002208
      5.19958      4.06686      8.64919        -0.043165     -0.011849     -0.002170
      5.12161      7.54054      8.88044        -0.026048      0.032930     -0.026087
     13.18492      7.55995      8.88629        -0.035472      0.013986     -0.012627
      0.89449      7.53965      8.91246         0.025411      0.018418     -0.019730
      8.92915      7.55468      8.91714         0.028840      0.013386     -0.038615
      1.13316     13.87174      9.47862         0.020271     -0.019904     -0.026106
      9.00431     13.77251      9.53727         0.015188      0.005259     -0.042305
     12.91850     13.73733      9.55805        -0.036613     -0.012525     -0.018168
      5.04216     13.71677      9.57680        -0.017555     -0.003587     -0.007221
      7.02354     16.82760     10.34747         0.005629      0.017493      0.029828
     -0.99171     17.05908     10.40450         0.008820      0.024469      0.010095
     11.02776     16.86291     10.41357         0.009120      0.000924     -0.012259
      3.05676     16.86459     10.43464        -0.000825      0.022954      0.010876
      2.91054      2.15759     11.26081         0.018827      0.001024     -0.024558
     11.06175      2.12812     11.30350        -0.025387     -0.016801     -0.027680
     15.15559      2.08155     11.31713        -0.007810     -0.011455     -0.003721
      7.00036      2.05446     11.35714         0.007771     -0.021284     -0.013795
     -0.88898      8.34816     11.84039        -0.017111      0.008173      0.002962
      7.12686      8.37592     11.85198        -0.032470     -0.000015      0.002777
      2.88533      8.37350     11.87709         0.016316      0.042228     -0.004621
     10.93645      8.38234     11.87959         0.021121     -0.022067      0.008332
      2.86532     11.84898     12.07016        -0.001171     -0.015383      0.016820
     10.86442     11.87552     12.12468         0.011767     -0.007915      0.016520
      7.16376     11.87376     12.13568        -0.007339     -0.002793      0.022740
     -0.75550     11.76472     12.17787        -0.020299     -0.018457      0.039910
      8.93505      5.21954     12.22894         0.055044     -0.016620      0.034387
      0.90287      5.22614     12.25126         0.044954     -0.018095      0.037077
     13.15911      5.31536     12.25645        -0.023489     -0.009174      0.034680
      5.11968      5.32519     12.26135        -0.022178     -0.010907      0.030070
      8.99017     14.99290     12.95209        -0.008426     -0.008658      0.007830
      5.05021     14.85771     12.97049         0.007799      0.002512      0.008211
      1.17705     15.00173     13.03631         0.028385      0.003207      0.025604
     12.87852     14.88285     13.04632        -0.019191      0.003822      0.030304
     13.07484      0.22777     14.09853        -0.005752     -0.002933      0.008232
      9.00791      0.08851     14.11482         0.004624     -0.002397     -0.018689
      4.89679      0.26833     14.14382        -0.014041     -0.014549     -0.004658
      1.10849      0.10879     14.17486         0.004873      0.003083     -0.010512
     12.96073      9.86794     14.91824         0.026220     -0.003563     -0.051922
      9.12319      9.97238     14.91884        -0.045355      0.016610     -0.057616
      4.87613      9.84859     14.93478         0.026944      0.000401     -0.014906
      1.14034      9.99049     14.98698        -0.001864      0.033770     -0.006609
     10.87121      3.34675     15.02672         0.011371     -0.015788     -0.007432
     15.24045      3.35249     15.04544        -0.041900     -0.023303     -0.012534
      2.84748      3.29641     15.04598         0.028945     -0.011166     -0.020157
      7.18533      3.34702     15.05566        -0.014051     -0.024615     -0.001093
      7.11749      6.82849     15.29108        -0.017048      0.013283     -0.004933
     15.17709      6.84079     15.29858        -0.039812      0.019627     -0.009569
      2.91020      6.82029     15.31453         0.029053      0.021501     -0.016188
     10.94550      6.84328     15.31765         0.028728      0.017698     -0.006327
      3.13795     13.12613     15.87641         0.013430     -0.005599     -0.027728
     11.00884     13.05329     15.92258         0.025033      0.022556     -0.038850
     -1.14784     13.01386     15.94191        -0.050373      0.008502      0.002208
      7.05105     13.01009     15.95692        -0.025554     -0.019282     -0.048248
      9.03343     16.11982     16.74056         0.007553     -0.001850      0.001238
      1.01128     16.34269     16.79275         0.013134      0.029255      0.006640
     13.08293     16.14834     16.82119        -0.047631     -0.008650     -0.020962
      5.06456     16.13479     16.78311        -0.005018      0.011530      0.010188
      4.91706      1.43179     17.65307         0.009291     -0.002956     -0.014286
     13.06927      1.38353     17.70489         0.005870     -0.008612     -0.000773
      1.08543      1.36695     17.70358        -0.002828     -0.017765     -0.004521
      9.00736      1.31417     17.75444         0.013666     -0.019824      0.006389
      1.12551      7.62873     18.23214        -0.027652      0.035273      0.029067
      9.14496      7.66069     18.25921        -0.029878      0.001100      0.005857
      4.88480      7.65556     18.29427         0.002436      0.044112     -0.000708
     12.93501      7.67279     18.30635         0.021458     -0.020906     -0.003742
      4.86379     11.13087     18.45424         0.011416     -0.027102      0.019538
     12.85513     11.15737     18.51506         0.017368      0.007774      0.024215
      9.17634     11.15679     18.51139         0.003069      0.005649      0.032920
      1.26637     11.04762     18.57537        -0.013733     -0.042522      0.024687
     10.93424      4.49754     18.62807         0.030406     -0.012420      0.025397
      2.89918      4.50913     18.64999         0.037579     -0.023646      0.033397
     15.16950      4.61407     18.64621        -0.030610     -0.026853      0.015763
      7.13316      4.61524     18.64071        -0.029069     -0.016702      0.038591
     10.98166     14.30129     19.32602         0.027064      0.012095      0.004277
      7.05467     14.12608     19.35812         0.021127      0.011521     -0.007046
      3.18346     14.31049     19.41720         0.044602      0.017338      0.006935
     -1.19895     14.14383     19.44688        -0.013067      0.004425      0.008735
      5.04018     10.02709     10.31862         0.003131     -0.007837     -0.033842
     13.09104     10.01784     10.34557         0.006053     -0.005548     -0.023017
     11.02274      5.93204     10.45099        -0.005454      0.000540      0.021614
      2.99170      5.90643     10.46108        -0.007077     -0.010863      0.012569
      7.03744      9.28928     16.71505        -0.000031     -0.003809     -0.029294
     -0.98139      9.27904     16.73204         0.010039     -0.001175     -0.017157
     13.02155      5.20195     16.85696        -0.002869     -0.005265      0.022020
      4.98965      5.16946     16.85747        -0.010552     -0.006771      0.017903
      7.03234      5.82143     10.23435        -0.015657      0.010013      0.000141
     15.07955      5.80256     10.24783        -0.019713     -0.028870     -0.005556
      9.01829     10.13121     10.53356        -0.018206      0.029233     -0.020695
     -0.99554     14.41035     11.30252        -0.005829      0.020260     -0.012516
      9.04246      5.10355     16.61934         0.014151     -0.053638      0.040604
      1.01124      5.07566     16.63369         0.008374     -0.029324      0.023004
     11.02813      9.40606     16.91868         0.008089      0.020119      0.014271
      1.00892     13.69433     17.69197         0.022641      0.008627     -0.031421
      9.01942      1.44958      9.52401        -0.000493     -0.001740      0.003574
      4.98005      1.44576      9.52468         0.006370      0.003263      0.007455
     13.10841      1.45820      9.52377        -0.002184     -0.008695      0.006603
      0.99686     10.05010     10.53739        -0.002086     -0.005205      0.000969
     11.02622      0.73819     15.91508        -0.001223      0.002512      0.006887
      6.98653      0.72905     15.91515         0.012211      0.000421      0.000008
     15.11355      0.73885     15.91666        -0.004847      0.002712      0.005118
      3.01040      9.32537     16.92362        -0.000277     -0.004375     -0.001969
 -----------------------------------------------------------------------------------
    total drift:                               -0.044008      0.007428     -0.059293

 magnetization (x)

# of ion       s       p       d       f       tot
--------------------------------------------------
    1       -0.000  -0.000  -0.001  -0.000  -0.001
    2       -0.000  -0.000  -0.000  -0.000  -0.000
    3       -0.000  -0.000  -0.000  -0.000  -0.000
    4       -0.000  -0.000  -0.000  -0.000  -0.000
    5       -0.000  -0.000  -0.001  -0.000  -0.001
    6       -0.000  -0.000  -0.000  -0.000  -0.000
    7       -0.000  -0.000  -0.000  -0.000  -0.000
    8       -0.000  -0.000  -0.000  -0.000  -0.000
    9       -0.000  -0.001  -0.000   0.000  -0.001
   10       -0.000  -0.000   0.000   0.000  -0.000
   11       -0.000  -0.001  -0.000   0.000  -0.001
   12       -0.000  -0.000  -0.000   0.000  -0.000
   13       -0.001  -0.019   0.000   0.000  -0.019
   14       -0.001  -0.018   0.000   0.000  -0.018
   15       -0.000  -0.001  -0.000   0.000  -0.001
   16       -0.000  -0.000  -0.000   0.000  -0.000
   17       -0.000  -0.011   0.000   0.000  -0.011
   18       -0.000  -0.011   0.000   0.000  -0.011
   19       -0.000  -0.011   0.000   0.000  -0.011
   20       -0.000  -0.011   0.000   0.000  -0.011
   21       -0.000  -0.013   0.000   0.000  -0.014
   22       -0.000  -0.013   0.000   0.000  -0.013
   23       -0.000  -0.014   0.000   0.000  -0.014
   24       -0.001  -0.024   0.001   0.000  -0.024
   25       -0.000  -0.013   0.000   0.000  -0.014
   26        0.000  -0.001   0.000   0.000  -0.001
   27       -0.001  -0.014   0.000   0.000  -0.014
   28       -0.000  -0.000  -0.000   0.000  -0.000
   29       -0.000  -0.000   0.000   0.000  -0.000
   30       -0.001  -0.012   0.000   0.000  -0.013
   31       -0.000  -0.000   0.000   0.000  -0.000
   32       -0.000  -0.000   0.000   0.000  -0.000
   33       -0.000  -0.000  -0.000   0.000  -0.000
   34       -0.000  -0.000  -0.000   0.000  -0.000
   35        0.000  -0.001   0.000   0.000  -0.001
   36        0.000  -0.000   0.000   0.000  -0.000
   37       -0.000  -0.011   0.000   0.000  -0.011
   38       -0.001  -0.024   0.000   0.000  -0.024
   39       -0.000  -0.000  -0.000   0.000  -0.000
   40       -0.000  -0.013   0.000   0.000  -0.013
   41       -0.000  -0.000  -0.000   0.000  -0.000
   42       -0.000  -0.011   0.000   0.000  -0.011
   43       -0.000  -0.011   0.000   0.000  -0.011
   44       -0.001  -0.016   0.000   0.000  -0.017
   45       -0.001  -0.017   0.000   0.000  -0.017
   46       -0.001  -0.017   0.000   0.000  -0.017
   47       -0.001  -0.018   0.000   0.000  -0.018
   48       -0.001  -0.018   0.000   0.000  -0.018
   49       -0.000  -0.000  -0.000   0.000  -0.000
   50       -0.000  -0.001  -0.000   0.000  -0.001
   51       -0.001  -0.014   0.000   0.000  -0.014
   52       -0.001  -0.015   0.000   0.000  -0.015
   53       -0.000  -0.001  -0.000   0.000  -0.001
   54       -0.000  -0.000  -0.000   0.000  -0.000
   55       -0.000  -0.001  -0.000   0.000  -0.001
   56       -0.000  -0.000   0.000   0.000  -0.000
   57       -0.001  -0.019   0.000   0.000  -0.019
   58       -0.001  -0.017   0.000   0.000  -0.017
   59       -0.000  -0.001  -0.000   0.000  -0.001
   60       -0.000  -0.000  -0.000   0.000  -0.000
   61       -0.000  -0.011   0.000   0.000  -0.012
   62       -0.000  -0.011   0.000   0.000  -0.011
   63       -0.000  -0.011   0.000   0.000  -0.011
   64       -0.000  -0.011   0.000   0.000  -0.011
   65       -0.000  -0.014   0.000   0.000  -0.014
   66       -0.000  -0.013   0.000   0.000  -0.013
   67       -0.000  -0.014   0.000   0.000  -0.014
   68       -0.001  -0.024   0.001   0.000  -0.025
   69       -0.000  -0.014   0.000   0.000  -0.014
   70        0.000  -0.001  -0.000   0.000  -0.001
   71       -0.001  -0.014   0.000   0.000  -0.014
   72       -0.000  -0.000  -0.000   0.000  -0.000
   73       -0.000  -0.000   0.000   0.000  -0.000
   74       -0.001  -0.012   0.000   0.000  -0.013
   75       -0.000  -0.000   0.000   0.000  -0.000
   76       -0.000  -0.000   0.000   0.000  -0.000
   77       -0.000  -0.000  -0.000   0.000  -0.000
   78       -0.000  -0.000  -0.000   0.000  -0.000
   79        0.000  -0.001   0.000   0.000  -0.001
   80        0.000  -0.000   0.000   0.000  -0.000
   81       -0.000  -0.011   0.000   0.000  -0.011
   82       -0.001  -0.024   0.000   0.000  -0.024
   83        0.000  -0.000  -0.000   0.000  -0.000
   84       -0.000  -0.013   0.000   0.000  -0.013
   85       -0.000  -0.000  -0.000   0.000  -0.000
   86       -0.000  -0.011   0.000   0.000  -0.011
   87       -0.000  -0.011   0.000   0.000  -0.011
   88       -0.001  -0.016   0.000   0.000  -0.016
   89       -0.001  -0.018   0.000   0.000  -0.018
   90       -0.001  -0.018   0.000   0.000  -0.018
   91       -0.001  -0.018   0.000   0.000  -0.018
   92       -0.001  -0.018   0.000   0.000  -0.018
   93       -0.000  -0.000  -0.000   0.000  -0.000
   94       -0.000  -0.001  -0.000   0.000  -0.001
   95       -0.001  -0.014   0.000   0.000  -0.014
   96       -0.001  -0.015   0.000   0.000  -0.015
   97       -0.000   0.000   0.000  -0.000   0.000
   98       -0.000   0.001  -0.000  -0.000   0.000
   99       -0.000   0.000   0.000  -0.000   0.000
  100       -0.000  -0.000   0.000  -0.000  -0.000
  101       -0.000   0.000   0.000  -0.000   0.000
  102       -0.000   0.001  -0.000  -0.000   0.000
  103       -0.000   0.000   0.000  -0.000   0.000
  104       -0.000   0.000   0.000  -0.000  -0.000
  105       -0.031  -0.363   0.045   6.864   6.516
  106       -0.031  -0.363   0.045   6.864   6.516
  107       -0.031  -0.363   0.045   6.865   6.516
  108       -0.030  -0.361   0.040   6.862   6.511
  109       -0.031  -0.363   0.045   6.864   6.516
  110       -0.031  -0.363   0.045   6.864   6.516
  111       -0.031  -0.363   0.045   6.864   6.516
  112       -0.030  -0.361   0.040   6.862   6.511
  113       -0.000  -0.000  -0.000   0.000  -0.001
  114       -0.000  -0.000  -0.000   0.000  -0.000
  115        0.000  -0.000  -0.000   0.000  -0.000
  116        0.000  -0.000  -0.000   0.000  -0.000
  117       -0.000  -0.000  -0.000   0.000  -0.001
  118       -0.000  -0.000  -0.000   0.000  -0.000
  119       -0.000  -0.000  -0.000   0.000  -0.000
  120        0.000  -0.000  -0.000   0.000  -0.000
--------------------------------------------------
tot         -0.274  -3.649   0.359  54.911  51.346
```

For each point the relaxation's driver returned the following. Its force is the largest on a free atom, after the crystal's are taken off.

| Point | Energy (eV) | Work added back (eV) | Largest force (eV/Å) | Surface energy (J/m²) | Expected further fall (J/m²) | Electronic cycles |
| --- | --- | --- | --- | --- | --- | --- |
| 1 | −2244.3768 | 0.0099 | 0.082 | 0.1111 | 0.0004 | 5 |
| 2 | −2244.3793 | 0.0014 | 0.046 | 0.1107 | 0.0002 | 14 |

At the lowest point, γ = (E_slab + W − N e_crystal)/2A = (−2244.3793 + (0.0014) − 120 × (−18.73653))/(2 × 289.77) = 0.00691 eV/Å², or 0.111 J/m². PET-OMat gave 0.107. The largest force on a held atom is 0.08 eV/Å. The relaxation ends here, since a further step is expected to gain under 0.004 J/m².

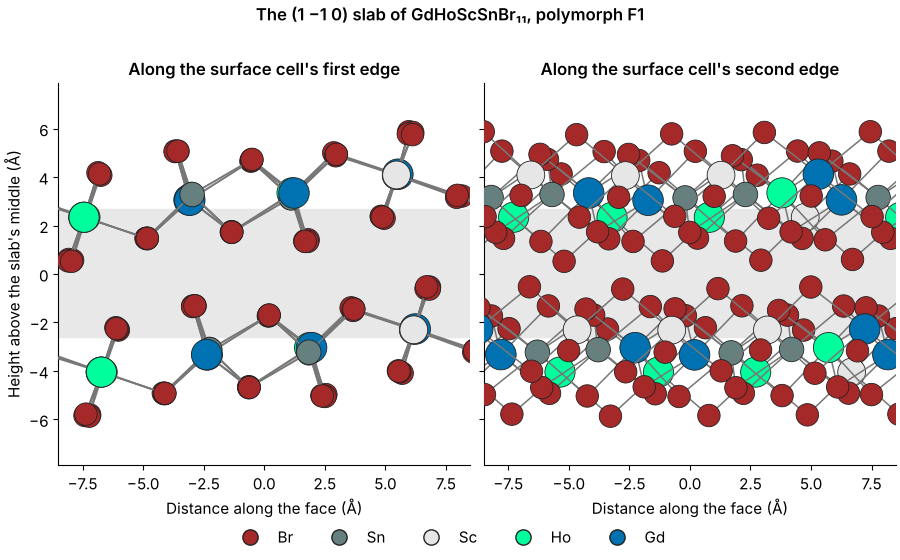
The (1 −1 0) slab at its lowest point in DFT, seen edge on from two directions, with vacuum above and below. The grey band spans the atoms that were held where the crystal has them.

To test the thickness, the same cut is relaxed in PET-OMat with more repeats and a deeper skin of free atoms, in the cut's own symmetry. It returned:

| Atoms | Thickness (Å) | Energy (eV) | Crystal's energy per atom (eV) | γ (J/m²) |
| --- | --- | --- | --- | --- |
| 120 | 11.72 | −592.4468 | −4.969436 | 0.1074 |
| 180 | 18.11 | −890.6190 | −4.969436 | 0.1073 |

Once relaxed it has Br outermost. The atom that moved most is Br 75, by 0.05 Å. The atoms are numbered in the order of VASP's output. In the table x and y lie in the face and z is the height above the slab's middle, all in Å. The move is from the atom's place in the crystal, and a positive outward move is away from the middle. Neighbours are counted out to the bonds' cutoffs.

| Atom | x | y | z | Move | Outward | Neighbours in the crystal, as cut and relaxed |
| --- | --- | --- | --- | --- | --- | --- |
| Sc 1 | 0.984 | 1.538 | −4.048 | 0.006 | +0.003 | 6, 6, 6 |
| Sc 2 | 7.029 | 14.343 | −2.316 | held |  | 6, 6, 6 |
| Sc 3 | 3.056 | 14.335 | −2.309 | held |  | 6, 6, 6 |
| Sc 4 | 10.958 | 14.352 | −2.301 | held |  | 6, 6, 6 |
| Sc 5 | 2.993 | 0.826 | 2.344 | held |  | 6, 6, 6 |
| Sc 6 | 9.031 | 13.632 | 4.066 | 0.009 | −0.006 | 6, 6, 6 |
| Sc 7 | 5.060 | 13.625 | 4.080 | 0.007 | 0.000 | 6, 6, 6 |
| Sc 8 | 12.960 | 13.640 | 4.091 | 0.008 | +0.004 | 6, 6, 6 |
| Br 9 | 11.069 | 0.952 | −5.867 | 0.009 | +0.005 | 2, 2, 2 |
| Br 10 | 6.999 | 0.779 | −5.840 | 0.027 | −0.006 | 2, 2, 2 |
| Br 11 | 2.888 | 0.973 | −5.813 | 0.013 | −0.005 | 2, 2, 2 |
| Br 12 | 15.178 | 0.815 | −5.783 | 0.011 | −0.003 | 2, 2, 2 |
| Br 13 | 10.957 | 10.576 | −5.034 | 0.012 | −0.009 | 2, 2, 2 |
| Br 14 | 7.132 | 10.690 | −5.054 | 0.020 | +0.012 | 2, 2, 2 |
| Br 15 | 2.867 | 10.559 | −5.017 | 0.012 | −0.009 | 2, 2, 2 |
| Br 16 | −0.866 | 10.723 | −4.976 | 0.016 | +0.002 | 2, 2, 2 |
| Br 17 | 8.861 | 4.059 | −4.942 | 0.010 | +0.008 | 3, 3, 3 |
| Br 18 | 13.250 | 4.081 | −4.924 | 0.022 | +0.009 | 3, 3, 3 |
| Br 19 | 0.838 | 4.012 | −4.917 | 0.003 | +0.002 | 3, 3, 3 |
| Br 20 | 5.200 | 4.067 | −4.923 | 0.028 | +0.018 | 3, 3, 3 |
| Br 21 | 5.122 | 7.541 | −4.692 | 0.025 | +0.022 | 3, 3, 3 |
| Br 22 | 13.185 | 7.560 | −4.686 | 0.028 | +0.024 | 3, 3, 3 |
| Br 23 | 0.894 | 7.540 | −4.660 | 0.016 | +0.014 | 3, 3, 3 |
| Br 24 | 8.929 | 7.555 | −4.655 | 0.016 | +0.012 | 3, 3, 3 |
| Br 25 | 1.133 | 13.872 | −4.094 | 0.030 | +0.009 | 2, 2, 2 |
| Br 26 | 9.004 | 13.773 | −4.035 | 0.005 | −0.003 | 2, 2, 2 |
| Br 27 | 12.918 | 13.737 | −4.014 | 0.009 | −0.005 | 2, 2, 2 |
| Br 28 | 5.042 | 13.717 | −3.996 | 0.013 | −0.008 | 2, 2, 2 |
| Br 29 | 7.024 | 16.828 | −3.225 | 0.027 | +0.023 | 2, 2, 2 |
| Br 30 | −0.992 | 17.059 | −3.168 | 0.005 | −0.001 | 2, 2, 2 |
| Br 31 | 11.028 | 16.863 | −3.159 | 0.014 | −0.008 | 2, 2, 2 |
| Br 32 | 3.057 | 16.865 | −3.138 | 0.016 | −0.013 | 2, 2, 2 |
| Br 33 | 2.911 | 2.158 | −2.312 | held |  | 2, 2, 2 |
| Br 34 | 11.062 | 2.128 | −2.269 | held |  | 2, 2, 2 |
| Br 35 | 15.156 | 2.082 | −2.255 | held |  | 2, 2, 2 |
| Br 36 | 7.000 | 2.054 | −2.215 | held |  | 2, 2, 2 |
| Br 37 | −0.889 | 8.348 | −1.732 | held |  | 3, 3, 3 |
| Br 38 | 7.127 | 8.376 | −1.720 | held |  | 3, 3, 3 |
| Br 39 | 2.885 | 8.373 | −1.695 | held |  | 3, 3, 3 |
| Br 40 | 10.936 | 8.382 | −1.693 | held |  | 3, 3, 3 |
| Br 41 | 2.865 | 11.849 | −1.502 | held |  | 3, 3, 3 |
| Br 42 | 10.864 | 11.876 | −1.448 | held |  | 3, 3, 3 |
| Br 43 | 7.164 | 11.874 | −1.437 | held |  | 3, 3, 3 |
| Br 44 | −0.755 | 11.765 | −1.395 | held |  | 3, 3, 3 |
| Br 45 | 8.935 | 5.220 | −1.343 | held |  | 2, 2, 2 |
| Br 46 | 0.903 | 5.226 | −1.321 | held |  | 2, 2, 2 |
| Br 47 | 13.159 | 5.315 | −1.316 | held |  | 2, 2, 2 |
| Br 48 | 5.120 | 5.325 | −1.311 | held |  | 2, 2, 2 |
| Br 49 | 8.990 | 14.993 | −0.620 | held |  | 2, 2, 2 |
| Br 50 | 5.050 | 14.858 | −0.602 | held |  | 2, 2, 2 |
| Br 51 | 1.177 | 15.002 | −0.536 | held |  | 2, 2, 2 |
| Br 52 | 12.879 | 14.883 | −0.526 | held |  | 2, 2, 2 |
| Br 53 | 13.075 | 0.228 | 0.526 | held |  | 2, 2, 2 |
| Br 54 | 9.008 | 0.089 | 0.542 | held |  | 2, 2, 2 |
| Br 55 | 4.897 | 0.268 | 0.571 | held |  | 2, 2, 2 |
| Br 56 | 1.108 | 0.109 | 0.602 | held |  | 2, 2, 2 |
| Br 57 | 12.961 | 9.868 | 1.346 | held |  | 2, 2, 2 |
| Br 58 | 9.123 | 9.972 | 1.346 | held |  | 2, 2, 2 |
| Br 59 | 4.876 | 9.849 | 1.362 | held |  | 2, 2, 2 |
| Br 60 | 1.140 | 9.990 | 1.415 | held |  | 2, 2, 2 |
| Br 61 | 10.871 | 3.347 | 1.454 | held |  | 3, 3, 3 |
| Br 62 | 15.240 | 3.352 | 1.473 | held |  | 3, 3, 3 |
| Br 63 | 2.847 | 3.296 | 1.474 | held |  | 3, 3, 3 |
| Br 64 | 7.185 | 3.347 | 1.483 | held |  | 3, 3, 3 |
| Br 65 | 7.117 | 6.828 | 1.719 | held |  | 3, 3, 3 |
| Br 66 | 15.177 | 6.841 | 1.726 | held |  | 3, 3, 3 |
| Br 67 | 2.910 | 6.820 | 1.742 | held |  | 3, 3, 3 |
| Br 68 | 10.945 | 6.843 | 1.745 | held |  | 3, 3, 3 |
| Br 69 | 3.138 | 13.126 | 2.304 | held |  | 2, 2, 2 |
| Br 70 | 11.009 | 13.053 | 2.350 | held |  | 2, 2, 2 |
| Br 71 | −1.148 | 13.014 | 2.369 | held |  | 2, 2, 2 |
| Br 72 | 7.051 | 13.010 | 2.384 | held |  | 2, 2, 2 |
| Br 73 | 9.033 | 16.120 | 3.168 | 0.020 | −0.018 | 2, 2, 2 |
| Br 74 | 1.011 | 16.343 | 3.220 | 0.010 | +0.001 | 2, 2, 2 |
| Br 75 | 13.083 | 16.148 | 3.249 | 0.047 | +0.027 | 2, 2, 2 |
| Br 76 | 5.065 | 16.135 | 3.211 | 0.030 | −0.027 | 2, 2, 2 |
| Br 77 | 4.917 | 1.432 | 4.081 | 0.010 | +0.004 | 2, 2, 2 |
| Br 78 | 13.069 | 1.384 | 4.132 | 0.031 | +0.013 | 2, 2, 2 |
| Br 79 | 1.085 | 1.367 | 4.131 | 0.003 | −0.002 | 2, 2, 2 |
| Br 80 | 9.007 | 1.314 | 4.182 | 0.025 | +0.009 | 2, 2, 2 |
| Br 81 | 1.126 | 7.629 | 4.660 | 0.008 | +0.003 | 3, 3, 3 |
| Br 82 | 9.145 | 7.661 | 4.687 | 0.022 | +0.019 | 3, 3, 3 |
| Br 83 | 4.885 | 7.656 | 4.722 | 0.030 | +0.029 | 3, 3, 3 |
| Br 84 | 12.935 | 7.673 | 4.734 | 0.040 | +0.038 | 3, 3, 3 |
| Br 85 | 4.864 | 11.131 | 4.882 | 0.010 | −0.004 | 3, 3, 3 |
| Br 86 | 12.855 | 11.157 | 4.943 | 0.017 | +0.002 | 3, 3, 3 |
| Br 87 | 9.176 | 11.157 | 4.939 | 0.014 | −0.013 | 3, 3, 3 |
| Br 88 | 1.266 | 11.048 | 5.003 | 0.017 | +0.009 | 3, 3, 3 |
| Br 89 | 10.934 | 4.498 | 5.056 | 0.014 | +0.011 | 2, 2, 2 |
| Br 90 | 2.899 | 4.509 | 5.078 | 0.015 | +0.010 | 2, 2, 2 |
| Br 91 | 15.169 | 4.614 | 5.074 | 0.016 | +0.001 | 2, 2, 2 |
| Br 92 | 7.133 | 4.615 | 5.068 | 0.013 | −0.009 | 2, 2, 2 |
| Br 93 | 10.982 | 14.301 | 5.754 | 0.033 | −0.015 | 2, 2, 2 |
| Br 94 | 7.055 | 14.126 | 5.786 | 0.015 | −0.001 | 2, 2, 2 |
| Br 95 | 3.183 | 14.310 | 5.845 | 0.027 | −0.008 | 2, 2, 2 |
| Br 96 | −1.199 | 14.144 | 5.874 | 0.026 | +0.012 | 2, 2, 2 |
| Sn 97 | 5.040 | 10.027 | −3.254 | 0.029 | +0.022 | 7, 7, 7 |
| Sn 98 | 13.091 | 10.018 | −3.227 | 0.022 | +0.015 | 7, 7, 7 |
| Sn 99 | 11.023 | 5.932 | −3.121 | 0.018 | −0.014 | 7, 7, 7 |
| Sn 100 | 2.992 | 5.906 | −3.111 | 0.017 | −0.014 | 7, 7, 7 |
| Sn 101 | 7.037 | 9.289 | 3.143 | 0.017 | −0.014 | 7, 7, 7 |
| Sn 102 | −0.981 | 9.279 | 3.160 | 0.019 | −0.017 | 7, 7, 7 |
| Sn 103 | 13.022 | 5.202 | 3.285 | 0.033 | +0.032 | 7, 7, 7 |
| Sn 104 | 4.990 | 5.169 | 3.285 | 0.027 | +0.022 | 7, 7, 7 |
| Gd 105 | 7.032 | 5.821 | −3.338 | 0.004 | −0.004 | 7, 7, 7 |
| Gd 106 | 15.080 | 5.803 | −3.325 | 0.007 | −0.005 | 7, 7, 7 |
| Gd 107 | 9.018 | 10.131 | −3.039 | 0.004 | +0.001 | 7, 7, 7 |
| Gd 108 | −0.996 | 14.410 | −2.270 | held |  | 6, 6, 6 |
| Gd 109 | 9.042 | 5.104 | 3.047 | 0.004 | +0.001 | 7, 7, 7 |
| Gd 110 | 1.011 | 5.076 | 3.061 | 0.006 | +0.002 | 7, 7, 7 |
| Gd 111 | 11.028 | 9.406 | 3.346 | 0.007 | −0.005 | 7, 7, 7 |
| Gd 112 | 1.009 | 13.694 | 4.120 | 0.003 | +0.001 | 6, 6, 6 |
| Ho 113 | 9.019 | 1.450 | −4.048 | 0.006 | +0.003 | 6, 6, 6 |
| Ho 114 | 4.980 | 1.446 | −4.048 | 0.002 | +0.002 | 6, 6, 6 |
| Ho 115 | 13.108 | 1.458 | −4.049 | 0.005 | +0.004 | 6, 6, 6 |
| Ho 116 | 0.997 | 10.050 | −3.035 | 0.004 | 0.000 | 7, 7, 7 |
| Ho 117 | 11.026 | 0.738 | 2.343 | held |  | 6, 6, 6 |
| Ho 118 | 6.987 | 0.729 | 2.343 | held |  | 6, 6, 6 |
| Ho 119 | 15.114 | 0.739 | 2.344 | held |  | 6, 6, 6 |
| Ho 120 | 3.010 | 9.325 | 3.351 | 0.006 | −0.002 | 7, 7, 7 |

These are the cut slab's bonds that have an atom within 2 Å of the outermost ones, with the same pairs of atoms after relaxing.

| Bond | Count | Mean and range as cut (Å) | Relaxed (Å) |
| --- | --- | --- | --- |
| Gd–Br | 29 | 2.902 (2.80 to 3.03) | 2.902 (2.80 to 3.04) |
| Sc–Br | 32 | 2.664 (2.62 to 2.68) | 2.663 (2.63 to 2.69) |
| Sn–Br | 28 | 3.065 (2.84 to 3.40) | 3.075 (2.83 to 3.42) |
| Ho–Br | 31 | 2.805 (2.76 to 3.01) | 2.807 (2.76 to 3.01) |

The surface stress f is the face's pull on the crystal along it. VASP printed these stresses for the slab's lowest point and then for the crystal, where a negative one is tension. x and y are those of the coordinates above, in which the surface cell's edges are (16.077, 0.000) and (−2.013, 18.024) Å.

```
  Direction    XX          YY          ZZ          XY          YZ          ZX
  in kB      -0.37934    -0.62397    -0.18383     0.04470    -0.02430     0.07137

  Direction    XX          YY          ZZ          XY          YZ          ZX
  in kB      -0.70530    -1.33333    -1.39438     0.05619    -0.04713     0.01588
```

With the slab's cell of 7865.8 Å³, and the 3702.4 Å³ that its atoms fill in the crystal, f = −0.01 (σ_slab V_slab − σ_crystal V_crystal)/2A in N/m. So f_xx = −0.01 × (−0.379 × 7865.8 − (−0.705) × 3702.4)/(2 × 289.77) = 0.01 N/m, and likewise f_yy = 0.00 and f_xy = 0.00. Its principal values are 0.00 and 0.01 N/m. A positive value means that the face would shrink, and each is the mean of the slab's two sides.

At point 1, one step from the lowest, the slab's stress was:

```
  Direction    XX          YY          ZZ          XY          YZ          ZX
  in kB      -0.87544    -0.85935    -0.92638     0.04149    -0.00769     0.00889
```

That step changes a principal value by at most 0.07 N/m.

The error bar of this face's principal stresses, in N/m, is 0.067 for the last step and 0.003 for the mesh, as tested on (001), which combine as √(0.067² + 0.003²) = 0.067. It leaves out the thickness and the held atoms.

By Tersoff and Hamann's rule, an STM's current follows the density of the states between the Fermi level and the bias, at the tip. The tip is set to follow the density that those states have on average 2.5 Å above the outermost atom, or 8 times their largest near 5 Å if that is more. From VASP's partial densities the program returned:

| States | Window on the slab's zero (eV) | Levels in it | Density followed (e/Å³) | Lowest and highest tip (Å) | Corrugation (Å) |
| --- | --- | --- | --- | --- | --- |
| filled | −3.45 to −2.94 | 12 | 9.83e−07 | −0.98 and 3.27 | at least 4.25 |
| empty | −0.95 to −0.44 | 26 | 4.55e−05 | −1.78 and 2.85 | at least 4.63 |

The tip is kept between −2.0 and 5 Å. An image that rests on few levels depends on the k-mesh. A crystal with a gap would have to be doped, or be a thin film on a conductor, to be imaged.

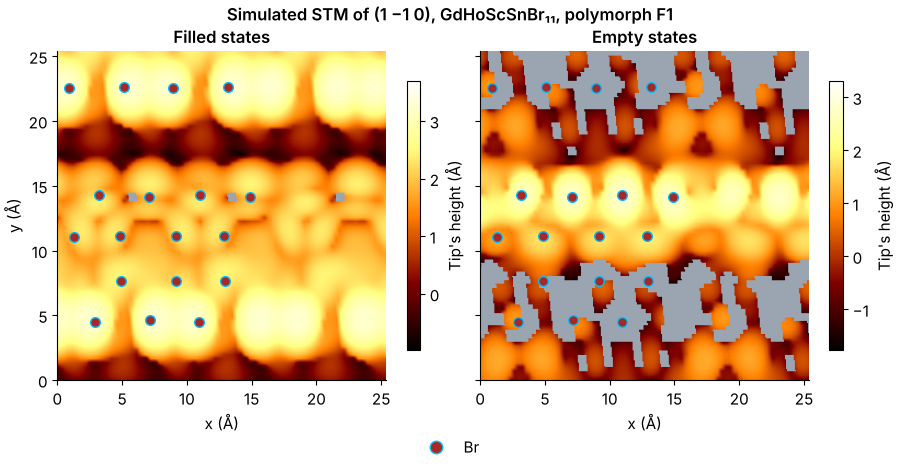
The (1 −1 0) slab's upper side in a simulated constant-current STM, from its filled and empty states within 0.5 eV of the gap. Heights are from the outermost atom, and the atoms within 1.2 Å of that are marked up to x = 15 Å. In the grey areas the tip came within 1.5 Å of an atom, or within 0.15 Å of its lowest allowed height, before it reached that current, and gaps of under about 1 Å between such areas are grey too.

#### The (001) face

The slab has 60 atoms in 1 repeat of the crystal, and as cut is 16.8 Å thick between its outermost atoms, with 15.4 Å of vacuum. Its surface cell is 6.735 by 15.469 Å at 97.2°, with an area of 103.35 Å², and its k-mesh is 3×2×1. The cut breaks 1 Ho–Br bond, 4 Sn–Br bonds and 3 Gd–Br bonds in each surface cell. For speed the projectors are applied in real space, here and in the crystal's run. Its two sides differ, so a dipole correction is applied, and the energy is the mean of the two. The 20 atoms nearest the middle are held.

The crystal itself is calculated first, in a cell with the same surface vectors and a 3×2×1 mesh, so that errors of the mesh cancel. VASP printed:

```
  FREE ENERGIE OF THE ION-ELECTRON SYSTEM (eV)
  ---------------------------------------------------
  free  energy   TOTEN  =     -1124.24471296 eV

  energy  without entropy=    -1124.24471296  energy(sigma->0) =    -1124.24471296

 POSITION                                       TOTAL-FORCE (eV/Angst)
 -----------------------------------------------------------------------------------
      4.92447      7.83943      1.58864         0.026073      0.000044      0.013672
      3.73988      4.09287      1.57775         0.043823     -0.018381      0.025205
      3.93475     12.43474      6.57643        -0.029222      0.001486     -0.023439
      2.56369      0.29776      1.57080         0.006238     -0.007622      0.034759
      2.35888      2.55639     17.13388         0.008685     -0.021808      0.007922
      0.38943      9.16450      2.31394         0.001497     -0.017415      0.009108
      0.37917      4.95570      8.98240        -0.004366      0.009085     -0.011859
     -0.69440      3.33890      5.64280        -0.001531     -0.006159     -0.004835
     -0.94935      3.53926     15.55469        -0.032521     -0.011568      0.005695
      0.30514      5.05664     12.48957        -0.019036      0.035507     -0.007430
      1.61292      2.67757      0.77740        -0.016260      0.001884     -0.009440
     -1.72816     10.10204      7.31146         0.010068      0.006396     -0.022609
      2.63503      4.44222      3.96038         0.004590     -0.014618      0.011324
      2.45106      2.48896     13.62621         0.017839     -0.043594      0.016574
      3.68350      3.99843     10.53156         0.028748      0.009114     -0.012330
     -3.28349      6.09219     17.13440         0.024298      0.015828      0.004215
     -0.87056      5.48443      2.41280         0.005340      0.002932      0.013915
      1.69854      9.12101      8.99019        -0.016903     -0.007228     -0.011484
      0.48744      7.23044      5.77938        -0.009631      0.006927      0.006968
      0.20495      7.19911     15.45083        -0.025461      0.039093     -0.000720
      1.54851      9.10148     12.48496        -0.015212     -0.012279      0.002267
      2.75534      6.46709      0.81650        -0.021784      0.009400     -0.002505
      3.76852      6.19984      7.35622         0.005716      0.010959     -0.006090
      3.86028      8.25530      3.98130         0.004454      0.003867     -0.002204
      3.61198      6.11745     13.63567         0.008339      0.013486     -0.004608
     -1.77635      8.02556     10.62984         0.006619     -0.028663     -0.000683
     -1.89291     10.32705     17.03023         0.028377     -0.017181     -0.025011
      4.72170      1.71359      2.28050        -0.015362     -0.004135      0.003591
      2.80295     12.63537      8.93452         0.004802      0.029072     -0.005446
      1.79759     11.12749      5.66965        -0.007597      0.000290      0.003038
      1.52570     11.24576     15.58028        -0.009295     -0.001607      0.025100
      2.70132     12.73281     12.46637        -0.002424      0.022602     -0.002798
      3.94623     10.20198      0.77948        -0.025907     -0.025340     -0.011520
      2.61678      2.30469      7.28900        -0.006530      0.014511     -0.013804
     -1.69029     12.13091      4.18223        -0.006643     -0.003146      0.032705
     -1.88918     10.18605     13.59734         0.006438     -0.005883      0.001732
     -0.63309     11.67102     10.54060         0.018758      0.015106     -0.012244
     -0.92489     13.81802     17.10194         0.016270     -0.001966     -0.019611
      1.67131     13.34787      2.43096         0.038575      0.017709      0.016687
     -0.69195      1.42877      8.98589        -0.003596     -0.010944     -0.016487
      2.88024     14.75812      5.82473         0.011585      0.001967      0.003219
     -2.18686     -0.52362     15.43344        -0.001179      0.003496     -0.008291
     -0.85941      1.40999     12.47191        -0.013270     -0.023662      0.012797
     -1.58520     14.31613      0.88374        -0.012756      0.017407     -0.007677
     -0.64766     13.77882      7.38075         0.008190      0.008163     -0.000934
      1.49437      0.62395      3.98689         0.002439     -0.012628      0.001212
     -0.73216     13.77880     13.62661        -0.005951      0.012000      0.030937
      2.56586      0.35037     10.64016         0.000606     -0.010916     -0.008869
      2.63905      8.67140     15.07718        -0.018483      0.012443     -0.002906
      2.53090      6.54531     11.02907         0.020142     -0.010203      0.007286
      0.21678      0.98550     15.08597        -0.029059      0.012437     -0.006526
     -1.79274     14.22383     11.00643         0.012020     -0.013928     -0.006766
      1.57966      4.74493     15.22044        -0.009342      0.003314      0.001486
      1.15615      2.79333     10.90675         0.012739      0.002710     -0.015336
      3.56914     10.46999     10.88463         0.006660     -0.005023     -0.004554
     -0.55794     11.76789      1.64995        -0.025287     -0.004454      0.010532
      1.54571      4.75386      6.48917        -0.003808      0.001790     -0.007077
      2.76534      8.65498      6.48999         0.002546     -0.001913     -0.004983
     -2.74331     12.43130     15.14021         0.000191      0.002964     -0.006277
      0.34276      0.89743      6.48009        -0.004248     -0.001727      0.005407
 -----------------------------------------------------------------------------------
    total drift:                                0.007363      0.022808     -0.023852
```

Its 60 atoms have −1124.2447 eV, or −18.73741 eV each, and its largest force is 0.054 eV/Å. Those leftover forces are taken off the slab's, and the work that they do is added back to its energy, so that only the face moves the atoms.

The slab's point 1:

```
       N       E                     dE             d eps       ncg     rms          rms(c)
DAV:   1    -0.112099126213E+04   -0.11210E+04   -0.13012E+01  9304   0.138E+01    0.703E+01
DAV:   2    -0.112084171578E+04    0.14955E+00   -0.17949E+00 10712   0.584E+00    0.471E+01
DAV:   3    -0.112066622200E+04    0.17549E+00   -0.73021E-01 10656   0.369E+00    0.219E+01
DAV:   4    -0.112076777012E+04   -0.10155E+00   -0.33935E-01 10456   0.365E+00    0.441E+01
DAV:   5    -0.112068936387E+04    0.78406E-01   -0.23930E-01 10504   0.290E+00    0.155E+00
DAV:   6    -0.112069672452E+04   -0.73606E-02   -0.10225E-01 10704   0.110E+00    0.244E+00
DAV:   7    -0.112069995927E+04   -0.32347E-02   -0.28434E-02 10880   0.599E-01    0.436E+00
DAV:   8    -0.112069760156E+04    0.23577E-02   -0.14993E-02 10680   0.420E-01    0.596E+00
DAV:   9    -0.112069613001E+04    0.14715E-02   -0.14402E-02 10880   0.296E-01    0.457E+00
DAV:  10    -0.112069652582E+04   -0.39581E-03   -0.78583E-03 10880   0.241E-01    0.371E+00
DAV:  11    -0.112069670252E+04   -0.17670E-03   -0.50686E-03 10824   0.188E-01    0.285E+00
DAV:  12    -0.112069696402E+04   -0.26150E-03   -0.33336E-03 10568   0.157E-01    0.222E+00
DAV:  13    -0.112069712593E+04   -0.16191E-03   -0.22546E-03  9864   0.126E-01    0.183E+00
DAV:  14    -0.112069719936E+04   -0.73429E-04   -0.15998E-03  9784   0.113E-01    0.114E+00
DAV:  15    -0.112069730142E+04   -0.10206E-03   -0.10290E-03  7128   0.910E-02    0.923E-01
DAV:  16    -0.112069739954E+04   -0.98113E-04   -0.68693E-04  5856   0.763E-02    0.809E-01
DAV:  17    -0.112069745623E+04   -0.56694E-04   -0.57028E-04  6584   0.722E-02    0.337E-01
DAV:  18    -0.112069750474E+04   -0.48513E-04   -0.34331E-04  5168   0.690E-02    0.218E-01
DAV:  19    -0.112069755409E+04   -0.49347E-04   -0.24722E-04  5016   0.573E-02    0.121E-01
DAV:  20    -0.112069760213E+04   -0.48043E-04   -0.17957E-04  4816   0.583E-02    0.613E-02
DAV:  21    -0.112069764642E+04   -0.44290E-04   -0.13595E-04  4736   0.512E-02    0.143E-02
DAV:  22    -0.112069766836E+04   -0.21942E-04   -0.95395E-05  4592   0.549E-02    0.543E-03
DAV:  23    -0.112069768408E+04   -0.15718E-04   -0.71672E-05  4568   0.447E-02
   1 F= -.11206977E+04 E0= -.11206977E+04  d E =-.704142E-33  mag=    28.0000

  FREE ENERGIE OF THE ION-ELECTRON SYSTEM (eV)
  ---------------------------------------------------
  free  energy   TOTEN  =     -1120.69768408 eV

  energy  without entropy=    -1120.69768408  energy(sigma->0) =    -1120.69768408

 dipolmoment           0.000000      0.000000      0.040488 electrons x Angstroem

 POSITION                                       TOTAL-FORCE (eV/Angst)
 -----------------------------------------------------------------------------------
      4.83679     14.32110     13.59526         0.050266      0.054524      0.020197
      1.22143      2.77009     13.60221         0.055657     -0.077859     -0.003445
      2.40602      6.51665     13.61310         0.067578      0.045653     -0.000202
      1.41629     11.11196     18.60089        -0.052022      0.049613      0.038369
      4.48879     10.36504      7.53359        -0.050272     -0.014749      0.077427
      2.16707      2.64040      7.60936        -0.042372     -0.037471      0.013676
     -1.09961     13.85868      7.55311        -0.059030      0.031163      0.132154
      3.23787      6.21250      7.57462        -0.012167      0.044695      0.060418
      2.64601     14.81804      9.41559        -0.012537     -0.023371     -0.018208
      0.26096      7.22755      9.43663        -0.044050      0.009980     -0.018213
      5.83362      3.52957      9.41289        -0.056906      0.032921     -0.009145
      1.57156     11.22992      9.50442        -0.000128      0.019783     -0.001263
      4.89572     10.28373     11.16045         0.012493     -0.008286     -0.048015
     -0.85168     13.83259     11.23586         0.000467     -0.004457     -0.050771
      2.38378      2.51839     11.26097         0.022371     -0.007123     -0.010834
      3.52191      6.09976     11.27463         0.012079      0.022122     -0.026242
      5.83653      1.35414     12.78916         0.001784     -0.014154     -0.018188
      1.43868      8.87619     12.79334        -0.026737     -0.030335     -0.004053
      0.25474      5.13650     12.78140        -0.013414      0.031633     -0.033784
      2.65283     12.98590     12.84481         0.002601      0.043142     -0.027798
      2.20325      0.39081     14.30496         0.002609      0.017165      0.043068
      4.60568      7.84172     14.33840         0.005273     -0.020025      0.046157
      3.34569      4.16165     14.43726        -0.017656      0.003486      0.002863
     -0.84715     12.02509     14.45542         0.030140      0.037789      0.014149
      0.11657      3.11944     15.98484         0.003963     -0.002438     -0.023179
      1.34183      6.93251     16.00576        -0.003422     -0.010861     -0.016428
      3.76748     14.64729     16.01135        -0.015075     -0.013405     -0.009513
      2.52596     10.80813     16.20669         0.006523     -0.012812      0.018589
      3.52184      2.01611     17.66726        -0.004083     -0.021414     -0.008265
     -0.72086      9.80471     17.69411         0.002361     -0.008298     -0.013440
      4.70369      5.90766     17.80384        -0.014754      0.001046     -0.035690
      0.36179     13.43534     17.84919         0.003013      0.018764     -0.034703
      0.07409      0.99130     19.37385        -0.006700      0.008982      0.012621
      2.46884      8.78821     19.39120        -0.012242     -0.007647      0.005478
      1.23458      4.87813     19.40320        -0.003281     -0.001606     -0.012745
      3.55549     12.45604     19.42904        -0.001014      0.014740     -0.011235
      0.25003     11.33989     20.93985        -0.003543      0.013433     -0.009101
      4.55317      3.66401     20.98648         0.001802     -0.000904     -0.008113
      3.44279      0.09385     20.98587         0.007195      0.001505     -0.010343
     -0.89861      7.79681     20.98643        -0.000784     -0.023111     -0.003354
      1.11921      2.69381     22.80337         0.042798     -0.041241      0.005216
      3.53053     10.36210     22.85266         0.020082     -0.036892     -0.004674
      2.39106      6.69168     22.73658         0.022161      0.013701      0.007449
      4.78586     14.36272     22.75716         0.038303      0.010680      0.001555
      0.44904     11.28088     24.61523         0.029474      0.014201     -0.040858
      1.80780     15.32372     24.69123         0.024946     -0.043963     -0.088164
     -0.56550      7.65907     24.69861         0.039521     -0.052552     -0.083523
      4.82523      3.59308     24.65698         0.049712      0.033121     -0.035579
      2.87027      8.59484      9.19861         0.063122      0.002770      0.010368
      0.42212      0.91294      9.18550         0.063434     -0.045624      0.013972
      2.20387     12.97686     23.00705        -0.073637      0.022867      0.028017
     -0.20638      5.30269     23.01657        -0.064960      0.032447      0.032188
      1.64465      4.75837      9.40465         0.011727     -0.020361      0.002069
      3.65830     10.44510     13.67441        -0.012206     -0.057040     -0.014142
      0.97764      9.13936     22.85547        -0.016459      0.019513      0.011016
      5.30307      1.46496     22.86292        -0.011515      0.005283      0.005541
      4.06897     12.43469      9.34808         0.029690     -0.008667     -0.026338
      2.61586     14.92077     18.50455        -0.041489     -0.046408      0.071658
      5.76195      3.43107     18.51363        -0.022753      0.057502      0.029649
      0.24689      7.33220     18.51445        -0.027939     -0.021150      0.055684
 -----------------------------------------------------------------------------------
    total drift:                               -0.050891     -0.026976     -0.090226
```

The slab's point 2, which is its lowest:

```
       N       E                     dE             d eps       ncg     rms          rms(c)
DAV:   1    -0.112071736337E+04   -0.11207E+04   -0.57951E-05  4088   0.432E-02    0.331E-01
DAV:   2    -0.112071740075E+04   -0.37379E-04   -0.45639E-05  4008   0.463E-02    0.213E-01
DAV:   3    -0.112071743530E+04   -0.34550E-04   -0.52528E-05  4592   0.397E-02    0.124E-01
DAV:   4    -0.112071746781E+04   -0.32511E-04   -0.52592E-05  4560   0.436E-02    0.458E-02
DAV:   5    -0.112071747527E+04   -0.74541E-05   -0.29619E-05  3824   0.391E-02
   1 F= -.11207175E+04 E0= -.11207175E+04  d E =-.660534E-17  mag=    28.0000

  FREE ENERGIE OF THE ION-ELECTRON SYSTEM (eV)
  ---------------------------------------------------
  free  energy   TOTEN  =     -1120.71747527 eV

  energy  without entropy=    -1120.71747527  energy(sigma->0) =    -1120.71747527

 dipolmoment           0.000000      0.000000      0.015403 electrons x Angstroem

 POSITION                                       TOTAL-FORCE (eV/Angst)
 -----------------------------------------------------------------------------------
      4.83679     14.32110     13.59526         0.076668      0.049347      0.028985
      1.22143      2.77009     13.60221         0.077606     -0.066305     -0.016984
      2.40602      6.51665     13.61310         0.074150      0.043460     -0.004353
      1.41629     11.11196     18.60089        -0.067259      0.052458      0.028977
      4.46625     10.34840      7.58016        -0.020280     -0.008054     -0.012179
      2.11191      2.63103      7.60601        -0.005687     -0.027039      0.018279
     -1.10286     13.85516      7.61532         0.001016      0.013292      0.018642
      3.24729      6.21893      7.62271         0.008062      0.022570     -0.022952
      2.63992     14.81479      9.42557        -0.012629      0.012604     -0.003447
      0.24525      7.21031      9.42812        -0.035711      0.016040      0.009613
      5.81531      3.53000      9.43390        -0.025881     -0.005810     -0.006797
      1.55712     11.23077      9.51779        -0.003669      0.015244      0.034515
      4.90108     10.27512     11.17157         0.032122     -0.024527     -0.025928
     -0.84465     13.81959     11.24666         0.026489      0.009598     -0.012837
      2.40392      2.52381     11.26674        -0.007014     -0.045717      0.009349
      3.51780      6.10013     11.27770         0.028203      0.009095      0.005956
      5.84643      1.35030     12.77655        -0.022728      0.010932     -0.016437
      1.43602      8.87639     12.79888        -0.033116     -0.024677     -0.023628
      0.26106      5.13800     12.76307        -0.032730     -0.001380      0.001462
      2.66101     12.99005     12.82524        -0.014181      0.018975     -0.009272
      2.20325      0.39081     14.30496         0.009290      0.023058      0.045605
      4.60568      7.84172     14.33840         0.007560     -0.018303      0.047519
      3.34569      4.16165     14.43726        -0.020370      0.002655      0.011517
     -0.84715     12.02509     14.45542         0.029331      0.034221      0.028048
      0.11657      3.11944     15.98484         0.005104     -0.006265     -0.044122
      1.34183      6.93251     16.00576        -0.004884     -0.012639     -0.015117
      3.76748     14.64729     16.01135        -0.014103     -0.012127     -0.021167
      2.52596     10.80813     16.20669         0.002802     -0.017009      0.029596
      3.52184      2.01611     17.66726        -0.004324     -0.021158     -0.014945
     -0.72086      9.80471     17.69411        -0.000217     -0.016350     -0.024190
      4.70369      5.90766     17.80384        -0.020166     -0.004105     -0.038671
      0.36179     13.43534     17.84919        -0.001401      0.020045     -0.038485
      0.06959      0.99098     19.39269        -0.002261      0.029034     -0.017481
      2.45688      8.78762     19.41585         0.015836      0.009205     -0.014776
      1.23629      4.87303     19.39529         0.015173      0.014745      0.006730
      3.55251     12.45564     19.42643         0.012809      0.003739      0.002812
      0.22963     11.33758     20.92656         0.006388      0.025679      0.012685
      4.55620      3.66212     20.98510        -0.005386      0.005175     -0.009450
      3.44771      0.10053     20.97867        -0.002296     -0.021241     -0.010604
     -0.90172      7.78162     20.98039        -0.018805     -0.000465     -0.004276
      1.15169      2.66884     22.79080         0.023112      0.005376     -0.012834
      3.53332     10.35316     22.83899         0.025518      0.015592     -0.007273
      2.41207      6.70776     22.72356         0.021237     -0.039438     -0.004835
      4.80079     14.35268     22.75957        -0.000088     -0.007367     -0.012097
      0.45211     11.27899     24.58945         0.005754      0.026330     -0.009854
      1.81083     15.32075     24.64477         0.005631     -0.023722      0.017094
     -0.54712      7.63560     24.65614         0.009725     -0.020790      0.005696
      4.88811      3.58738     24.64850         0.012114      0.012194     -0.007914
      2.87307      8.58180      9.24316        -0.007489      0.002363     -0.000972
      0.43685      0.89636      9.23155        -0.021881      0.004567     -0.012907
      2.18414     12.98388     22.99088        -0.000217     -0.003707     -0.012839
     -0.19405      5.30138     22.99383         0.011394     -0.000846      0.009496
      1.62813      4.74609      9.41770        -0.004573      0.012004     -0.001474
      3.65830     10.44510     13.67441        -0.022590     -0.056970      0.011074
      0.98550      9.14231     22.82489         0.005587     -0.003887      0.003349
      5.33496      1.46058     22.84057        -0.005089      0.002057     -0.007254
      4.05213     12.42627      9.38253        -0.006469     -0.000385     -0.003322
      2.61586     14.92077     18.50455        -0.043897     -0.044260      0.057935
      5.76195      3.43107     18.51363        -0.027596      0.052382      0.025670
      0.24689      7.33220     18.51445        -0.033694     -0.039490      0.031069
 -----------------------------------------------------------------------------------
    total drift:                               -0.022820     -0.018356     -0.034579

 magnetization (x)

# of ion       s       p       d       f       tot
--------------------------------------------------
    1       -0.000  -0.000  -0.000  -0.000  -0.000
    2       -0.000  -0.000  -0.000  -0.000  -0.000
    3        0.000  -0.000  -0.000  -0.000  -0.000
    4       -0.000  -0.000  -0.001  -0.000  -0.001
    5       -0.000  -0.001  -0.000   0.000  -0.001
    6       -0.001  -0.020   0.000   0.000  -0.020
    7       -0.000  -0.000  -0.000   0.000  -0.000
    8       -0.001  -0.019   0.000   0.000  -0.020
    9       -0.000  -0.000  -0.000   0.000  -0.000
   10       -0.001  -0.019   0.000   0.000  -0.019
   11       -0.001  -0.018   0.000   0.000  -0.019
   12       -0.000  -0.000  -0.000   0.000  -0.000
   13       -0.001  -0.016   0.000   0.000  -0.016
   14       -0.000  -0.000  -0.000   0.000  -0.000
   15       -0.000  -0.010   0.000   0.000  -0.010
   16       -0.000  -0.010   0.000   0.000  -0.011
   17       -0.000  -0.000  -0.000   0.000  -0.000
   18       -0.001  -0.014   0.000   0.000  -0.014
   19        0.000  -0.002   0.000   0.000  -0.002
   20       -0.000  -0.013   0.000   0.000  -0.013
   21       -0.000  -0.001  -0.000   0.000  -0.001
   22       -0.001  -0.015   0.000   0.000  -0.015
   23       -0.000  -0.000  -0.000   0.000  -0.000
   24       -0.001  -0.014   0.000   0.000  -0.014
   25        0.000  -0.000   0.000   0.000  -0.000
   26       -0.000  -0.000   0.000   0.000  -0.000
   27       -0.000  -0.000   0.000   0.000  -0.000
   28       -0.001  -0.012   0.000   0.000  -0.013
   29       -0.000  -0.000   0.000   0.000  -0.000
   30       -0.000  -0.000   0.000   0.000  -0.000
   31       -0.000  -0.001  -0.000   0.000  -0.001
   32       -0.000  -0.001  -0.000   0.000  -0.001
   33        0.000  -0.001   0.000   0.000  -0.001
   34        0.000  -0.001   0.000   0.000  -0.001
   35       -0.000  -0.000  -0.000   0.000  -0.000
   36       -0.000  -0.000  -0.000   0.000  -0.000
   37       -0.000  -0.011   0.000   0.000  -0.011
   38       -0.000  -0.011   0.000   0.000  -0.011
   39       -0.000  -0.010   0.000   0.000  -0.011
   40       -0.000  -0.011   0.000   0.000  -0.011
   41       -0.001  -0.019   0.000   0.000  -0.019
   42       -0.001  -0.019   0.000   0.000  -0.019
   43       -0.001  -0.019   0.000   0.000  -0.019
   44       -0.001  -0.019   0.000   0.000  -0.019
   45       -0.001  -0.020   0.000   0.000  -0.020
   46       -0.001  -0.020   0.000   0.000  -0.020
   47       -0.001  -0.020   0.000   0.000  -0.020
   48       -0.001  -0.020   0.000   0.000  -0.020
   49       -0.000   0.001   0.000  -0.000   0.000
   50       -0.000   0.000   0.000  -0.000   0.000
   51       -0.000   0.001   0.000  -0.000   0.000
   52       -0.000   0.001   0.000  -0.000   0.000
   53       -0.031  -0.362   0.047   6.864   6.518
   54       -0.031  -0.361   0.040   6.862   6.511
   55       -0.031  -0.362   0.047   6.864   6.518
   56       -0.031  -0.362   0.047   6.864   6.518
   57        0.000  -0.000  -0.000   0.000  -0.000
   58        0.000  -0.000  -0.000   0.000  -0.000
   59        0.000  -0.000  -0.000   0.000  -0.000
   60        0.000  -0.000  -0.000   0.000  -0.000
--------------------------------------------------
tot         -0.138  -1.833   0.187  27.455  25.672
```

For each point the relaxation's driver returned the following. Its force is the largest on a free atom, after the crystal's are taken off.

| Point | Energy (eV) | Work added back (eV) | Largest force (eV/Å) | Surface energy (J/m²) | Expected further fall (J/m²) | Electronic cycles |
| --- | --- | --- | --- | --- | --- | --- |
| 1 | −1120.6977 | −0.0587 | 0.125 | 0.2704 | 0.0016 | 23 |
| 2 | −1120.7175 | −0.0578 | 0.029 | 0.2689 | 0.0003 | 5 |

At the lowest point, γ = (E_slab + W − N e_crystal)/2A = (−1120.7175 + (−0.0578) − 60 × (−18.73741))/(2 × 103.35) = 0.01678 eV/Å², or 0.269 J/m². PET-OMat gave 0.240. The largest force on a held atom is 0.10 eV/Å. The relaxation ends here, since the forces on free atoms are under 0.04 eV/Å.

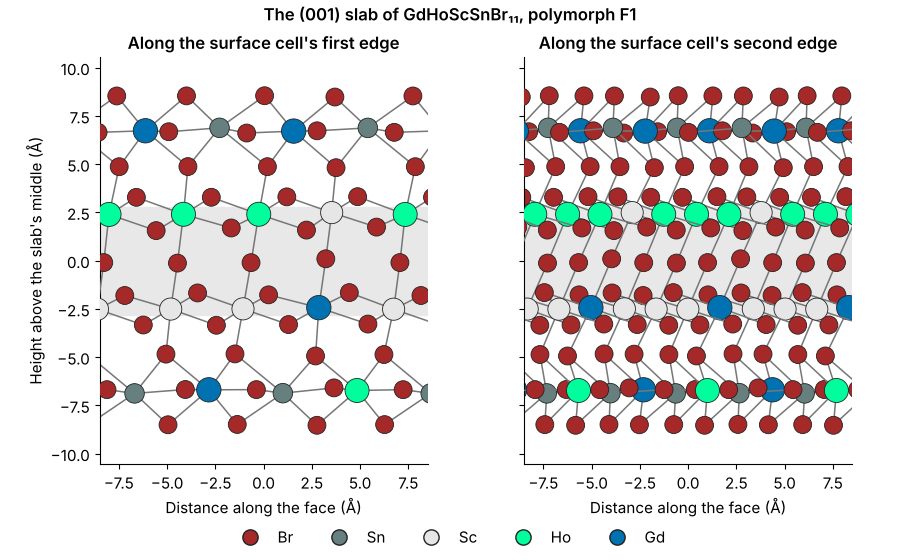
The (001) slab at its lowest point in DFT, seen edge on from two directions, with vacuum above and below. The grey band spans the atoms that were held where the crystal has them.

To test the thickness, the same cut is relaxed in PET-OMat with more repeats and a deeper skin of free atoms, in the cut's own symmetry. It returned:

| Atoms | Thickness (Å) | Energy (eV) | Crystal's energy per atom (eV) | γ (J/m²) |
| --- | --- | --- | --- | --- |
| 60 | 16.80 | −295.0619 | −4.969226 | 0.2396 |
| 120 | 34.72 | −593.2429 | −4.969226 | 0.2375 |
| 180 | 52.63 | −891.4045 | −4.969226 | 0.2369 |

To test the mesh, the first point is run again on 4×3×1, with the crystal on 4×3×2. The crystal's energy and then the slab's:

```
  FREE ENERGIE OF THE ION-ELECTRON SYSTEM (eV)
  ---------------------------------------------------
  free  energy   TOTEN  =     -1124.24123585 eV

  energy  without entropy=    -1124.24123585  energy(sigma->0) =    -1124.24123585

  FREE ENERGIE OF THE ION-ELECTRON SYSTEM (eV)
  ---------------------------------------------------
  free  energy   TOTEN  =     -1120.69786984 eV

  energy  without entropy=    -1120.69786984  energy(sigma->0) =    -1120.69786984
```

With −0.0578 eV of work added back, they give 0.2702 J/m² against 0.2704, a change of −0.0002.

Once relaxed it has Br outermost. The atom that moved most is Br 47, by 0.47 Å. The atoms are numbered in the order of VASP's output. In the table x and y lie in the face and z is the height above the slab's middle, all in Å. The move is from the atom's place in the crystal, and a positive outward move is away from the middle. Neighbours are counted out to the bonds' cutoffs.

| Atom | x | y | z | Move | Outward | Neighbours in the crystal, as cut and relaxed |
| --- | --- | --- | --- | --- | --- | --- |
| Sc 1 | 4.837 | 14.321 | −2.517 | held |  | 6, 6, 6 |
| Sc 2 | 1.221 | 2.770 | −2.510 | held |  | 6, 6, 6 |
| Sc 3 | 2.406 | 6.517 | −2.499 | held |  | 6, 6, 6 |
| Sc 4 | 1.416 | 11.112 | 2.489 | held |  | 6, 6, 6 |
| Br 5 | 4.466 | 10.348 | −8.532 | 0.433 | +0.130 | 3, 2, 2 |
| Br 6 | 2.112 | 2.631 | −8.506 | 0.391 | +0.133 | 3, 2, 2 |
| Br 7 | −1.103 | 13.855 | −8.497 | 0.398 | +0.124 | 3, 2, 2 |
| Br 8 | 3.247 | 6.219 | −8.489 | 0.399 | +0.126 | 3, 2, 2 |
| Br 9 | 2.640 | 14.815 | −6.686 | 0.126 | +0.121 | 2, 2, 2 |
| Br 10 | 0.245 | 7.210 | −6.684 | 0.142 | +0.135 | 2, 2, 2 |
| Br 11 | 5.815 | 3.530 | −6.678 | 0.236 | +0.233 | 2, 2, 2 |
| Br 12 | 1.557 | 11.231 | −6.594 | 0.179 | +0.175 | 2, 2, 2 |
| Br 13 | 4.901 | 10.275 | −4.940 | 0.084 | −0.029 | 3, 3, 3 |
| Br 14 | −0.845 | 13.820 | −4.865 | 0.086 | −0.032 | 3, 3, 3 |
| Br 15 | 2.404 | 2.524 | −4.845 | 0.059 | −0.020 | 3, 3, 3 |
| Br 16 | 3.518 | 6.100 | −4.834 | 0.074 | −0.031 | 3, 3, 3 |
| Br 17 | 5.846 | 1.350 | −3.335 | 0.031 | +0.025 | 2, 2, 2 |
| Br 18 | 1.436 | 8.876 | −3.313 | 0.010 | +0.005 | 2, 2, 2 |
| Br 19 | 0.261 | 5.138 | −3.349 | 0.082 | +0.078 | 2, 2, 2 |
| Br 20 | 2.661 | 12.990 | −3.287 | 0.088 | +0.083 | 2, 2, 2 |
| Br 21 | 2.203 | 0.391 | −1.807 | held |  | 2, 2, 2 |
| Br 22 | 4.606 | 7.842 | −1.774 | held |  | 2, 2, 2 |
| Br 23 | 3.346 | 4.162 | −1.675 | held |  | 2, 2, 2 |
| Br 24 | −0.847 | 12.025 | −1.657 | held |  | 2, 2, 2 |
| Br 25 | 0.117 | 3.119 | −0.127 | held |  | 2, 2, 2 |
| Br 26 | 1.342 | 6.933 | −0.106 | held |  | 2, 2, 2 |
| Br 27 | 3.767 | 14.647 | −0.101 | held |  | 2, 2, 2 |
| Br 28 | 2.526 | 10.808 | 0.095 | held |  | 2, 2, 2 |
| Br 29 | 3.522 | 2.016 | 1.555 | held |  | 2, 2, 2 |
| Br 30 | −0.721 | 9.805 | 1.582 | held |  | 2, 2, 2 |
| Br 31 | 4.704 | 5.908 | 1.692 | held |  | 2, 2, 2 |
| Br 32 | 0.362 | 13.435 | 1.737 | held |  | 2, 2, 2 |
| Br 33 | 0.070 | 0.991 | 3.281 | 0.085 | +0.079 | 2, 2, 2 |
| Br 34 | 2.457 | 8.788 | 3.304 | 0.086 | +0.080 | 2, 2, 2 |
| Br 35 | 1.236 | 4.873 | 3.283 | 0.020 | +0.015 | 2, 2, 2 |
| Br 36 | 3.553 | 12.456 | 3.314 | 0.027 | +0.021 | 2, 2, 2 |
| Br 37 | 0.230 | 11.338 | 4.815 | 0.068 | −0.032 | 3, 3, 3 |
| Br 38 | 4.556 | 3.662 | 4.873 | 0.054 | −0.022 | 3, 3, 3 |
| Br 39 | 3.448 | 0.101 | 4.867 | 0.083 | −0.032 | 3, 3, 3 |
| Br 40 | −0.902 | 7.782 | 4.868 | 0.090 | −0.034 | 3, 3, 3 |
| Br 41 | 1.152 | 2.669 | 6.679 | 0.235 | +0.235 | 2, 2, 2 |
| Br 42 | 3.533 | 10.353 | 6.727 | 0.278 | +0.274 | 2, 2, 2 |
| Br 43 | 2.412 | 6.708 | 6.612 | 0.075 | +0.069 | 2, 2, 2 |
| Br 44 | 4.801 | 14.353 | 6.648 | 0.104 | +0.095 | 2, 2, 2 |
| Br 45 | 0.452 | 11.279 | 8.477 | 0.315 | +0.099 | 3, 2, 2 |
| Br 46 | 3.754 | −0.025 | 8.533 | 0.439 | +0.148 | 3, 2, 2 |
| Br 47 | −0.547 | 7.636 | 8.544 | 0.470 | +0.147 | 3, 2, 2 |
| Br 48 | 4.888 | 3.587 | 8.536 | 0.417 | +0.134 | 3, 2, 2 |
| Sn 49 | 2.873 | 8.582 | −6.869 | 0.256 | −0.053 | 7, 6, 6 |
| Sn 50 | 0.437 | 0.896 | −6.880 | 0.240 | −0.033 | 7, 6, 6 |
| Sn 51 | 2.184 | 12.984 | 6.879 | 0.256 | −0.040 | 7, 6, 6 |
| Sn 52 | −0.194 | 5.301 | 6.882 | 0.229 | −0.060 | 7, 6, 6 |
| Gd 53 | 1.628 | 4.746 | −6.694 | 0.098 | −0.085 | 7, 6, 6 |
| Gd 54 | 3.658 | 10.445 | −2.438 | held |  | 6, 6, 6 |
| Gd 55 | 0.986 | 9.142 | 6.713 | 0.107 | −0.084 | 7, 6, 6 |
| Gd 56 | 5.335 | 1.461 | 6.729 | 0.099 | −0.091 | 7, 6, 6 |
| Ho 57 | 4.052 | 12.426 | −6.729 | 0.143 | −0.130 | 7, 6, 6 |
| Ho 58 | 2.616 | 14.921 | 2.393 | held |  | 6, 6, 6 |
| Ho 59 | 5.762 | 3.431 | 2.402 | held |  | 6, 6, 6 |
| Ho 60 | 0.247 | 7.332 | 2.402 | held |  | 6, 6, 6 |

These are the cut slab's bonds that have an atom within 2 Å of the outermost ones, with the same pairs of atoms after relaxing.

| Bond | Count | Mean and range as cut (Å) | Relaxed (Å) |
| --- | --- | --- | --- |
| Gd–Br | 18 | 2.909 (2.82 to 3.01) | 2.878 (2.82 to 3.00) |
| Sn–Br | 24 | 3.100 (2.84 to 3.40) | 3.043 (2.89 to 3.29) |
| Ho–Br | 6 | 2.871 (2.77 to 3.01) | 2.831 (2.77 to 2.97) |

The surface stress f is the face's pull on the crystal along it. VASP printed these stresses for the slab's lowest point and then for the crystal, where a negative one is tension. x and y are those of the coordinates above, in which the surface cell's edges are (6.735, 0.000) and (−1.943, 15.346) Å.

```
  Direction    XX          YY          ZZ          XY          YZ          ZX
  in kB      -2.90628    -6.95723    -1.12026    -1.29977    -0.00080     0.29935

  Direction    XX          YY          ZZ          XY          YZ          ZX
  in kB      -1.40972    -1.17493    -1.28042     0.10040     0.06169     0.00364
```

With the slab's cell of 3330.4 Å³, and the 1851.2 Å³ that its atoms fill in the crystal, f = −0.01 (σ_slab V_slab − σ_crystal V_crystal)/2A in N/m. So f_xx = −0.01 × (−2.906 × 3330.4 − (−1.410) × 1851.2)/(2 × 103.35) = 0.34 N/m, and likewise f_yy = 1.02 and f_xy = 0.22. Its principal values are 0.28 and 1.08 N/m. A positive value means that the face would shrink, and each is the mean of the slab's two sides.

At point 1, one step from the lowest, the slab's stress was:

```
  Direction    XX          YY          ZZ          XY          YZ          ZX
  in kB      -3.18054    -7.31248    -2.03339    -1.36687    -0.06064     0.59170
```

That step changes a principal value by at most 0.06 N/m.

At the starting geometry the slab's stress and the crystal's on the finer mesh were:

```
  Direction    XX          YY          ZZ          XY          YZ          ZX
  in kB      -3.19368    -7.32143    -2.04400    -1.36540    -0.06008     0.59200

  Direction    XX          YY          ZZ          XY          YZ          ZX
  in kB      -1.41363    -1.17446    -1.25610     0.08647     0.05274     0.00451
```

There f_xx, f_yy and f_xy are 0.39, 1.07 and 0.23 N/m on the usual mesh, and 0.39, 1.07 and 0.23 on the finer. The largest change of a principal value is 0.00 N/m.

The error bar of this face's principal stresses, in N/m, is 0.062 for the last step and 0.003 for the mesh, which combine as √(0.062² + 0.003²) = 0.062. It leaves out the thickness and the held atoms.

By Tersoff and Hamann's rule, an STM's current follows the density of the states between the Fermi level and the bias, at the tip. The tip is set to follow the density that those states have on average 2.5 Å above the outermost atom, or 8 times their largest near 5 Å if that is more. From VASP's partial densities the program returned:

| States | Window on the slab's zero (eV) | Levels in it | Density followed (e/Å³) | Lowest and highest tip (Å) | Corrugation (Å) |
| --- | --- | --- | --- | --- | --- |
| filled | −2.77 to −2.26 | 20 | 1.38e−05 | −1.27 and 3.09 | at least 4.36 |

The tip is kept between −2.0 and 5 Å. An image that rests on few levels depends on the k-mesh. A crystal with a gap would have to be doped, or be a thin film on a conductor, to be imaged.

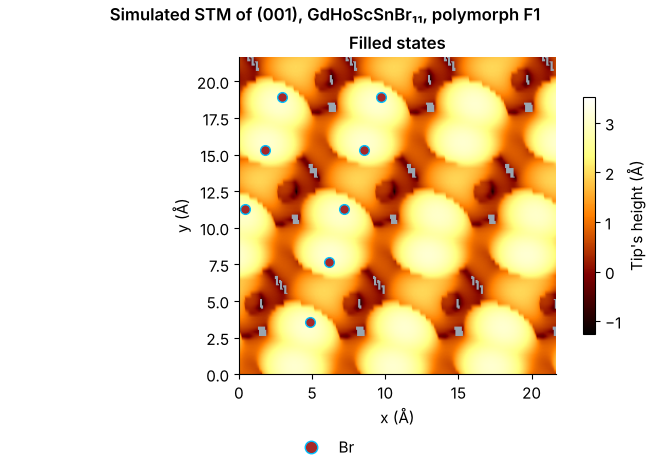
The (001) slab's upper side in a simulated constant-current STM, from its filled states within 0.5 eV of the gap. Heights are from the outermost atom, and the atoms within 1.2 Å of that are marked in the left half. In the grey areas the tip came within 1.5 Å of an atom, or within 0.15 Å of its lowest allowed height, before it reached that current, and gaps of under about 1 Å between such areas are grey too.

#### The (010) face

The slab has 60 atoms in 1 repeat of the crystal, and as cut is 15.1 Å thick between its outermost atoms, with 15.4 Å of vacuum. Its surface cell is 6.735 by 18.136 Å at 82.0°, with an area of 120.96 Å², and its k-mesh is 3×1×1. The cut breaks 2 Ho–Br bonds, 3 Sc–Br bonds and 6 Sn–Br bonds in each surface cell. For speed the projectors are applied in real space, here and in the crystal's run. Its two sides differ, so a dipole correction is applied, and the energy is the mean of the two. The 21 atoms nearest the middle are held.

The crystal itself is calculated first, in a cell with the same surface vectors and a 3×1×2 mesh, so that errors of the mesh cancel. VASP printed:

```
  FREE ENERGIE OF THE ION-ELECTRON SYSTEM (eV)
  ---------------------------------------------------
  free  energy   TOTEN  =     -1124.24483767 eV

  energy  without entropy=    -1124.24483767  energy(sigma->0) =    -1124.24483767

 POSITION                                       TOTAL-FORCE (eV/Angst)
 -----------------------------------------------------------------------------------
      5.49979      4.28128      9.28891         0.027245     -0.014589      0.002672
      4.31520      4.01621      5.55172         0.044774     -0.028313     -0.015689
      7.02852     17.60605     14.23909        -0.027489      0.022554     -0.000374
      3.13900      3.74364      1.76641         0.008082     -0.035224     -0.003847
      5.45265      6.34975      5.16511         0.007904     -0.008095     -0.015403
      0.96475      3.65554     10.66380        -0.008184     -0.011977     -0.028618
      3.47294     14.65580      6.95755        -0.005173      0.018628      0.001157
      2.39937     17.86725      5.09918        -0.001251     -0.007988     -0.012740
      2.14442      7.99704      6.02900        -0.027893      0.003915     -0.034244
      3.39891     11.16559      7.31652        -0.019177      0.023214      0.020146
      2.18824      4.71015      4.08131        -0.012306      0.006078     -0.013523
      1.36561     16.70122     11.96685         0.000638     -0.001749      0.013323
      3.21034      1.66578      6.07560        -0.003594     -0.018351     -0.009152
      5.54483      9.84292      4.83953         0.013092     -0.016820     -0.022670
      6.77727     13.04034      6.11697         0.037039      0.006034      0.021365
     -0.18972      6.60964      8.69135         0.020321      0.004846      0.011662
     -0.29524      3.28592      7.00100        -0.007372      0.003152      0.005632
      4.79231     14.95480     11.11213        -0.018990      0.016778     -0.026737
      3.58121     18.01765      8.99021        -0.009915      0.000781     -0.003138
      3.29872      8.37015      9.67126        -0.021823      0.000999      0.027070
      4.64228     11.46808     11.35004        -0.007035     -0.004861     -0.011342
      3.33066      4.95025      7.86342        -0.004359      0.014751      0.032568
      6.86229     16.36919      8.07854         0.000458      0.006053      0.003202
      4.43560      1.92575      9.87986        -0.007115      0.008410     -0.002685
      6.70575     10.10072      8.45886         0.017437      0.000491      0.019735
      1.31742     13.23892     10.14040         0.023575      0.000226     -0.017522
      1.20086      7.02542     12.90703         0.030944      0.027823     -0.018942
      5.29702      3.14014      3.23066        -0.013573      0.004929      0.028541
      5.89672     15.26915     14.61284        -0.007547      0.005473      0.013717
      4.89137     18.41410     12.86860         0.006619      0.005561     -0.004215
      4.61947      8.53909     13.71645        -0.005737     -0.009459     -0.008673
      5.79509     11.75407     14.97013        -0.015959     -0.009070      0.016487
      4.52155      5.26225     11.58545        -0.019857      0.003042     -0.036415
      5.71055     16.14935      4.18903         0.006173     -0.001260      0.011312
     -1.11497      2.01080     13.75975        -0.014569     -0.041755      0.016703
      1.20459     10.43860     12.51359         0.011372     -0.018882     -0.010241
      2.46068     13.59640     13.76939         0.025612      0.018589      0.013335
      4.11202      6.08078      1.08935         0.013368      0.018826     -0.019127
      2.24662      3.84694     14.84442         0.028274     -0.000816      0.039791
      2.40182     14.39256      3.44045        -0.018238      0.010537     -0.018693
      7.91715     17.39660      1.19635        -0.001496     -0.010990     -0.007741
      0.90692      7.81873      1.96823        -0.007111      0.004327      0.004386
      2.23437     10.91463      3.67847        -0.022710     -0.014185     -0.004817
      0.93325      4.33104      0.39166        -0.016916      0.025634      0.037915
      4.38925     15.77269      0.33431         0.000885      0.012050      0.006627
      2.06969      1.35813      2.26965        -0.002741     -0.002564      0.007064
      4.30475      9.54379      0.79429         0.003086     -0.029789      0.009260
      5.65963     12.66336      2.48682         0.017119     -0.002361     -0.023425
      5.73282      8.85123     11.11204        -0.016202      0.004692      0.011803
      5.62468     12.73175      8.69358         0.020811     -0.007851     -0.009355
      3.31055      8.27640      3.44766        -0.026060      0.008074      0.010226
      3.24417     12.18962      1.04514         0.012118      0.004941     -0.013605
      4.67343      8.41918      7.20679        -0.009595     -0.000857      0.005763
      4.24992     12.57741      4.94278         0.012515      0.016778      0.001164
      6.66291     13.16485     12.59697         0.006121      0.002695     -0.007021
      0.01738      4.50946     13.21121        -0.024167     -0.012357     -0.002011
      4.63948     17.12739      6.57263         0.001968      0.001547      0.006650
      5.85911     17.41388     10.46322         0.003265      0.000896     -0.003428
      0.35046      9.06528     14.86637         0.005636      0.003549      0.005432
      3.43653     16.85243      2.72601        -0.002296     -0.006710      0.000686
 -----------------------------------------------------------------------------------
    total drift:                               -0.088476      0.052431      0.003249
```

Its 60 atoms have −1124.2448 eV, or −18.73741 eV each, and its largest force is 0.055 eV/Å. Those leftover forces are taken off the slab's, and the work that they do is added back to its energy, so that only the face moves the atoms.

The slab's point 1:

```
       N       E                     dE             d eps       ncg     rms          rms(c)
DAV:   1    -0.111882514236E+04   -0.11188E+04   -0.12892E+01  4648   0.152E+01    0.661E+01
DAV:   2    -0.111862985304E+04    0.19529E+00   -0.26549E+00  5312   0.669E+00    0.457E+01
DAV:   3    -0.111841345428E+04    0.21640E+00   -0.96702E-01  5344   0.490E+00    0.228E+01
DAV:   4    -0.111850576181E+04   -0.92308E-01   -0.44131E-01  5280   0.424E+00    0.366E+01
DAV:   5    -0.111841417742E+04    0.91584E-01   -0.29109E-01  5120   0.326E+00    0.206E+00
DAV:   6    -0.111842370107E+04   -0.95236E-02   -0.16353E-01  5408   0.153E+00    0.364E+00
DAV:   7    -0.111842712020E+04   -0.34191E-02   -0.37890E-02  5440   0.833E-01    0.426E+00
DAV:   8    -0.111842838096E+04   -0.12608E-02   -0.20215E-02  5440   0.513E-01    0.484E+00
DAV:   9    -0.111842963613E+04   -0.12552E-02   -0.14256E-02  5440   0.380E-01    0.493E+00
DAV:  10    -0.111842999368E+04   -0.35755E-03   -0.10492E-02  5440   0.332E-01    0.539E+00
DAV:  11    -0.111842799527E+04    0.19984E-02   -0.80911E-03  5424   0.285E-01    0.591E+00
DAV:  12    -0.111842310125E+04    0.48940E-02   -0.92900E-03  5256   0.401E-01    0.701E+00
DAV:  13    -0.111842316063E+04   -0.59380E-04   -0.77621E-03  5392   0.260E-01    0.698E+00
DAV:  14    -0.111842373922E+04   -0.57859E-03   -0.36752E-03  5272   0.197E-01    0.709E+00
DAV:  15    -0.111842405330E+04   -0.31408E-03   -0.22120E-03  4672   0.152E-01    0.693E+00
DAV:  16    -0.111842420978E+04   -0.15648E-03   -0.16030E-03  3712   0.113E-01    0.702E+00
DAV:  17    -0.111842432941E+04   -0.11962E-03   -0.13793E-03  4824   0.133E-01    0.783E+00
DAV:  18    -0.111842477211E+04   -0.44270E-03   -0.17304E-03  5168   0.170E-01    0.908E+00
DAV:  19    -0.111842515744E+04   -0.38533E-03   -0.22507E-03  4888   0.126E-01    0.958E+00
DAV:  20    -0.111842522982E+04   -0.72374E-04   -0.66109E-04  4016   0.108E-01    0.100E+01
DAV:  21    -0.111842558334E+04   -0.35352E-03   -0.71753E-04  4344   0.897E-02    0.104E+01
DAV:  22    -0.111842558696E+04   -0.36225E-05   -0.33123E-04  2944   0.768E-02    0.104E+01
DAV:  23    -0.111842560404E+04   -0.17077E-04   -0.21461E-04  2416   0.637E-02    0.104E+01
DAV:  24    -0.111842560115E+04    0.28891E-05   -0.19340E-04  2608   0.684E-02    0.100E+01
DAV:  25    -0.111842555820E+04    0.42945E-04   -0.35057E-04  3808   0.787E-02    0.970E+00
DAV:  26    -0.111842575354E+04   -0.19534E-03   -0.51615E-04  4704   0.106E-01    0.884E+00
DAV:  27    -0.111842584890E+04   -0.95359E-04   -0.66732E-04  4976   0.108E-01    0.777E+00
DAV:  28    -0.111842537184E+04    0.47707E-03   -0.74859E-04  5080   0.132E-01    0.635E+00
DAV:  29    -0.111842498386E+04    0.38798E-03   -0.17545E-03  5208   0.155E-01    0.465E+00
DAV:  30    -0.111842459274E+04    0.39112E-03   -0.13793E-03  5376   0.130E-01    0.321E+00
DAV:  31    -0.111842451866E+04    0.74082E-04   -0.47653E-04  4768   0.862E-02    0.263E+00
DAV:  32    -0.111842434096E+04    0.17770E-03   -0.21289E-04  3568   0.735E-02    0.213E+00
DAV:  33    -0.111842434167E+04   -0.71182E-06   -0.41798E-04  4496   0.730E-02    0.185E+00
DAV:  34    -0.111842453301E+04   -0.19134E-03   -0.25039E-04  4240   0.812E-02    0.173E+00
DAV:  35    -0.111842464326E+04   -0.11026E-03   -0.22791E-04  3832   0.659E-02    0.149E+00
DAV:  36    -0.111842482894E+04   -0.18568E-03   -0.36680E-04  4288   0.696E-02    0.116E+00
DAV:  37    -0.111842497458E+04   -0.14563E-03   -0.26719E-04  4160   0.671E-02    0.647E-01
DAV:  38    -0.111842510506E+04   -0.13049E-03   -0.74364E-05  2768   0.566E-02    0.395E-01
DAV:  39    -0.111842522822E+04   -0.12315E-03   -0.94772E-05  2896   0.569E-02    0.141E-01
DAV:  40    -0.111842527782E+04   -0.49601E-04   -0.94237E-05  2760   0.559E-02    0.907E-02
DAV:  41    -0.111842543409E+04   -0.15627E-03   -0.53273E-05  2584   0.550E-02    0.615E-02
DAV:  42    -0.111842561379E+04   -0.17971E-03   -0.44676E-05  2448   0.466E-02    0.714E-02
DAV:  43    -0.111842572231E+04   -0.10852E-03   -0.32824E-05  2432   0.494E-02    0.826E-02
DAV:  44    -0.111842584682E+04   -0.12450E-03   -0.64913E-05  2640   0.437E-02    0.444E-02
DAV:  45    -0.111842592868E+04   -0.81865E-04   -0.22676E-05  2392   0.444E-02    0.375E-02
DAV:  46    -0.111842606674E+04   -0.13806E-03   -0.53606E-05  2576   0.416E-02    0.417E-02
DAV:  47    -0.111842612522E+04   -0.58474E-04   -0.18778E-05  2352   0.464E-02    0.220E-02
DAV:  48    -0.111842619588E+04   -0.70659E-04   -0.47628E-05  2544   0.379E-02    0.274E-02
DAV:  49    -0.111842621991E+04   -0.24030E-04   -0.15457E-05  2328   0.452E-02    0.466E-02
DAV:  50    -0.111842625584E+04   -0.35933E-04   -0.20493E-05  2352   0.345E-02    0.613E-02
DAV:  51    -0.111842628818E+04   -0.32341E-04   -0.17449E-05  2352   0.457E-02    0.453E-02
DAV:  52    -0.111842630733E+04   -0.19154E-04   -0.13934E-05  2296   0.328E-02    0.182E-02
DAV:  53    -0.111842631617E+04   -0.88375E-05   -0.12048E-05  2080   0.403E-02
   1 F= -.11184263E+04 E0= -.11184263E+04  d E =-.958474E-19  mag=    28.0000

  FREE ENERGIE OF THE ION-ELECTRON SYSTEM (eV)
  ---------------------------------------------------
  free  energy   TOTEN  =     -1118.42631617 eV

  energy  without entropy=    -1118.42631617  energy(sigma->0) =    -1118.42631617

 dipolmoment           0.000000      0.000000     -0.715103 electrons x Angstroem

 POSITION                                       TOTAL-FORCE (eV/Angst)
 -----------------------------------------------------------------------------------
      7.08451     17.70849     12.00315        -0.035271     -0.026875     -0.053178
      1.19587      4.87387     14.90099        -0.326551     -0.348796     -1.031269
      2.25933      4.89231     18.64497        -0.005202     -0.011867     -0.135311
      3.54628      6.17041     21.58471         0.042168     -0.052214      0.090437
      6.10209     17.55724      6.12514         0.016624     -0.075074      0.208395
      7.74586     14.04587      8.03815        -0.029204      0.029550      0.004181
      1.48478      3.62844      8.83558        -0.000879     -0.044499      0.028239
      4.40844     14.70003      9.08064         0.069974      0.089308     -0.053340
      4.70512     11.16418      8.87374         0.015934      0.019006      0.004536
      4.78031      5.67918      9.35918         0.007441      0.022756      0.054458
      8.58536     17.08435      9.93652        -0.093139     -0.011981      0.011422
      7.89261     10.38202     10.25047        -0.004433     -0.011117      0.029615
      2.66691      0.29698     10.31085         0.074324     -0.010635     -0.007737
      1.25306      7.10014     10.80671        -0.030747      0.011644     -0.020190
      4.61031      8.60114     11.57296         0.053819     -0.043175     -0.018863
      5.47313      2.18123     11.80585        -0.015538     -0.056038      0.019851
      2.29228     13.43505     11.58183        -0.009732      0.044450      0.071790
      6.00119     15.26899     12.28901         0.000107      0.064619      0.027985
      2.24662      3.84694     12.67456        -0.083961      0.190365      0.430996
      5.79509     11.75407     12.80027        -0.082616     -0.149378      0.210608
      2.44611     16.90292     13.46889         0.096016     -0.023249      0.214442
      5.72481      5.46127     13.52624         0.308897      0.099567      0.208105
      2.36161     10.67402     13.92887        -0.027288     -0.228952      0.255143
      2.16888      7.21101     14.22394         0.092131      0.225280      0.138349
      3.45556      0.56626     14.33093         0.008682     -0.124935      0.032259
      5.69848      8.94896     15.10281         0.110653      0.050375      0.289028
      6.86125      2.48836     15.40423        -0.027191      0.005488      0.055188
      3.71649     13.79359     15.62140         0.161652      0.013255      0.069663
      3.35388      4.27037     16.36524         0.172749      0.146696      0.038933
      7.19338     15.52279     16.57504        -0.182491     -0.213777      0.079164
      7.02593     12.04486     16.81305        -0.011556     -0.183557      0.231306
      6.97980      5.84038     17.21590         0.029531      0.185807      0.289849
      3.76741     17.27958     17.32361        -0.172670     -0.216435      0.162986
      3.60169     10.97315     17.97411         0.143359      0.144746     -0.132579
      4.67479      0.90677     18.26735         0.016100      0.021078      0.013306
      3.70390      7.49721     19.18587        -0.016048     -0.043007      0.060339
      7.08157      9.18895     19.34415        -0.005001     -0.002894      0.069194
      1.37849      2.55494     18.89155        -0.023398     -0.022051      0.020127
      4.80513     14.12373     19.22737        -0.047348      0.047874      0.114322
      8.18239     15.74740     20.10059         0.088024      0.005304      0.076779
      4.41602      4.24745     19.98951         0.004337      0.031371      0.030692
      8.11520     12.48630     20.55332         0.028068      0.002496      0.025973
      1.12666      5.45605     21.01807         0.054886      0.036772      0.011670
      4.75993     17.10973     21.36673        -0.060300     -0.076915     -0.036094
      4.66279     11.52373     21.93912        -0.010924     -0.037941      0.006328
      4.84206      5.41855     23.49949        -0.100442      0.038925     -0.112504
      5.77559      1.29480     21.99907        -0.028971      0.014211     -0.026144
      2.66559      8.37598     22.73834         0.055235     -0.057500     -0.039109
      5.84978      8.46691      9.15406        -0.001672     -0.006960     -0.046093
      8.03573     13.31985     14.17972        -0.218384      0.220078     -0.879631
      1.36742      9.40663     16.58225        -0.213915     -0.014621     -0.206202
      3.62756     14.47220     21.62071         0.013424      0.080730     -0.125281
      6.39312     12.99171     10.28164        -0.004410     -0.120048     -0.047063
      6.78546      4.44904     10.87565        -0.036841      0.108041     -0.131476
      2.26306     13.79079     17.99245         0.013162     -0.092448     -0.107881
      2.80715     10.05390     20.47787        -0.043852      0.037755     -0.032042
      6.35708     16.47892      8.44189        -0.040076      0.000342     -0.154495
      7.08516      9.06528     12.69651         0.139892      0.042625     -0.053232
      5.70963      0.02208     15.86060         0.179000      0.250156     -0.212086
      0.16700      0.29733     19.89402        -0.006140      0.026270     -0.023859
 -----------------------------------------------------------------------------------
    total drift:                               -0.007402     -0.017468     -0.099978
```

The slab's point 2, which is its lowest:

```
       N       E                     dE             d eps       ncg     rms          rms(c)
DAV:   1    -0.111845796927E+04   -0.11185E+04   -0.49184E-05  2136   0.460E-02    0.965E-02
DAV:   2    -0.111845797435E+04   -0.50799E-05   -0.33482E-05  2256   0.437E-02    0.571E-02
DAV:   3    -0.111845798290E+04   -0.85428E-05   -0.29171E-05  2360   0.383E-02    0.397E-02
DAV:   4    -0.111845799460E+04   -0.11705E-04   -0.22702E-05  2312   0.388E-02    0.189E-02
DAV:   5    -0.111845800559E+04   -0.10989E-04   -0.20103E-05  2256   0.367E-02
   1 F= -.11184580E+04 E0= -.11184580E+04  d E =-.290859E-36  mag=    28.0000

  FREE ENERGIE OF THE ION-ELECTRON SYSTEM (eV)
  ---------------------------------------------------
  free  energy   TOTEN  =     -1118.45800559 eV

  energy  without entropy=    -1118.45800559  energy(sigma->0) =    -1118.45800559

 dipolmoment           0.000000      0.000000     -0.613410 electrons x Angstroem

 POSITION                                       TOTAL-FORCE (eV/Angst)
 -----------------------------------------------------------------------------------
      7.08177     17.69292     11.99775        -0.025084      0.029134      0.017364
      1.19587      4.87387     14.90099        -0.334047     -0.394720     -1.044666
      2.26660      4.92197     18.62595         0.041749     -0.018071      0.007414
      3.57323      6.11567     21.58914        -0.001797      0.006621     -0.004981
      6.10350     17.57398      6.16736         0.012860     -0.006827     -0.013860
      7.75343     14.01282      8.03191         0.010168      0.023440     -0.006628
      1.45800      3.56848      8.84361         0.006508     -0.009431     -0.030834
      4.42574     14.68985      9.07110        -0.009208      0.004482     -0.025003
      4.72318     11.14589      8.85016        -0.013438      0.018048      0.012661
      4.75375      5.69556      9.39121        -0.018251      0.015918     -0.019259
      8.58694     17.05009      9.94695         0.006052     -0.014748     -0.015210
      7.90621     10.37724     10.26318         0.000570     -0.019275     -0.029603
      2.69493      0.28649     10.28438         0.004794     -0.014763     -0.021837
      1.24429      7.09244     10.80080         0.022070      0.017652     -0.033427
      4.63074      8.59364     11.55229        -0.002218     -0.012984     -0.016267
      5.48465      2.16944     11.79846        -0.003823     -0.041255      0.016236
      2.28413     13.45251     11.59315         0.019531      0.011623      0.007997
      5.99100     15.27260     12.29774        -0.002389      0.001310     -0.009708
      2.24662      3.84694     12.67456        -0.120892      0.206602      0.398782
      5.79509     11.75407     12.80027        -0.099627     -0.168186      0.196250
      2.44611     16.90292     13.46889         0.099466     -0.028932      0.217579
      5.72481      5.46127     13.52624         0.307781      0.093876      0.193392
      2.36161     10.67402     13.92887        -0.021681     -0.245664      0.263225
      2.16888      7.21101     14.22394         0.094954      0.250581      0.122590
      3.45556      0.56626     14.33093         0.020780     -0.129762      0.004966
      5.69848      8.94896     15.10281         0.106115      0.050572      0.266619
      6.86125      2.48836     15.40423        -0.015419      0.025602      0.054313
      3.71649     13.79359     15.62140         0.176596      0.003315      0.024651
      3.35388      4.27037     16.36524         0.182552      0.130993     -0.029885
      7.19338     15.52279     16.57504        -0.167747     -0.226155      0.096201
      7.02593     12.04486     16.81305        -0.072418     -0.252512      0.212820
      6.97980      5.84038     17.21590        -0.016600      0.216322      0.243315
      3.76741     17.27958     17.32361        -0.195487     -0.170615      0.141826
      3.60169     10.97315     17.97411         0.155283      0.115647     -0.168869
      4.66274      0.92745     18.25480        -0.005947      0.002695     -0.012556
      3.68380      7.47141     19.16690        -0.004219      0.004518      0.011723
      7.08526      9.17526     19.38880        -0.036551     -0.015744     -0.017143
      1.37272      2.58261     18.91664        -0.009060      0.015810      0.005923
      4.78886     14.13824     19.23193         0.033658     -0.002939      0.017593
      8.19912     15.74869     20.10828        -0.005113      0.018212     -0.003923
      4.43783      4.24357     19.95451        -0.002335     -0.000040      0.019832
      8.13016     12.48229     20.54962        -0.028955      0.013136      0.014180
      1.14392      5.48547     21.01894        -0.015461     -0.006297      0.013678
      4.74454     17.12389     21.32775        -0.000766     -0.005162     -0.012017
      4.65954     11.52041     21.92799         0.005795     -0.019373     -0.008562
      4.71901      5.23234     23.52315         0.021716     -0.026307      0.018441
      5.72651      1.29159     21.97171         0.001216      0.005731     -0.006117
      2.83601      8.35055     22.74012         0.012521     -0.009202     -0.014709
      5.87142      8.44891      9.13089        -0.011871     -0.009608      0.016939
      8.03573     13.31985     14.17972        -0.232202      0.264542     -0.832942
      1.36742      9.40663     16.58225        -0.223127     -0.017271     -0.143871
      3.62032     14.52574     21.60649         0.007298      0.015021     -0.000829
      6.39494     12.95980     10.27174         0.012705      0.026853      0.016153
      6.77462      4.45325     10.86332        -0.010258     -0.022874      0.041395
      2.26009     13.76391     17.98306         0.019968      0.033566      0.031184
      2.81628     10.04627     20.47938        -0.001202      0.004798      0.020128
      6.37665     16.44861      8.43790        -0.003270      0.001386      0.018081
      7.08516      9.06528     12.69651         0.150276      0.024561     -0.006669
      5.70963      0.02208     15.86060         0.175753      0.235401     -0.233552
      0.14591      0.32284     19.86813         0.001727      0.000750      0.019474
 -----------------------------------------------------------------------------------
    total drift:                                0.024811      0.036925      0.091449

 magnetization (x)

# of ion       s       p       d       f       tot
--------------------------------------------------
    1       -0.000  -0.000  -0.001  -0.000  -0.002
    2        0.000  -0.000   0.000   0.000   0.000
    3       -0.000  -0.000  -0.000  -0.000  -0.000
    4        0.000  -0.000   0.000  -0.000   0.000
    5       -0.000  -0.000  -0.000   0.000  -0.000
    6       -0.001  -0.017   0.000   0.000  -0.017
    7       -0.001  -0.037   0.001   0.000  -0.037
    8       -0.000  -0.014   0.000   0.000  -0.015
    9       -0.001  -0.018   0.000   0.000  -0.018
   10       -0.001  -0.018   0.000   0.000  -0.019
   11       -0.000  -0.000  -0.000   0.000  -0.000
   12       -0.000  -0.010   0.000   0.000  -0.011
   13       -0.000  -0.000  -0.000   0.000  -0.000
   14       -0.001  -0.011   0.000   0.000  -0.011
   15       -0.000  -0.000  -0.000   0.000  -0.000
   16       -0.001  -0.012   0.000   0.000  -0.013
   17       -0.000  -0.012   0.000   0.000  -0.012
   18       -0.000  -0.009   0.000   0.000  -0.010
   19       -0.000  -0.011   0.000   0.000  -0.011
   20       -0.001  -0.012   0.000   0.000  -0.013
   21       -0.000  -0.000  -0.000   0.000  -0.000
   22       -0.000  -0.007   0.000   0.000  -0.007
   23        0.000  -0.000  -0.000   0.000  -0.000
   24       -0.000  -0.000  -0.000   0.000  -0.000
   25       -0.000  -0.001  -0.000   0.000  -0.001
   26       -0.000  -0.001  -0.000   0.000  -0.001
   27       -0.000  -0.000   0.000   0.000  -0.000
   28       -0.001  -0.022   0.000   0.000  -0.022
   29       -0.000  -0.000  -0.000   0.000  -0.000
   30       -0.001  -0.015   0.000   0.000  -0.015
   31       -0.001  -0.016   0.000   0.000  -0.016
   32       -0.000  -0.000  -0.000   0.000  -0.000
   33        0.000  -0.001   0.000   0.000  -0.001
   34       -0.001  -0.025   0.001   0.000  -0.025
   35       -0.000  -0.000  -0.000   0.000  -0.000
   36       -0.000  -0.009   0.000   0.000  -0.009
   37       -0.001  -0.016   0.000   0.000  -0.016
   38       -0.000  -0.000  -0.000   0.000  -0.000
   39       -0.000  -0.014   0.000   0.000  -0.014
   40       -0.000  -0.011   0.000   0.000  -0.011
   41       -0.000  -0.001  -0.000   0.000  -0.001
   42       -0.001  -0.025   0.001   0.000  -0.025
   43       -0.000  -0.000   0.000   0.000  -0.000
   44       -0.000  -0.001  -0.000   0.000  -0.001
   45       -0.001  -0.021   0.000   0.000  -0.022
   46       -0.000  -0.000  -0.000   0.000  -0.000
   47       -0.000  -0.001   0.000   0.000  -0.001
   48       -0.001  -0.015   0.000   0.000  -0.015
   49       -0.000   0.000  -0.000  -0.000  -0.000
   50       -0.000   0.000   0.000  -0.000  -0.000
   51       -0.000   0.000  -0.000  -0.000   0.000
   52       -0.000   0.000  -0.000   0.000  -0.000
   53       -0.031  -0.363   0.044   6.864   6.514
   54       -0.030  -0.360   0.047   6.861   6.518
   55       -0.031  -0.362   0.046   6.864   6.516
   56       -0.030  -0.360   0.045   6.862   6.516
   57       -0.000  -0.000  -0.000   0.000  -0.000
   58        0.000  -0.000  -0.000   0.000  -0.000
   59       -0.000  -0.000  -0.000   0.000  -0.000
   60       -0.000  -0.000  -0.000   0.000  -0.000
--------------------------------------------------
tot         -0.138  -1.829   0.187  27.451  25.670
```

For each point the relaxation's driver returned the following. Its force is the largest on a free atom, after the crystal's are taken off.

| Point | Energy (eV) | Work added back (eV) | Largest force (eV/Å) | Surface energy (J/m²) | Expected further fall (J/m²) | Electronic cycles |
| --- | --- | --- | --- | --- | --- | --- |
| 1 | −1118.4263 | −0.0125 | 0.222 | 0.3845 | 0.0024 | 53 |
| 2 | −1118.4580 | −0.0162 | 0.046 | 0.3822 | 0.0004 | 5 |

At the lowest point, γ = (E_slab + W − N e_crystal)/2A = (−1118.4580 + (−0.0162) − 60 × (−18.73741))/(2 × 120.96) = 0.02385 eV/Å², or 0.382 J/m². PET-OMat gave 0.352. The largest force on a held atom is 1.17 eV/Å. The relaxation ends here, since a further step is expected to gain under 0.004 J/m².

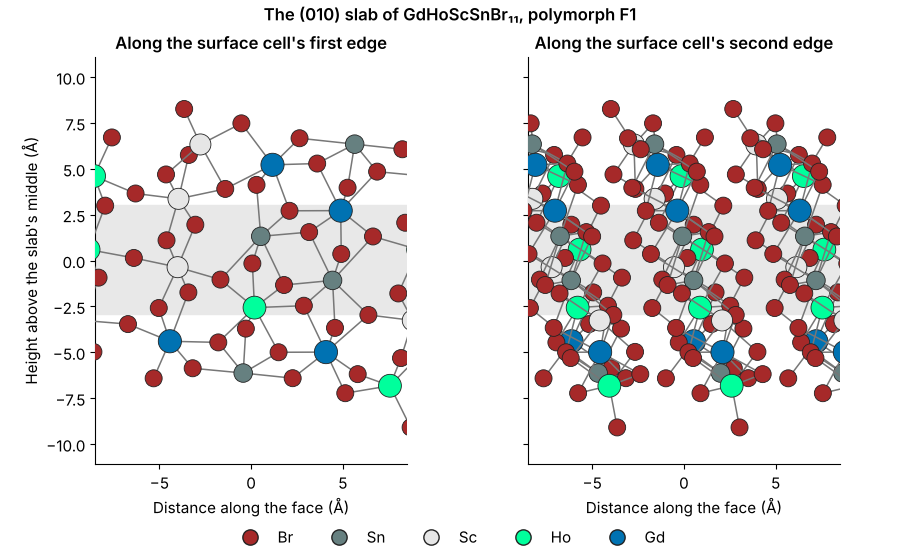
The (010) slab at its lowest point in DFT, seen edge on from two directions, with vacuum above and below. The grey band spans the atoms that were held where the crystal has them.

To test the thickness, the same cut is relaxed in PET-OMat with more repeats and a deeper skin of free atoms, in the cut's own symmetry. It returned:

| Atoms | Thickness (Å) | Energy (eV) | Crystal's energy per atom (eV) | γ (J/m²) |
| --- | --- | --- | --- | --- |
| 60 | 15.10 | −292.8459 | −4.969462 | 0.3525 |
| 120 | 30.40 | −590.9298 | −4.969462 | 0.3580 |
| 180 | 45.70 | −889.1417 | −4.969462 | 0.3551 |

Once relaxed it has Br outermost. The atom that moved most is Br 46, by 3.03 Å. The atoms are numbered in the order of VASP's output. In the table x and y lie in the face and z is the height above the slab's middle, all in Å. The move is from the atom's place in the crystal, and a positive outward move is away from the middle. Neighbours are counted out to the bonds' cutoffs.

| Atom | x | y | z | Move | Outward | Neighbours in the crystal, as cut and relaxed |
| --- | --- | --- | --- | --- | --- | --- |
| Sc 1 | 7.082 | 17.693 | −3.260 | 0.124 | +0.071 | 6, 6, 6 |
| Sc 2 | 1.196 | 4.874 | −0.357 | held |  | 6, 6, 6 |
| Sc 3 | 2.267 | 4.922 | 3.368 | 0.255 | −0.060 | 6, 6, 6 |
| Sc 4 | 3.573 | 6.116 | 6.331 | 1.092 | −0.834 | 6, 3, 5 |
| Br 5 | 3.585 | −0.387 | −9.091 | 2.907 | +1.543 | 2, 1, 1 |
| Br 6 | 7.753 | 14.013 | −7.226 | 0.832 | −0.061 | 2, 1, 2 |
| Br 7 | 1.458 | 3.568 | −6.414 | 0.611 | −0.350 | 2, 1, 1 |
| Br 8 | 4.426 | 14.690 | −6.187 | 0.470 | −0.129 | 3, 2, 2 |
| Br 9 | 4.723 | 11.146 | −6.408 | 0.468 | +0.330 | 3, 2, 2 |
| Br 10 | 4.754 | 5.696 | −5.867 | 0.492 | +0.024 | 2, 1, 2 |
| Br 11 | 8.587 | 17.050 | −5.311 | 0.617 | −0.150 | 2, 2, 2 |
| Br 12 | 7.906 | 10.377 | −4.995 | 0.107 | +0.081 | 3, 3, 3 |
| Br 13 | 2.695 | 0.286 | −4.974 | 0.551 | +0.414 | 2, 2, 2 |
| Br 14 | 1.244 | 7.092 | −4.457 | 0.102 | −0.064 | 3, 3, 3 |
| Br 15 | 4.631 | 8.594 | −3.706 | 0.056 | −0.006 | 2, 2, 2 |
| Br 16 | 5.485 | 2.169 | −3.459 | 0.295 | −0.209 | 2, 2, 2 |
| Br 17 | 2.284 | 13.453 | −3.665 | 0.228 | +0.006 | 2, 2, 2 |
| Br 18 | 5.991 | 15.273 | −2.960 | 0.173 | +0.145 | 3, 3, 3 |
| Br 19 | 2.247 | 3.847 | −2.583 | held |  | 2, 2, 2 |
| Br 20 | 5.795 | 11.754 | −2.458 | held |  | 3, 3, 3 |
| Br 21 | 2.446 | 16.903 | −1.789 | held |  | 2, 2, 2 |
| Br 22 | 5.725 | 5.461 | −1.732 | held |  | 2, 2, 2 |
| Br 23 | 2.362 | 10.674 | −1.329 | held |  | 3, 3, 3 |
| Br 24 | 2.169 | 7.211 | −1.034 | held |  | 3, 3, 3 |
| Br 25 | 3.456 | 0.566 | −0.927 | held |  | 2, 2, 2 |
| Br 26 | 5.698 | 8.949 | −0.155 | held |  | 2, 2, 2 |
| Br 27 | 6.861 | 2.488 | 0.146 | held |  | 2, 2, 2 |
| Br 28 | 3.716 | 13.794 | 0.363 | held |  | 2, 2, 2 |
| Br 29 | 3.354 | 4.270 | 1.107 | held |  | 2, 2, 2 |
| Br 30 | 7.193 | 15.523 | 1.317 | held |  | 3, 3, 3 |
| Br 31 | 7.026 | 12.045 | 1.555 | held |  | 3, 3, 3 |
| Br 32 | 6.980 | 5.840 | 1.958 | held |  | 2, 2, 2 |
| Br 33 | 3.767 | 17.280 | 2.066 | held |  | 2, 2, 2 |
| Br 34 | 3.602 | 10.973 | 2.716 | held |  | 3, 3, 3 |
| Br 35 | 4.663 | 0.927 | 2.997 | 0.112 | +0.021 | 2, 2, 2 |
| Br 36 | 3.684 | 7.471 | 3.909 | 0.885 | +0.867 | 3, 3, 3 |
| Br 37 | 7.085 | 9.175 | 4.131 | 0.274 | +0.225 | 2, 2, 2 |
| Br 38 | 1.373 | 2.583 | 3.659 | 0.378 | −0.294 | 2, 2, 2 |
| Br 39 | 4.789 | 14.138 | 3.974 | 0.059 | −0.020 | 2, 2, 2 |
| Br 40 | 8.199 | 15.749 | 4.850 | 0.077 | +0.016 | 3, 3, 3 |
| Br 41 | 4.438 | 4.244 | 4.697 | 0.257 | −0.181 | 2, 2, 2 |
| Br 42 | 8.130 | 12.482 | 5.292 | 0.219 | +0.099 | 3, 3, 3 |
| Br 43 | 1.144 | 5.485 | 5.761 | 0.643 | +0.021 | 2, 2, 2 |
| Br 44 | 4.745 | 17.124 | 6.070 | 0.430 | +0.115 | 2, 1, 2 |
| Br 45 | 4.660 | 11.520 | 6.670 | 0.454 | +0.335 | 3, 2, 2 |
| Br 46 | 4.719 | 5.232 | 8.265 | 3.030 | +1.697 | 3, 2, 1 |
| Br 47 | 5.727 | 1.292 | 6.714 | 0.225 | −0.153 | 2, 1, 1 |
| Br 48 | 2.836 | 8.351 | 7.482 | 1.876 | −0.066 | 2, 1, 2 |
| Sn 49 | 5.871 | 8.449 | −6.127 | 0.465 | −0.189 | 7, 4, 5 |
| Sn 50 | 8.036 | 13.320 | −1.078 | held |  | 7, 7, 7 |
| Sn 51 | 1.367 | 9.407 | 1.324 | held |  | 7, 7, 6 |
| Sn 52 | 3.620 | 14.526 | 6.349 | 0.702 | −0.222 | 7, 4, 5 |
| Gd 53 | 6.395 | 12.960 | −4.986 | 0.371 | +0.155 | 7, 7, 7 |
| Gd 54 | 6.775 | 4.453 | −4.395 | 0.188 | +0.178 | 6, 6, 6 |
| Gd 55 | 2.260 | 13.764 | 2.725 | 0.119 | −0.094 | 7, 7, 7 |
| Gd 56 | 2.816 | 10.046 | 5.221 | 0.523 | +0.138 | 7, 7, 6 |
| Ho 57 | 6.377 | 16.449 | −6.820 | 1.105 | −0.145 | 6, 4, 5 |
| Ho 58 | 7.085 | 9.065 | −2.561 | held |  | 7, 7, 7 |
| Ho 59 | 5.710 | 0.022 | 0.603 | held |  | 6, 6, 6 |
| Ho 60 | 0.146 | 0.323 | 4.610 | 0.166 | +0.161 | 6, 6, 6 |

These are the cut slab's bonds that have an atom within 2 Å of the outermost ones, with the same pairs of atoms after relaxing.

| Bond | Count | Mean and range as cut (Å) | Relaxed (Å) |
| --- | --- | --- | --- |
| Gd–Br | 4 | 2.891 (2.82 to 3.00) | 3.606 (2.77 to 6.00) |
| Sc–Br | 3 | 2.656 (2.62 to 2.68) | 2.540 (2.42 to 2.63) |
| Sn–Br | 4 | 3.028 (2.84 to 3.37) | 2.992 (2.67 to 3.20) |
| Ho–Br | 2 | 2.776 (2.77 to 2.79) | 2.568 (2.55 to 2.59) |

No surface stress is taken from this slab, since a held atom is under more than 0.5 eV/Å or has lost a neighbour.

By Tersoff and Hamann's rule, an STM's current follows the density of the states between the Fermi level and the bias, at the tip. The tip is set to follow the density that those states have on average 2.5 Å above the outermost atom, or 8 times their largest near 5 Å if that is more. From VASP's partial densities the program returned:

| States | Window on the slab's zero (eV) | Levels in it | Density followed (e/Å³) | Lowest and highest tip (Å) | Corrugation (Å) |
| --- | --- | --- | --- | --- | --- |
| empty | −1.01 to −0.50 | 12 | 1.85e−05 | −1.82 and 2.67 | at least 4.49 |

The tip is kept between −2.0 and 5 Å. An image that rests on few levels depends on the k-mesh. Narrow numerical spikes, at 3 grid points, were replaced by the median around them. A crystal with a gap would have to be doped, or be a thin film on a conductor, to be imaged.

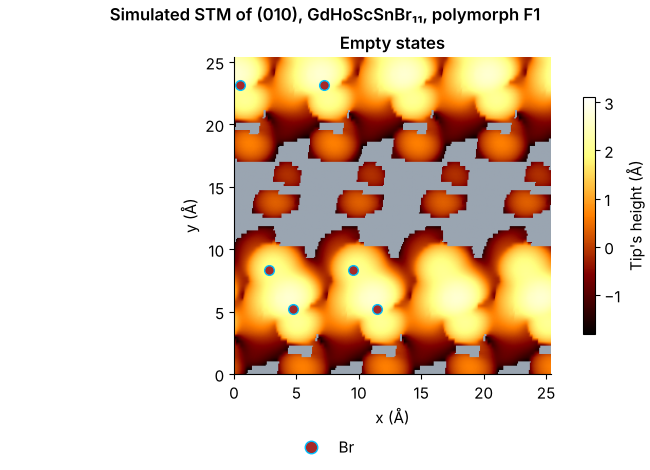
The (010) slab's upper side in a simulated constant-current STM, from its empty states within 0.5 eV of the gap. Heights are from the outermost atom, and the atoms within 1.2 Å of that are marked in the left half. In the grey areas the tip came within 1.5 Å of an atom, or within 0.15 Å of its lowest allowed height, before it reached that current, and gaps of under about 1 Å between such areas are grey too.

### What the slabs give

| Face | DFT (J/m²) | PET-OMat (J/m²) | Ratio | 2γ in DFT (meV/Å²) |
| --- | --- | --- | --- | --- |
| (1 −1 0) | 0.111 | 0.107 | 1.03 | 13.8 |
| (001) | 0.269 | 0.240 | 1.12 | 33.6 |
| (010) | 0.382 | 0.352 | 1.08 | 47.7 |

The errors of (1 −1 0) in J/m² are 0.000 for further relaxation, 0.000 for the thickness and 0.000 for the mesh, which combine as √(0.000² + 0.000² + 0.000²) = 0.000 (rounded up to 0.01). The errors of (001) in J/m² are 0.000 for further relaxation, 0.003 for the thickness and 0.000 for the mesh, which combine as √(0.000² + 0.003² + 0.000²) = 0.003 (rounded up to 0.01). The errors of (010) in J/m² are 0.000 for further relaxation, 0.006 for the thickness and 0.000 for the mesh, which combine as √(0.000² + 0.006² + 0.000²) = 0.006. The mesh's was found on (001), and is taken for every face. The error bars cover further relaxation, the thickness and the mesh. They don't cover any difference between the slab's and the crystal's filling of the orbitals or the functional's own error.

The least work that parts the crystal along (1 −1 0) is that of making two faces, 2γ = 0.221 J/m². A real crack takes more. Since that cut breaks no bond of the first shells, it is also the energy of peeling thick flakes apart there.

### Result

Of the 3 faces calculated in r²SCAN+rVV10+U, the lowest is (1 −1 0) at 0.11 ± 0.01 J/m², with Br outermost. Its cut breaks no bond of the crystal's first shells. Making two such faces takes 2γ = 0.22 J/m², or 14 meV/Å². Next come (001) at 0.27 ± 0.01 and (010) at 0.38 ± 0.01 J/m². PET-OMat gives 0.11, 0.24 and 0.35 for these. The error bars cover further relaxation, the thickness and the mesh. They don't cover any difference between the slab's and the crystal's filling of the orbitals or the functional's own error. In PET-OMat the 13 faces run from 0.11 to 0.57 J/m².

By PET-OMat's energies the equilibrium crystal has the most area on (1 −1 0) (51% of its area), (001) (20%) and (010) (12%), with a mean of 0.19 J/m².

### Limits

The faces are clean, in vacuum and at 0 K, and have the crystal's own composition. A rearrangement that one shake missed, a reconstruction in a larger cell, another termination or adsorbed molecules could lower them. The two sides of (1 −1 0) differ, so its energy is their mean. The two sides of (001) differ, so its energy is their mean. The two sides of (010) differ, so its energy is their mean. F1-1, which stands for 44% of the weight at 300 K, has no slab in DFT. The shape lacks (1 7 −1), which gave no usable slab and might take a share of it. The 4f shell of Ho is frozen in the core, without spin. In PET-OMat an atom moves over 2 Å on (100), (1 0 −1), (0 1 −1), (012) and (011), which may be a reaction. DFT didn't check that, and the ranking depends on it. On the crystal as DFT relaxed it, the largest force was 0.41 eV/Å in PET-MAD and 0.11 in PET-OMat.

Further known sources of error: the slab's atoms that were held still.

## Band edges against the vacuum of GdHoScSnBr₁₁, polymorph F1

### Set-up

The slabs are cut from F1-156, the ordering of polymorph F1 that stands for the most weight at 300 K, 53%. All the spins start parallel. No other order or filling of the orbitals was tried in the slabs. U is 5.2 eV on Gd, as calculated for this crystal. The crystal's cell and atoms were relaxed without U, and are kept. The slabs are those of the surface energies, with the same indices.

A crystal's levels have no zero of their own, so a slab ties them to the vacuum. A thin slab's own levels are moved by its faces and by confinement, so the crystal's edges are carried into it instead, by the potential at the cores of the atoms in its middle. The ionisation energy runs from the valence top to the vacuum, and the electron affinity from the conduction bottom. Both depend on the face, through its dipole.

### The crystal

In r²SCAN+rVV10+U on a 3×1×1 mesh, VASP printed the potential at each atom's core, and the levels at the k-points of the two edges:

```
 average (electrostatic) potential at core
       1-107.4777       2-107.4824       3-107.4559       4-107.4527       5 -68.4231
       6 -68.5409       7 -68.3470       8 -68.4702       9 -68.0551      10 -68.2291
      11 -68.6067      12 -68.6546      13 -68.3794      14 -68.2201      15 -68.0612
      16 -68.4347      17 -68.5272      18 -68.3702      19 -68.5496      20 -67.9908
      21 -68.3998      22 -68.6759      23 -68.5579      24 -68.4008      25 -68.4047
      26 -67.9948      27 -68.3676      28 -68.5747      29 -68.4326      30 -68.5371
      31 -68.0927      32 -68.2441      33 -68.5553      34 -68.5776      35 -68.3928
      36 -68.2427      37 -68.0482      38 -68.4120      39 -68.4676      40 -68.3470
      41 -68.5912      42 -68.0119      43 -68.3920      44 -68.5350      45 -68.6101
      46 -68.3623      47 -68.4290      48 -68.0149      49 -84.4293      50 -84.4189
      51 -84.4107      52 -84.4188      53 -90.3293      54 -90.3186      55 -90.3180
      56 -90.5160      57 -40.1629      58 -40.1610      59 -40.0912      60 -40.1487

 spin component 1
 k-point     1 :       0.0000    0.0000    0.0000
  band No.  band energies     occupation 
    270       0.7393      1.00000
    271       1.0688      1.00000
    272       1.1161      1.00000
    273       3.1586      0.00000
    274       3.3151      0.00000
    275       3.4146      0.00000
```

The highest filled level is 1.116 eV and the lowest empty one 3.159, on the crystal's own zero. The gap on this mesh is 2.043 eV.

### The (1 −1 0) face

The slab has 120 atoms in 2 repeats of the crystal, and as cut is 11.7 Å thick. No thicker one was run in DFT.

This is VASP's electrostatic energy of an electron, averaged over planes, on the slab's own zero. Each pair is a height above the slab's middle in Å and the energy in eV.

```
−13.07 3.590; −12.57 3.590; −12.07 3.590; −11.57 3.590; −11.07 3.591; −10.57 3.591; −10.07 3.592; −9.57 3.592; −9.07 3.592; −8.57 3.592; −8.07 3.587; −7.57 3.563; −7.07 3.435; −6.57 2.732; −6.07 1.056; −5.57 −1.463; −5.07 −4.172; −4.57 −5.725; −4.07 −5.364; −3.57 −6.846; −3.07 −6.979; −2.57 −6.664; −2.07 −6.361; −1.57 −5.363; −1.07 −3.374; −0.57 −0.246; −0.07 0.631; 0.43 0.402; 0.93 −2.250; 1.43 −4.472; 1.93 −5.847; 2.43 −5.593; 2.93 −7.009; 3.43 −7.026; 3.93 −6.342; 4.43 −6.398; 4.93 −4.890; 5.43 −2.752; 5.93 0.492; 6.43 2.253; 6.93 3.347; 7.43 3.551; 7.93 3.590; 8.43 3.597; 8.93 3.598; 9.43 3.598; 9.93 3.597; 10.43 3.597; 10.93 3.597; 11.43 3.596; 11.93 3.596; 12.43 3.595; 12.93 3.595
```

The vacuum level, read 1.5 Å from the cell's edge, is 3.590 eV below the slab and 3.596 above it. It changes by 0.001 eV over the next 0.7 Å inward.

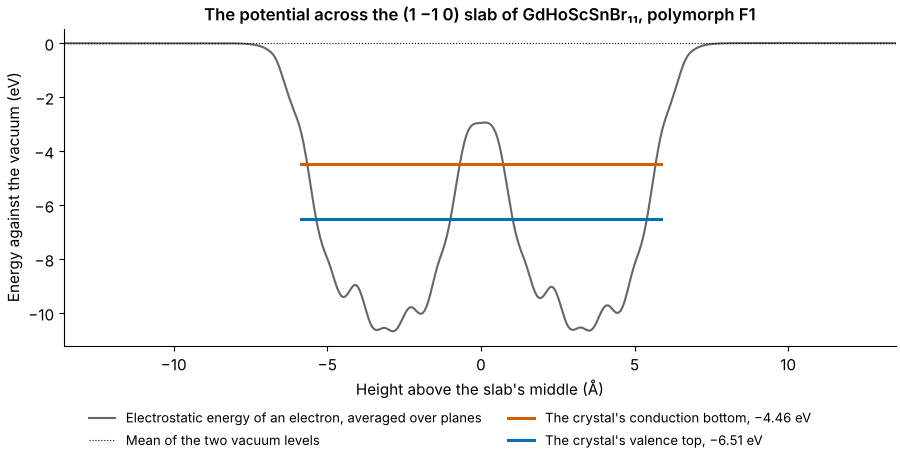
The potential across the (1 −1 0) slab in r²SCAN+rVV10+U, with the crystal's band edges placed on it.

VASP printed the potential at each atom's core, and the levels at the k-points of the slab's highest filled one and its lowest empty one:

```
 average (electrostatic) potential at core
       1-111.4977       2-111.5120       3-111.4803       4-111.4980       5-111.4905
       6-111.5039       7-111.4924       8-111.5353       9 -72.5491      10 -72.4623
      11 -72.5970      12 -72.5241      13 -71.9903      14 -72.0275      15 -72.0114
      16 -72.0752      17 -72.3675      18 -72.4008      19 -72.4517      20 -72.3718
      21 -72.4204      22 -72.4220      23 -72.2726      24 -72.2561      25 -72.5376
      26 -72.6865      27 -72.5527      28 -72.6235      29 -72.4013      30 -72.4083
      31 -72.4056      32 -72.3669      33 -72.6313      34 -72.5822      35 -72.6783
      36 -72.6031      37 -72.2724      38 -72.2500      39 -72.4630      40 -72.4442
      41 -72.4339      42 -72.4552      43 -72.4524      44 -72.4003      45 -72.1272
      46 -72.1150      47 -72.0542      48 -72.0759      49 -72.5426      50 -72.5899
      51 -72.4833      52 -72.5548      53 -72.5712      54 -72.4831      55 -72.6112
      56 -72.5550      57 -72.0495      58 -72.1189      59 -72.0646      60 -72.1600
      61 -72.3731      62 -72.3895      63 -72.4621      64 -72.3666      65 -72.4228
      66 -72.4330      67 -72.2717      68 -72.2650      69 -72.5546      70 -72.6967
      71 -72.5781      72 -72.6243      73 -72.3951      74 -72.4102      75 -72.4195
      76 -72.3756      77 -72.6253      78 -72.5550      79 -72.6504      80 -72.5653
      81 -72.2669      82 -72.2400      83 -72.4548      84 -72.4329      85 -72.4300
      86 -72.4563      87 -72.4415      88 -72.3923      89 -72.0346      90 -72.0160
      91 -71.9942      92 -72.0123      93 -72.5262      94 -72.5718      95 -72.4620
      96 -72.5323      97 -88.4533      98 -88.4604      99 -88.4741     100 -88.4758
     101 -88.4611     102 -88.4817     103 -88.4535     104 -88.4559     105 -94.3676
     106 -94.3632     107 -94.3547     108 -94.5450     109 -94.3428     110 -94.3383
     111 -94.3703     112 -94.5667     113 -44.2123     114 -44.2002     115 -44.2134
     116 -44.1217     117 -44.1903     118 -44.1792     119 -44.1894     120 -44.1395

 spin component 1
 k-point     1 :       0.0000    0.0000    0.0000
  band No.  band energies     occupation 
    542      -3.0496      1.00000
    543      -2.9859      1.00000
    544      -2.9506      1.00000
    545      -0.9374      0.00000
    546      -0.8860      0.00000
    547      -0.7012      0.00000
```

The potential at each atom's core, in eV, is compared with that at the same site of the crystal. The atoms marked as inner give the shift between the two zeros, and the others show how far the face's influence reaches.

| Atom | Height (Å) | In the slab | In the crystal | Shift | Inner |
| --- | --- | --- | --- | --- | --- |
| Br 9 | −5.87 | −72.549 | −68.550 | −3.999 |  |
| Br 10 | −5.84 | −72.462 | −68.470 | −3.992 |  |
| Br 11 | −5.81 | −72.597 | −68.591 | −4.006 |  |
| Br 12 | −5.78 | −72.524 | −68.537 | −3.987 |  |
| Br 14 | −5.05 | −72.028 | −68.055 | −3.972 |  |
| Br 13 | −5.03 | −71.990 | −67.991 | −4.000 |  |
| Br 15 | −5.02 | −72.011 | −68.012 | −3.999 |  |
| Br 16 | −4.98 | −72.075 | −68.093 | −3.983 |  |
| Br 17 | −4.94 | −72.368 | −68.347 | −4.021 |  |
| Br 18 | −4.92 | −72.401 | −68.370 | −4.031 |  |
| Br 20 | −4.92 | −72.372 | −68.347 | −4.025 |  |
| Br 19 | −4.92 | −72.452 | −68.433 | −4.019 |  |
| Br 21 | −4.69 | −72.420 | −68.392 | −4.028 |  |
| Br 22 | −4.69 | −72.422 | −68.400 | −4.022 |  |
| Br 23 | −4.66 | −72.273 | −68.244 | −4.028 |  |
| Br 24 | −4.66 | −72.256 | −68.229 | −4.027 |  |
| Br 25 | −4.09 | −72.538 | −68.535 | −4.003 |  |
| Ho 115 | −4.05 | −44.213 | −40.161 | −4.052 |  |
| Ho 113 | −4.05 | −44.212 | −40.163 | −4.049 |  |
| Ho 114 | −4.05 | −44.200 | −40.149 | −4.052 |  |
| Sc 1 | −4.05 | −111.498 | −107.456 | −4.042 |  |
| Br 26 | −4.04 | −72.686 | −68.676 | −4.011 |  |
| Br 27 | −4.01 | −72.553 | −68.555 | −3.997 |  |
| Br 28 | −4.00 | −72.624 | −68.607 | −4.017 |  |
| Gd 105 | −3.34 | −94.368 | −90.319 | −4.049 |  |
| Gd 106 | −3.32 | −94.363 | −90.318 | −4.045 |  |
| Sn 97 | −3.25 | −88.453 | −84.411 | −4.043 |  |
| Sn 98 | −3.23 | −88.460 | −84.429 | −4.031 |  |
| Br 29 | −3.22 | −72.401 | −68.379 | −4.022 |  |
| Br 30 | −3.17 | −72.408 | −68.393 | −4.016 |  |
| Br 31 | −3.16 | −72.406 | −68.401 | −4.005 |  |
| Br 32 | −3.14 | −72.367 | −68.362 | −4.005 |  |
| Sn 99 | −3.12 | −88.474 | −84.419 | −4.055 |  |
| Sn 100 | −3.11 | −88.476 | −84.419 | −4.057 |  |
| Gd 107 | −3.04 | −94.355 | −90.329 | −4.025 |  |
| Ho 116 | −3.04 | −44.122 | −40.091 | −4.030 |  |
| Sc 2 | −2.32 | −111.512 | −107.482 | −4.030 | yes |
| Br 33 | −2.31 | −72.631 | −68.610 | −4.021 | yes |
| Sc 3 | −2.31 | −111.480 | −107.453 | −4.028 | yes |
| Sc 4 | −2.30 | −111.498 | −107.478 | −4.020 | yes |
| Gd 108 | −2.27 | −94.545 | −90.516 | −4.029 | yes |
| Br 34 | −2.27 | −72.582 | −68.558 | −4.024 | yes |
| Br 35 | −2.26 | −72.678 | −68.655 | −4.024 | yes |
| Br 36 | −2.22 | −72.603 | −68.578 | −4.025 | yes |
| Br 37 | −1.73 | −72.272 | −68.243 | −4.030 | yes |
| Br 38 | −1.72 | −72.250 | −68.220 | −4.030 | yes |
| Br 39 | −1.70 | −72.463 | −68.429 | −4.034 | yes |
| Br 40 | −1.69 | −72.444 | −68.405 | −4.039 | yes |
| Br 41 | −1.50 | −72.434 | −68.412 | −4.022 | yes |
| Br 42 | −1.45 | −72.455 | −68.435 | −4.020 | yes |
| Br 43 | −1.44 | −72.452 | −68.423 | −4.029 | yes |
| Br 44 | −1.39 | −72.400 | −68.368 | −4.033 | yes |
| Br 45 | −1.34 | −72.127 | −68.061 | −4.066 | yes |
| Br 46 | −1.32 | −72.115 | −68.048 | −4.067 | yes |
| Br 47 | −1.32 | −72.054 | −67.995 | −4.059 | yes |
| Br 48 | −1.31 | −72.076 | −68.015 | −4.061 | yes |
| Br 49 | −0.62 | −72.543 | −68.527 | −4.015 | yes |
| Br 50 | −0.60 | −72.590 | −68.575 | −4.015 | yes |
| Br 51 | −0.54 | −72.483 | −68.468 | −4.016 | yes |
| Br 52 | −0.53 | −72.555 | −68.541 | −4.014 | yes |
| Br 53 | 0.53 | −72.571 | −68.550 | −4.022 | yes |
| Br 54 | 0.54 | −72.483 | −68.470 | −4.013 | yes |
| Br 55 | 0.57 | −72.611 | −68.591 | −4.020 | yes |
| Br 56 | 0.60 | −72.555 | −68.537 | −4.018 | yes |
| Br 57 | 1.35 | −72.049 | −67.991 | −4.059 | yes |
| Br 58 | 1.35 | −72.119 | −68.055 | −4.064 | yes |
| Br 59 | 1.36 | −72.065 | −68.012 | −4.053 | yes |
| Br 60 | 1.41 | −72.160 | −68.093 | −4.067 | yes |
| Br 61 | 1.45 | −72.373 | −68.347 | −4.026 | yes |
| Br 62 | 1.47 | −72.389 | −68.370 | −4.019 | yes |
| Br 63 | 1.47 | −72.462 | −68.433 | −4.030 | yes |
| Br 64 | 1.48 | −72.367 | −68.347 | −4.020 | yes |
| Br 65 | 1.72 | −72.423 | −68.392 | −4.031 | yes |
| Br 66 | 1.73 | −72.433 | −68.400 | −4.033 | yes |
| Br 67 | 1.74 | −72.272 | −68.244 | −4.028 | yes |
| Br 68 | 1.75 | −72.265 | −68.229 | −4.036 | yes |
| Br 69 | 2.30 | −72.555 | −68.535 | −4.020 | yes |
| Ho 117 | 2.34 | −44.190 | −40.163 | −4.027 | yes |
| Ho 118 | 2.34 | −44.179 | −40.149 | −4.031 | yes |
| Sc 5 | 2.34 | −111.490 | −107.456 | −4.035 | yes |
| Ho 119 | 2.34 | −44.189 | −40.161 | −4.028 | yes |
| Br 70 | 2.35 | −72.697 | −68.676 | −4.021 | yes |
| Br 71 | 2.37 | −72.578 | −68.555 | −4.023 | yes |
| Br 72 | 2.38 | −72.624 | −68.607 | −4.018 | yes |
| Gd 109 | 3.05 | −94.343 | −90.319 | −4.024 |  |
| Gd 110 | 3.06 | −94.338 | −90.318 | −4.020 |  |
| Sn 101 | 3.14 | −88.461 | −84.411 | −4.050 |  |
| Sn 102 | 3.16 | −88.482 | −84.429 | −4.052 |  |
| Br 73 | 3.17 | −72.395 | −68.379 | −4.016 |  |
| Br 76 | 3.21 | −72.376 | −68.362 | −4.013 |  |
| Br 74 | 3.22 | −72.410 | −68.393 | −4.017 |  |
| Br 75 | 3.25 | −72.419 | −68.401 | −4.019 |  |
| Sn 103 | 3.28 | −88.454 | −84.419 | −4.035 |  |
| Sn 104 | 3.29 | −88.456 | −84.419 | −4.037 |  |
| Gd 111 | 3.35 | −94.370 | −90.329 | −4.041 |  |
| Ho 120 | 3.35 | −44.139 | −40.091 | −4.048 |  |
| Sc 6 | 4.07 | −111.504 | −107.482 | −4.022 |  |
| Sc 7 | 4.08 | −111.492 | −107.453 | −4.040 |  |
| Br 77 | 4.08 | −72.625 | −68.610 | −4.015 |  |
| Sc 8 | 4.09 | −111.535 | −107.478 | −4.058 |  |
| Gd 112 | 4.12 | −94.567 | −90.516 | −4.051 |  |
| Br 79 | 4.13 | −72.650 | −68.655 | −3.996 |  |
| Br 78 | 4.13 | −72.555 | −68.558 | −3.997 |  |
| Br 80 | 4.18 | −72.565 | −68.578 | −3.988 |  |
| Br 81 | 4.66 | −72.267 | −68.243 | −4.024 |  |
| Br 82 | 4.69 | −72.240 | −68.220 | −4.020 |  |
| Br 83 | 4.72 | −72.455 | −68.429 | −4.026 |  |
| Br 84 | 4.73 | −72.433 | −68.405 | −4.028 |  |
| Br 85 | 4.88 | −72.430 | −68.412 | −4.018 |  |
| Br 87 | 4.94 | −72.442 | −68.423 | −4.018 |  |
| Br 86 | 4.94 | −72.456 | −68.435 | −4.022 |  |
| Br 88 | 5.00 | −72.392 | −68.368 | −4.025 |  |
| Br 89 | 5.06 | −72.035 | −68.061 | −3.973 |  |
| Br 92 | 5.07 | −72.012 | −68.015 | −3.997 |  |
| Br 91 | 5.07 | −71.994 | −67.995 | −3.999 |  |
| Br 90 | 5.08 | −72.016 | −68.048 | −3.968 |  |
| Br 93 | 5.75 | −72.526 | −68.527 | −3.999 |  |
| Br 94 | 5.79 | −72.572 | −68.575 | −3.997 |  |
| Br 95 | 5.84 | −72.462 | −68.468 | −3.994 |  |
| Br 96 | 5.87 | −72.532 | −68.541 | −3.991 |  |

The 48 inner atoms' mean shift is −4.031 eV, with a scatter of 0.015 about a slope that, if it went on, would drop 0.00 eV from the middle to a side.

So the crystal's valence top lies at 1.116 + (−4.031) = −2.915 eV on the slab's zero. The ionisation energy is 3.593 − (−2.915) = 6.508 eV, as the mean of 6.50 below and 6.51 above. The electron affinity is that less the gap, 6.508 − 2.043 = 4.465 eV.

At each point of the relaxation the driver returned the mean vacuum level and the held cores' mean potential, in eV.

| Point | Vacuum | Cores | Difference |
| --- | --- | --- | --- |
| 1 | 3.598 | −74.378 | 77.976 |
| 2 | 3.593 | −74.361 | 77.954 |

For both energies the error in eV is 0.015 for the inner cores' scatter, 0.001 for the field inside, 0.022 for the last step of the relaxation and 0.000 for the mesh, which combine as √(0.015² + 0.001² + 0.022² + 0.000²) = 0.027, with the mesh's taken from (001). The slab's highest filled level lies 0.04 eV below the crystal's valence top. Within the atoms' spheres it is 74% Br p, 22% Sn s and 3% Sn p, with 36% on the 40% of the atoms that lie within 2.5 Å of the outermost. The slab's lowest empty level lies 0.07 eV below the crystal's conduction bottom. Within the atoms' spheres it is 85% Sc d, 5% Gd d and 5% Br p, with 51% on the 40% of the atoms that lie within 2.5 Å of the outermost.

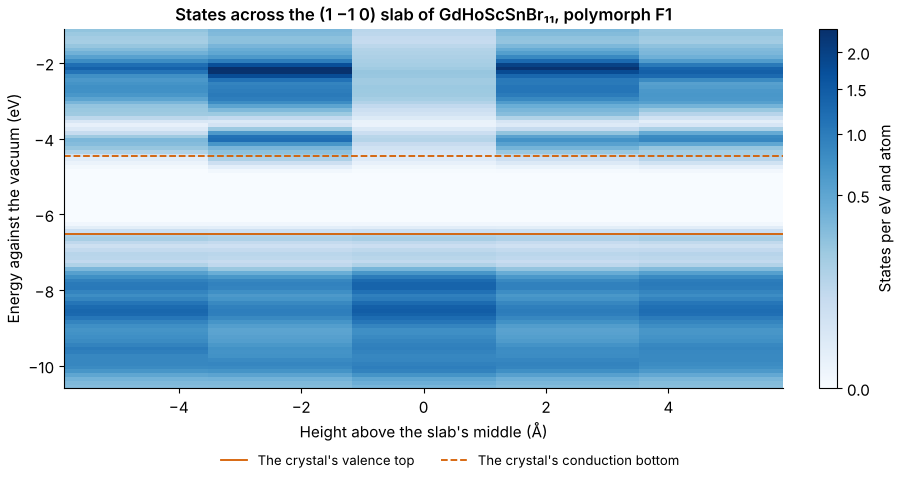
The density of states in slices across the (1 −1 0) slab in r²SCAN+rVV10+U, counting only what lies within the atoms' spheres, with each atom shared between its two nearest slices. It comes from a 1×1×1 mesh with each level broadened by a Gaussian of 0.1 eV, so edges are blurred and a wide band can show false dips. The colour scale is stretched at its low end, so that faint states show.

These are the states per eV and atom near the edges, by slices of height in Å. Energies are in eV from the crystal's valence top.

| Energy | −5.9 to −3.5 | −3.5 to −1.2 | −1.2 to 1.2 | 1.2 to 3.5 | 3.5 to 5.9 |
| --- | --- | --- | --- | --- | --- |
| −2.44 | 0.765 | 0.583 | 0.895 | 0.599 | 0.767 |
| −2.24 | 1.071 | 0.827 | 1.230 | 0.862 | 1.020 |
| −2.04 | 1.299 | 0.979 | 1.463 | 0.998 | 1.202 |
| −1.84 | 1.091 | 0.827 | 1.245 | 0.862 | 1.069 |
| −1.64 | 0.767 | 0.642 | 0.954 | 0.656 | 0.783 |
| −1.44 | 1.040 | 0.900 | 1.353 | 0.936 | 1.008 |
| −1.24 | 0.930 | 0.853 | 1.245 | 0.833 | 0.990 |
| −1.04 | 0.562 | 0.420 | 0.679 | 0.443 | 0.569 |
| −0.84 | 0.137 | 0.091 | 0.139 | 0.096 | 0.132 |
| −0.64 | 0.103 | 0.094 | 0.108 | 0.092 | 0.102 |
| −0.44 | 0.081 | 0.078 | 0.095 | 0.080 | 0.084 |
| −0.24 | 0.092 | 0.078 | 0.092 | 0.075 | 0.088 |
| −0.04 | 0.142 | 0.123 | 0.144 | 0.126 | 0.145 |
| 0.16 | 0.009 | 0.008 | 0.009 | 0.008 | 0.009 |
| 0.36 | 0.000 | 0.000 | 0.000 | 0.000 | 0.000 |
| 0.56 | 0.000 | 0.000 | 0.000 | 0.000 | 0.000 |
| 0.76 | 0.000 | 0.000 | 0.000 | 0.000 | 0.000 |
| 0.96 | 0.000 | 0.000 | 0.000 | 0.000 | 0.000 |
| 1.16 | 0.000 | 0.000 | 0.000 | 0.000 | 0.000 |
| 1.36 | 0.000 | 0.000 | 0.000 | 0.000 | 0.000 |
| 1.56 | 0.000 | 0.000 | 0.000 | 0.000 | 0.000 |
| 1.76 | 0.000 | 0.008 | 0.001 | 0.002 | 0.006 |
| 1.96 | 0.009 | 0.147 | 0.015 | 0.052 | 0.116 |
| 2.16 | 0.134 | 0.261 | 0.028 | 0.225 | 0.170 |
| 2.36 | 0.296 | 0.681 | 0.073 | 0.549 | 0.489 |
| 2.56 | 0.204 | 1.136 | 0.108 | 0.537 | 0.804 |
| 2.76 | 0.017 | 0.211 | 0.018 | 0.075 | 0.155 |
| 2.96 | 0.022 | 0.018 | 0.003 | 0.028 | 0.008 |
| 3.16 | 0.203 | 0.206 | 0.037 | 0.289 | 0.117 |
| 3.36 | 0.238 | 0.519 | 0.085 | 0.422 | 0.378 |
| 3.56 | 0.516 | 0.978 | 0.172 | 0.831 | 0.649 |
| 3.76 | 0.735 | 0.982 | 0.209 | 1.091 | 0.650 |
| 3.96 | 0.707 | 0.901 | 0.193 | 1.025 | 0.557 |
| 4.16 | 0.746 | 1.783 | 0.225 | 1.298 | 1.254 |
| 4.36 | 1.409 | 2.369 | 0.196 | 2.280 | 1.357 |

### The (001) face

The slab has 60 atoms in 1 repeat of the crystal, and as cut is 16.8 Å thick. No thicker one was run in DFT.

This is VASP's electrostatic energy of an electron, averaged over planes, on the slab's own zero. Each pair is a height above the slab's middle in Å and the energy in eV.

```
−15.61 4.493; −15.11 4.492; −14.61 4.492; −14.11 4.492; −13.61 4.492; −13.11 4.492; −12.61 4.492; −12.11 4.492; −11.61 4.491; −11.11 4.487; −10.61 4.467; −10.11 4.365; −9.61 3.844; −9.11 1.112; −8.61 −1.658; −8.11 −1.755; −7.61 −1.078; −7.11 −6.619; −6.61 −8.267; −6.11 −4.076; −5.61 −0.498; −5.11 −2.200; −4.61 −2.086; −4.11 −0.529; −3.61 −3.595; −3.11 −6.487; −2.61 −7.661; −2.11 −7.809; −1.61 −4.961; −1.11 −1.127; −0.61 −0.674; −0.11 −2.020; 0.39 −1.112; 0.89 −0.174; 1.39 −4.183; 1.89 −6.210; 2.39 −5.266; 2.89 −6.131; 3.39 −4.725; 3.89 −1.388; 4.39 −1.388; 4.89 −2.300; 5.39 −1.197; 5.89 −1.457; 6.39 −7.535; 6.89 −8.907; 7.39 −3.576; 7.89 −0.969; 8.39 −1.948; 8.89 −0.662; 9.39 3.113; 9.89 4.237; 10.39 4.463; 10.89 4.506; 11.39 4.515; 11.89 4.517; 12.39 4.518; 12.89 4.518; 13.39 4.519; 13.89 4.519; 14.39 4.519; 14.89 4.519; 15.39 4.519
```

The vacuum level, read 1.5 Å from the cell's edge, is 4.492 eV below the slab and 4.519 above it. It changes by 0.000 eV over the next 0.7 Å inward.

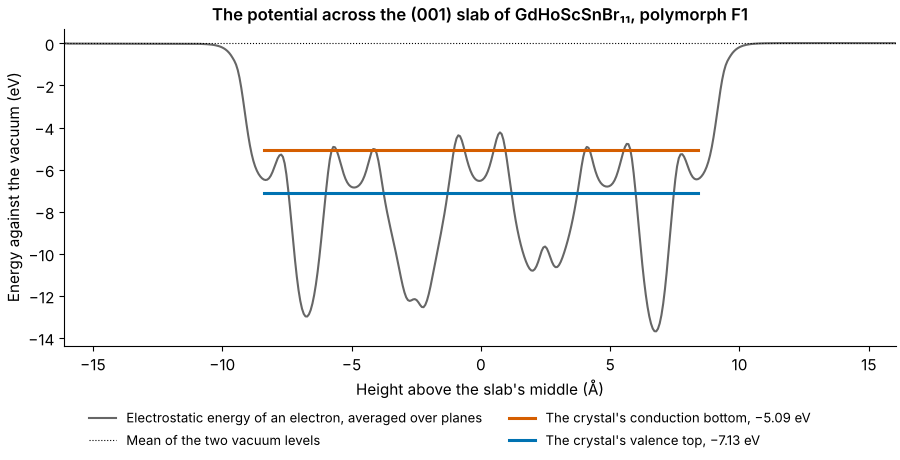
The potential across the (001) slab in r²SCAN+rVV10+U, with the crystal's band edges placed on it.

VASP printed the potential at each atom's core, and the levels at the k-points of the slab's highest filled one and its lowest empty one:

```
 average (electrostatic) potential at core
       1-111.2099       2-111.2356       3-111.2190       4-111.1616       5 -71.3058
       6 -71.2821       7 -71.3103       8 -71.2946       9 -71.3383      10 -71.3266
      11 -71.3337      12 -71.3494      13 -72.1381      14 -72.1960      15 -72.1660
      16 -72.1835      17 -72.3463      18 -72.2812      19 -72.4785      20 -72.3645
      21 -72.3078      22 -72.2656      23 -72.2742      24 -72.2229      25 -72.1524
      26 -72.1597      27 -72.1430      28 -72.1583      29 -72.2068      30 -72.2603
      31 -72.2603      32 -72.3011      33 -72.3648      34 -72.4298      35 -72.2665
      36 -72.3178      37 -72.1363      38 -72.0740      39 -72.0643      40 -72.0851
      41 -71.3114      42 -71.3129      43 -71.2740      44 -71.2942      45 -71.2457
      46 -71.2970      47 -71.2819      48 -71.2630      49 -88.0599      50 -88.0582
      51 -88.0088      52 -88.0098      53 -93.7052      54 -94.2791      55 -93.6633
      56 -93.6849      57 -43.4018      58 -43.8906      59 -43.8898      60 -43.8956

 spin component 1
 k-point     1 :       0.0000    0.0000    0.0000
  band No.  band energies     occupation 
    270      -3.0321      1.00000
    271      -2.3020      1.00000
    272      -2.2657      1.00000
    273      -0.5933      0.00000
    274      -0.4231      0.00000
    275      -0.3033      0.00000

 spin component 1
 k-point     4 :       0.3333    0.5000    0.0000
  band No.  band energies     occupation 
    270      -2.9252      1.00000
    271      -2.3921      1.00000
    272      -2.3540      1.00000
    273      -0.6474      0.00000
    274      -0.3964      0.00000
    275      -0.3617      0.00000
```

The potential at each atom's core, in eV, is compared with that at the same site of the crystal. The atoms marked as inner give the shift between the two zeros, and the others show how far the face's influence reaches.

| Atom | Height (Å) | In the slab | In the crystal | Shift | Inner |
| --- | --- | --- | --- | --- | --- |
| Br 5 | −8.53 | −71.306 | −68.243 | −3.063 |  |
| Br 6 | −8.51 | −71.282 | −68.220 | −3.062 |  |
| Br 7 | −8.50 | −71.310 | −68.429 | −2.881 |  |
| Br 8 | −8.49 | −71.295 | −68.405 | −2.890 |  |
| Sn 50 | −6.88 | −88.058 | −84.411 | −3.647 |  |
| Sn 49 | −6.87 | −88.060 | −84.429 | −3.631 |  |
| Ho 57 | −6.73 | −43.402 | −40.091 | −3.311 |  |
| Gd 53 | −6.69 | −93.705 | −90.329 | −3.376 |  |
| Br 9 | −6.69 | −71.338 | −68.012 | −3.326 |  |
| Br 10 | −6.68 | −71.327 | −67.991 | −3.336 |  |
| Br 11 | −6.68 | −71.334 | −68.055 | −3.279 |  |
| Br 12 | −6.59 | −71.349 | −68.093 | −3.257 |  |
| Br 13 | −4.94 | −72.138 | −68.368 | −3.770 |  |
| Br 14 | −4.87 | −72.196 | −68.412 | −3.784 |  |
| Br 15 | −4.85 | −72.166 | −68.423 | −3.743 |  |
| Br 16 | −4.83 | −72.183 | −68.435 | −3.749 |  |
| Br 19 | −3.35 | −72.478 | −68.676 | −3.803 |  |
| Br 17 | −3.34 | −72.346 | −68.607 | −3.740 |  |
| Br 18 | −3.31 | −72.281 | −68.555 | −3.726 |  |
| Br 20 | −3.29 | −72.365 | −68.535 | −3.830 |  |
| Sc 1 | −2.52 | −111.210 | −107.453 | −3.757 | yes |
| Sc 2 | −2.51 | −111.236 | −107.482 | −3.753 | yes |
| Sc 3 | −2.50 | −111.219 | −107.478 | −3.741 | yes |
| Gd 54 | −2.44 | −94.279 | −90.516 | −3.763 | yes |
| Br 21 | −1.81 | −72.308 | −68.575 | −3.733 | yes |
| Br 22 | −1.77 | −72.266 | −68.541 | −3.725 | yes |
| Br 23 | −1.67 | −72.274 | −68.527 | −3.747 | yes |
| Br 24 | −1.66 | −72.223 | −68.468 | −3.755 | yes |
| Br 25 | −0.13 | −72.152 | −68.379 | −3.773 | yes |
| Br 26 | −0.11 | −72.160 | −68.401 | −3.759 | yes |
| Br 27 | −0.10 | −72.143 | −68.362 | −3.781 | yes |
| Br 28 | 0.09 | −72.158 | −68.393 | −3.766 | yes |
| Br 29 | 1.56 | −72.207 | −68.470 | −3.737 | yes |
| Br 30 | 1.58 | −72.260 | −68.537 | −3.723 | yes |
| Br 31 | 1.69 | −72.260 | −68.550 | −3.711 | yes |
| Br 32 | 1.74 | −72.301 | −68.591 | −3.710 | yes |
| Ho 58 | 2.39 | −43.891 | −40.149 | −3.742 | yes |
| Ho 59 | 2.40 | −43.890 | −40.163 | −3.727 | yes |
| Ho 60 | 2.40 | −43.896 | −40.161 | −3.735 | yes |
| Sc 4 | 2.49 | −111.162 | −107.456 | −3.706 | yes |
| Br 33 | 3.28 | −72.365 | −68.578 | −3.787 |  |
| Br 35 | 3.28 | −72.266 | −68.558 | −3.709 |  |
| Br 34 | 3.30 | −72.430 | −68.655 | −3.775 |  |
| Br 36 | 3.31 | −72.318 | −68.610 | −3.708 |  |
| Br 37 | 4.81 | −72.136 | −68.433 | −3.704 |  |
| Br 39 | 4.87 | −72.064 | −68.347 | −3.717 |  |
| Br 40 | 4.87 | −72.085 | −68.370 | −3.715 |  |
| Br 38 | 4.87 | −72.074 | −68.347 | −3.727 |  |
| Br 43 | 6.61 | −71.274 | −67.995 | −3.279 |  |
| Br 44 | 6.65 | −71.294 | −68.015 | −3.279 |  |
| Br 41 | 6.68 | −71.311 | −68.061 | −3.250 |  |
| Gd 55 | 6.71 | −93.663 | −90.318 | −3.345 |  |
| Br 42 | 6.73 | −71.313 | −68.048 | −3.265 |  |
| Gd 56 | 6.73 | −93.685 | −90.319 | −3.366 |  |
| Sn 51 | 6.88 | −88.009 | −84.419 | −3.590 |  |
| Sn 52 | 6.88 | −88.010 | −84.419 | −3.591 |  |
| Br 45 | 8.48 | −71.246 | −68.244 | −3.002 |  |
| Br 46 | 8.53 | −71.297 | −68.392 | −2.905 |  |
| Br 48 | 8.54 | −71.263 | −68.229 | −3.034 |  |
| Br 47 | 8.54 | −71.282 | −68.400 | −2.882 |  |

The 20 inner atoms' mean shift is −3.742 eV, with a scatter of 0.018 about a slope that, if it went on, would drop 0.05 eV from the middle to a side.

So the crystal's valence top lies at 1.116 + (−3.742) = −2.626 eV on the slab's zero. The ionisation energy is 4.505 − (−2.626) = 7.131 eV, as the mean of 7.12 below and 7.14 above. The electron affinity is that less the gap, 7.131 − 2.043 = 5.088 eV.

To test the mesh, the slab's starting geometry is run on 3×2×1 and on 4×3×1. The cores' potentials and the planar averages, on each in turn:

```
 average (electrostatic) potential at core
       1-111.2147       2-111.2176       3-111.2274       4-111.1529       5 -71.2993
       6 -71.2829       7 -71.2858       8 -71.2976       9 -71.3659      10 -71.3692
      11 -71.4032      12 -71.3954      13 -72.1188      14 -72.1862      15 -72.1575
      16 -72.1864      17 -72.3202      18 -72.2719      19 -72.4685      20 -72.3383
      21 -72.2990      22 -72.2622      23 -72.2700      24 -72.2182      25 -72.1346
      26 -72.1543      27 -72.1289      28 -72.1435      29 -72.1997      30 -72.2531
      31 -72.2542      32 -72.2935      33 -72.3473      34 -72.4015      35 -72.2582
      36 -72.3007      37 -72.1227      38 -72.0612      39 -72.0586      40 -72.0727
      41 -71.3629      42 -71.3470      43 -71.3048      44 -71.3175      45 -71.2129
      46 -71.2485      47 -71.2385      48 -71.2349      49 -88.0933      50 -88.0826
      51 -88.0019      52 -88.0218      53 -93.7330      54 -94.2685      55 -93.6808
      56 -93.6934      57 -43.4386      58 -43.8893      59 -43.8812      60 -43.8936

−14.61 4.472; −13.11 4.473; −11.61 4.473; −10.11 4.334; −8.61 −1.745; −7.11 −6.817; −5.61 −0.455; −4.11 −0.392; −2.61 −7.741; −1.11 −1.117; 0.39 −1.101; 1.89 −6.204; 3.39 −4.705; 4.89 −2.275; 6.39 −7.384; 7.89 −0.823; 9.39 2.955; 10.89 4.528; 12.39 4.542; 13.89 4.543

 average (electrostatic) potential at core
       1-111.2148       2-111.2177       3-111.2275       4-111.1530       5 -71.2991
       6 -71.2825       7 -71.2856       8 -71.2974       9 -71.3659      10 -71.3690
      11 -71.4031      12 -71.3954      13 -72.1187      14 -72.1862      15 -72.1575
      16 -72.1863      17 -72.3201      18 -72.2718      19 -72.4685      20 -72.3383
      21 -72.2988      22 -72.2621      23 -72.2698      24 -72.2180      25 -72.1346
      26 -72.1541      27 -72.1287      28 -72.1432      29 -72.1997      30 -72.2530
      31 -72.2543      32 -72.2935      33 -72.3477      34 -72.4017      35 -72.2584
      36 -72.3008      37 -72.1228      38 -72.0613      39 -72.0588      40 -72.0729
      41 -71.3631      42 -71.3471      43 -71.3049      44 -71.3175      45 -71.2130
      46 -71.2485      47 -71.2387      48 -71.2351      49 -88.0932      50 -88.0824
      51 -88.0022      52 -88.0221      53 -93.7332      54 -94.2689      55 -93.6814
      56 -93.6941      57 -43.4386      58 -43.8895      59 -43.8815      60 -43.8938

−14.61 4.476; −13.11 4.477; −11.61 4.476; −10.11 4.335; −8.61 −1.745; −7.11 −6.817; −5.61 −0.455; −4.11 −0.392; −2.61 −7.741; −1.11 −1.117; 0.39 −1.101; 1.89 −6.204; 3.39 −4.705; 4.89 −2.275; 6.39 −7.384; 7.89 −0.824; 9.39 2.954; 10.89 4.526; 12.39 4.539; 13.89 4.539
```

The vacuum level less the inner cores' mean is 4.508 − (−76.868) = 81.376 eV on the first, and 4.508 − (−76.868) = 81.376 on the second.

At each point of the relaxation the driver returned the mean vacuum level and the held cores' mean potential, in eV.

| Point | Vacuum | Cores | Difference |
| --- | --- | --- | --- |
| 1 | 4.508 | −76.868 | 81.376 |
| 2 | 4.506 | −76.875 | 81.381 |

For both energies the error in eV is 0.018 for the inner cores' scatter, 0.047 for the field inside, 0.005 for the last step of the relaxation and 0.000 for the mesh, which combine as √(0.018² + 0.047² + 0.005² + 0.000²) = 0.051. The slab's highest filled level lies 0.36 eV above the crystal's valence top. Within the atoms' spheres it is 76% Br p, 19% Sn s and 3% Sn p, with 86% on the 40% of the atoms that lie within 2.5 Å of the outermost. The slab's lowest empty level lies 0.06 eV below the crystal's conduction bottom. Within the atoms' spheres it is 84% Sc d, 5% Br p and 4% Gd d, with under 1% on the 40% of the atoms that lie within 2.5 Å of the outermost.

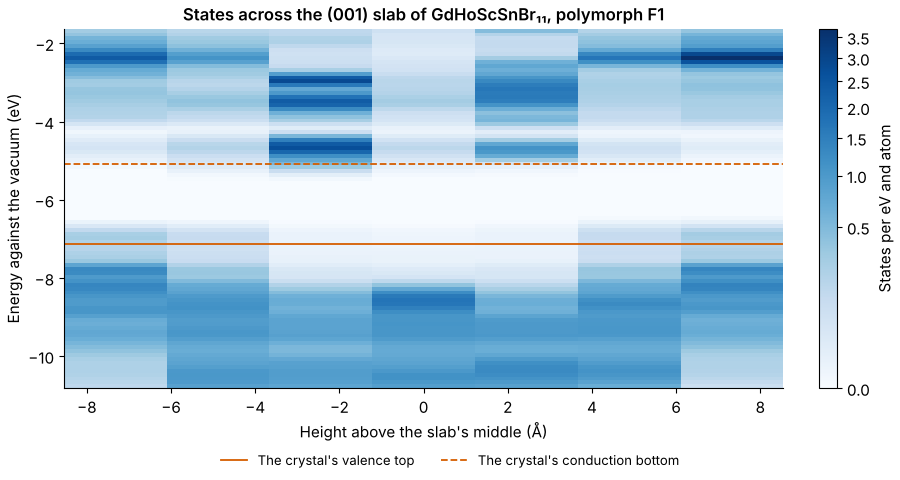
The density of states in slices across the (001) slab in r²SCAN+rVV10+U, counting only what lies within the atoms' spheres, with each atom shared between its two nearest slices. It comes from a 3×2×1 mesh with each level broadened by a Gaussian of 0.1 eV, so edges are blurred and a wide band can show false dips. The colour scale is stretched at its low end, so that faint states show.

These are the states per eV and atom near the edges, by slices of height in Å. Energies are in eV from the crystal's valence top.

| Energy | −8.5 to −6.1 | −6.1 to −3.7 | −3.7 to −1.2 | −1.2 to 1.2 | 1.2 to 3.7 | 3.7 to 6.1 | 6.1 to 8.5 |
| --- | --- | --- | --- | --- | --- | --- | --- |
| −2.44 | 0.659 | 0.928 | 0.801 | 0.973 | 0.915 | 0.892 | 0.577 |
| −2.24 | 0.762 | 1.045 | 0.844 | 1.062 | 1.005 | 1.052 | 0.701 |
| −2.04 | 0.649 | 0.946 | 0.827 | 1.083 | 1.009 | 1.032 | 0.651 |
| −1.84 | 0.882 | 0.998 | 0.773 | 1.077 | 0.817 | 0.973 | 0.704 |
| −1.64 | 1.071 | 1.134 | 0.601 | 1.478 | 0.597 | 1.161 | 1.060 |
| −1.44 | 0.966 | 1.066 | 0.695 | 1.718 | 0.652 | 1.167 | 0.955 |
| −1.24 | 1.192 | 0.842 | 0.471 | 1.228 | 0.390 | 0.802 | 1.193 |
| −1.04 | 1.373 | 0.707 | 0.204 | 0.385 | 0.166 | 0.700 | 1.423 |
| −0.84 | 0.980 | 0.329 | 0.044 | 0.049 | 0.041 | 0.344 | 0.984 |
| −0.64 | 1.314 | 0.342 | 0.033 | 0.023 | 0.036 | 0.356 | 1.356 |
| −0.44 | 0.345 | 0.104 | 0.007 | 0.005 | 0.007 | 0.096 | 0.333 |
| −0.24 | 0.223 | 0.084 | 0.005 | 0.004 | 0.005 | 0.090 | 0.234 |
| −0.04 | 0.181 | 0.073 | 0.003 | 0.002 | 0.003 | 0.076 | 0.184 |
| 0.16 | 0.279 | 0.116 | 0.005 | 0.002 | 0.005 | 0.112 | 0.264 |
| 0.36 | 0.130 | 0.056 | 0.002 | 0.001 | 0.003 | 0.076 | 0.175 |
| 0.56 | 0.004 | 0.002 | 0.000 | 0.000 | 0.000 | 0.004 | 0.009 |
| 0.76 | 0.000 | 0.000 | 0.000 | 0.000 | 0.000 | 0.000 | 0.000 |
| 0.96 | 0.000 | 0.000 | 0.000 | 0.000 | 0.000 | 0.000 | 0.000 |
| 1.16 | 0.000 | 0.000 | 0.000 | 0.000 | 0.000 | 0.000 | 0.000 |
| 1.36 | 0.000 | 0.000 | 0.000 | 0.000 | 0.000 | 0.000 | 0.000 |
| 1.56 | 0.000 | 0.000 | 0.000 | 0.000 | 0.000 | 0.000 | 0.000 |
| 1.76 | 0.000 | 0.001 | 0.013 | 0.000 | 0.000 | 0.000 | 0.000 |
| 1.96 | 0.000 | 0.019 | 0.323 | 0.008 | 0.007 | 0.000 | 0.000 |
| 2.16 | 0.006 | 0.055 | 0.762 | 0.035 | 0.289 | 0.015 | 0.001 |
| 2.36 | 0.033 | 0.153 | 2.030 | 0.119 | 1.038 | 0.060 | 0.010 |
| 2.56 | 0.040 | 0.167 | 2.373 | 0.125 | 0.769 | 0.051 | 0.014 |
| 2.76 | 0.006 | 0.033 | 0.544 | 0.018 | 0.053 | 0.004 | 0.001 |
| 2.96 | 0.008 | 0.005 | 0.018 | 0.006 | 0.086 | 0.013 | 0.021 |
| 3.16 | 0.133 | 0.084 | 0.261 | 0.049 | 0.560 | 0.103 | 0.167 |
| 3.36 | 0.209 | 0.161 | 0.620 | 0.081 | 0.426 | 0.124 | 0.218 |
| 3.56 | 0.260 | 0.355 | 2.119 | 0.246 | 1.122 | 0.191 | 0.252 |
| 3.76 | 0.341 | 0.339 | 1.758 | 0.241 | 1.617 | 0.231 | 0.287 |
| 3.96 | 0.355 | 0.194 | 0.744 | 0.174 | 1.668 | 0.264 | 0.397 |
| 4.16 | 0.311 | 0.178 | 2.858 | 0.167 | 1.314 | 0.253 | 0.361 |
| 4.36 | 0.610 | 0.300 | 0.923 | 0.099 | 0.758 | 0.214 | 0.370 |

### The (010) face

The slab has 60 atoms in 1 repeat of the crystal, and as cut is 15.1 Å thick. No thicker one was run in DFT.

This is VASP's electrostatic energy of an electron, averaged over planes, on the slab's own zero. Each pair is a height above the slab's middle in Å and the energy in eV.

```
−14.76 4.382; −14.26 4.382; −13.76 4.382; −13.26 4.381; −12.76 4.381; −12.26 4.381; −11.76 4.380; −11.26 4.377; −10.76 4.359; −10.26 4.270; −9.76 3.785; −9.26 3.131; −8.76 3.105; −8.26 3.481; −7.76 2.450; −7.26 0.816; −6.76 −2.062; −6.26 −3.800; −5.76 −4.039; −5.26 −4.065; −4.76 −4.290; −4.26 −3.528; −3.76 −3.799; −3.26 −4.494; −2.76 −3.398; −2.26 −3.030; −1.76 −3.249; −1.26 −4.193; −0.76 −3.816; −0.26 −3.600; 0.24 −3.107; 0.74 −3.391; 1.24 −4.169; 1.74 −4.448; 2.24 −3.672; 2.74 −3.566; 3.24 −4.598; 3.74 −5.049; 4.24 −5.164; 4.74 −4.591; 5.24 −4.537; 5.74 −4.411; 6.24 −4.910; 6.74 −3.065; 7.24 −0.658; 7.74 0.817; 8.24 1.660; 8.74 2.445; 9.24 3.253; 9.74 3.422; 10.24 3.456; 10.74 3.462; 11.24 3.463; 11.74 3.463; 12.24 3.463; 12.74 3.463; 13.24 3.463; 13.74 3.463; 14.24 3.464; 14.74 3.464
```

The vacuum level, read 1.5 Å from the cell's edge, is 4.382 eV below the slab and 3.464 above it. It changes by 0.001 eV over the next 0.7 Å inward.

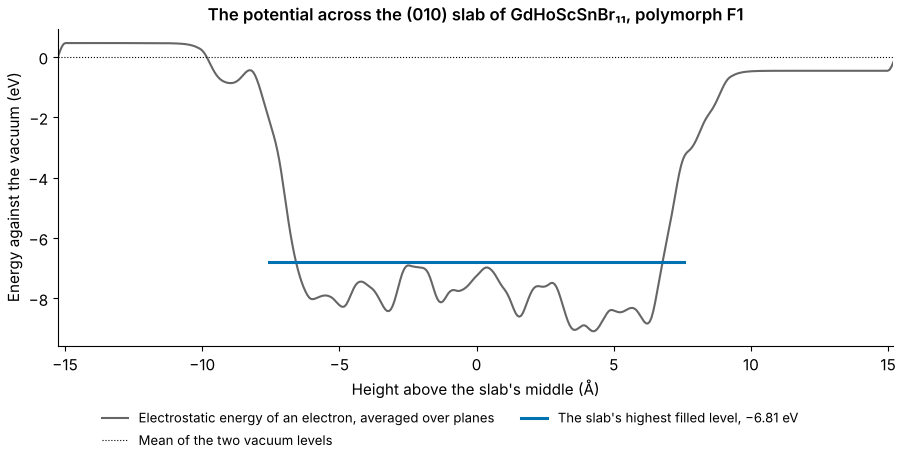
The potential across the (010) slab in r²SCAN+rVV10+U, with the slab's own highest filled level. The step at the cell's edge is the dipole correction.

VASP printed the potential at each atom's core, and the levels at the k-points of the slab's highest filled one and its lowest empty one:

```
 average (electrostatic) potential at core
       1-110.7948       2-111.1742       3-111.6065       4-111.1623       5 -70.7516
       6 -71.6613       7 -70.5483       8 -71.6587       9 -71.4650      10 -71.3326
      11 -71.9176      12 -72.2730      13 -71.8256      14 -72.3948      15 -72.3810
      16 -71.7594      17 -71.6636      18 -71.9043      19 -71.7371      20 -72.1954
      21 -72.1075      22 -71.8336      23 -72.6312      24 -72.4033      25 -72.0707
      26 -72.2948      27 -72.0867      28 -72.2746      29 -72.6953      30 -72.5333
      31 -72.8178      32 -72.8676      33 -72.1421      34 -72.7794      35 -72.1860
      36 -73.1500      37 -72.2224      38 -72.6644      39 -72.9058      40 -73.1464
      41 -72.6605      42 -72.8174      43 -72.8592      44 -72.2550      45 -71.8891
      46 -71.8667      47 -71.1708      48 -72.7228      49 -88.5342      50 -88.3669
      51 -88.9477      52 -89.1728      53 -93.9811      54 -93.3521      55 -94.7571
      56 -94.5146      57 -43.0145      58 -44.1309      59 -43.8333      60 -43.6950

 spin component 1
 k-point     1 :       0.0000    0.0000    0.0000
  band No.  band energies     occupation 
    270      -3.0811      1.00000
    271      -3.0429      1.00000
    272      -2.8864      1.00000
    273      -0.9216      0.00000
    274      -0.6766      0.00000
    275      -0.5806      0.00000

 spin component 1
 k-point     2 :       0.3333    0.0000    0.0000
  band No.  band energies     occupation 
    270      -3.1088      1.00000
    271      -3.0074      1.00000
    272      -2.9164      1.00000
    273      -0.9978      0.00000
    274      -0.6867      0.00000
    275      -0.5942      0.00000
```

The potential at each atom's core, in eV, is compared with that at the same site of the crystal. The atoms marked as inner give the shift between the two zeros, and the others show how far the face's influence reaches.

| Atom | Height (Å) | In the slab | In the crystal | Shift | Inner |
| --- | --- | --- | --- | --- | --- |
| Br 5 | −9.09 | −70.752 | −68.401 | −2.351 |  |
| Br 6 | −7.23 | −71.661 | −67.995 | −3.666 |  |
| Ho 57 | −6.82 | −43.014 | −40.161 | −2.853 |  |
| Br 7 | −6.41 | −70.548 | −68.541 | −2.007 |  |
| Br 9 | −6.41 | −71.465 | −68.400 | −3.065 |  |
| Br 8 | −6.19 | −71.659 | −68.370 | −3.288 |  |
| Sn 49 | −6.13 | −88.534 | −84.429 | −4.105 |  |
| Br 10 | −5.87 | −71.333 | −68.555 | −2.777 |  |
| Br 11 | −5.31 | −71.918 | −68.655 | −3.263 |  |
| Br 12 | −4.99 | −72.273 | −68.243 | −4.030 |  |
| Gd 53 | −4.99 | −93.981 | −90.318 | −3.663 |  |
| Br 13 | −4.97 | −71.826 | −68.537 | −3.288 |  |
| Br 14 | −4.46 | −72.395 | −68.368 | −4.027 |  |
| Gd 54 | −4.39 | −93.352 | −90.516 | −2.836 |  |
| Br 15 | −3.71 | −72.381 | −68.093 | −4.288 |  |
| Br 17 | −3.66 | −71.664 | −68.048 | −3.615 |  |
| Br 16 | −3.46 | −71.759 | −68.393 | −3.367 |  |
| Sc 1 | −3.26 | −110.795 | −107.456 | −3.339 |  |
| Br 18 | −2.96 | −71.904 | −68.433 | −3.472 |  |
| Br 19 | −2.58 | −71.737 | −68.468 | −3.269 | yes |
| Ho 58 | −2.56 | −44.131 | −40.091 | −4.040 | yes |
| Br 20 | −2.46 | −72.195 | −68.244 | −3.951 | yes |
| Br 21 | −1.79 | −72.108 | −68.610 | −3.497 | yes |
| Br 22 | −1.73 | −71.834 | −68.535 | −3.299 | yes |
| Br 23 | −1.33 | −72.631 | −68.429 | −4.202 | yes |
| Sn 50 | −1.08 | −88.367 | −84.419 | −3.948 | yes |
| Br 24 | −1.03 | −72.403 | −68.412 | −3.991 | yes |
| Br 25 | −0.93 | −72.071 | −68.591 | −3.480 | yes |
| Sc 2 | −0.36 | −111.174 | −107.453 | −3.722 | yes |
| Br 26 | −0.16 | −72.295 | −68.012 | −4.283 | yes |
| Br 27 | 0.15 | −72.087 | −68.362 | −3.724 | yes |
| Br 28 | 0.36 | −72.275 | −68.015 | −4.260 | yes |
| Ho 59 | 0.60 | −43.833 | −40.149 | −3.685 | yes |
| Br 29 | 1.11 | −72.695 | −68.575 | −4.121 | yes |
| Br 30 | 1.32 | −72.533 | −68.347 | −4.186 | yes |
| Sn 51 | 1.32 | −88.948 | −84.411 | −4.537 | yes |
| Br 31 | 1.56 | −72.818 | −68.392 | −4.426 | yes |
| Br 32 | 1.96 | −72.868 | −68.607 | −4.261 | yes |
| Br 33 | 2.07 | −72.142 | −68.578 | −3.564 | yes |
| Br 34 | 2.72 | −72.779 | −68.220 | −4.559 | yes |
| Gd 55 | 2.73 | −94.757 | −90.319 | −4.438 |  |
| Br 35 | 3.00 | −72.186 | −68.470 | −3.716 |  |
| Sc 3 | 3.37 | −111.606 | −107.482 | −4.124 |  |
| Br 38 | 3.66 | −72.664 | −68.379 | −4.285 |  |
| Br 36 | 3.91 | −73.150 | −68.423 | −4.727 |  |
| Br 39 | 3.97 | −72.906 | −68.061 | −4.845 |  |
| Br 37 | 4.13 | −72.222 | −68.055 | −4.167 |  |
| Ho 60 | 4.61 | −43.695 | −40.163 | −3.532 |  |
| Br 41 | 4.70 | −72.660 | −68.527 | −4.133 |  |
| Br 40 | 4.85 | −73.146 | −68.347 | −4.799 |  |
| Gd 56 | 5.22 | −94.515 | −90.329 | −4.185 |  |
| Br 42 | 5.29 | −72.817 | −68.229 | −4.588 |  |
| Br 43 | 5.76 | −72.859 | −68.676 | −4.183 |  |
| Br 44 | 6.07 | −72.255 | −68.558 | −3.697 |  |
| Sc 4 | 6.33 | −111.162 | −107.478 | −3.685 |  |
| Sn 52 | 6.35 | −89.173 | −84.419 | −4.754 |  |
| Br 45 | 6.67 | −71.889 | −68.405 | −3.484 |  |
| Br 47 | 6.71 | −71.171 | −68.550 | −2.621 |  |
| Br 48 | 7.48 | −72.723 | −67.991 | −4.732 |  |
| Br 46 | 8.27 | −71.867 | −68.435 | −3.432 |  |

The 21 inner atoms' mean shift is −3.953 eV, with a scatter of 0.318 about a slope that, if it went on, would drop 0.99 eV from the middle to a side.

No band edges are taken from this face, since its two sides differ, and its middle holds a field of about 0.1 V/Å, in a slab 15 Å thick. Its own highest filled level lies 7.27 and 6.35 eV under the vacuum below and above.

### The alignment

| Face | Ionisation energy, r²SCAN+rVV10+U (eV) | Electron affinity (eV) |
| --- | --- | --- |
| (1 −1 0) | 6.51 | 4.46 |
| (001) | 7.13 | 5.09 |

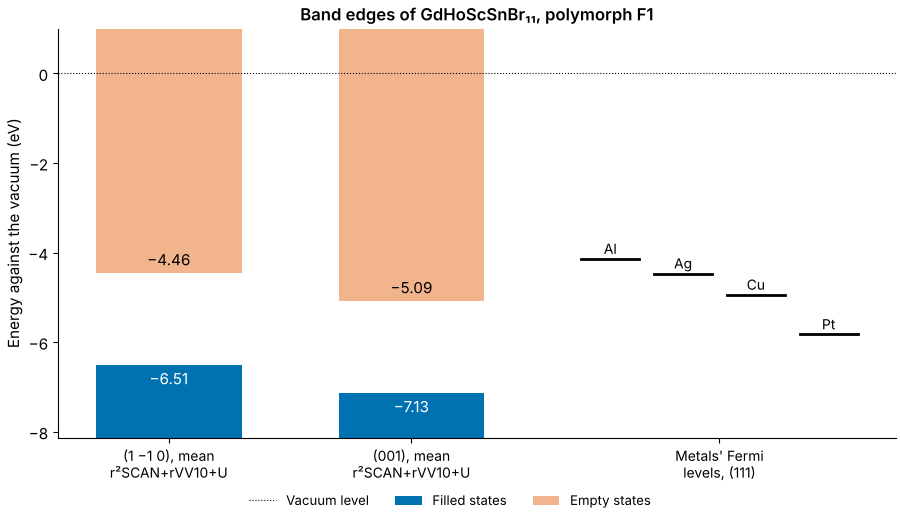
The band edges against the vacuum, face by face, beside the Fermi levels of metals as calculated in r²SCAN+rVV10. A mean is that of a slab's two unlike sides.

In r²SCAN+rVV10+U the (1 −1 0) slab has no state as much as 0.15 eV inside the crystal's gap, on its k-mesh.

By the Schottky–Mott rule a metal of work function Φ has a barrier of Φ less the affinity for electrons, and of the ionisation energy less Φ for holes. A negative barrier means that carriers spill in. Real interfaces have states of their own, which draw the barriers toward a common value. The metals' work functions come from (111) slabs, calculated in r²SCAN+rVV10 by the same method. For each, the Fermi level and the planar average were:

```
Al, 9 layers, 20×20×1 mesh

 E-fermi :   4.0038     XC(G=0):  -7.6679     alpha+bet : -9.9940

−14.64 8.146; −13.14 8.146; −11.64 8.032; −10.14 3.371; −8.64 −3.695; −7.14 −11.490; −5.64 3.044; −4.14 −6.661; −2.64 −9.401; −1.14 3.188; 0.36 −9.142; 1.86 −6.858; 3.36 3.047; 4.86 −11.383; 6.36 −4.547; 7.86 2.814; 9.36 −13.411; 10.86 7.278; 12.36 8.130; 13.86 8.147; 15.36 8.145
```

So Al has 8.146 − (4.004) = 4.14 eV.

```
Ag, 9 layers, 20×20×1 mesh

 E-fermi :   3.0705     XC(G=0):  -8.9833     alpha+bet : -6.3007

−15.12 7.538; −13.62 7.537; −12.12 7.489; −10.62 5.384; −9.12 −10.134; −7.62 −4.396; −6.12 2.654; −4.62 −13.264; −3.12 0.235; −1.62 −0.237; −0.12 −13.071; 1.38 2.918; 2.88 −5.026; 4.38 −9.917; 5.88 3.656; 7.38 −9.875; 8.88 −4.741; 10.38 3.585; 11.88 7.450; 13.38 7.536; 14.88 7.538
```

So Ag has 7.538 − (3.070) = 4.47 eV.

```
Cu, 10 layers, 22×22×1 mesh

 E-fermi :   1.7365     XC(G=0):  -9.4817     alpha+bet : -7.3724

−14.81 6.679; −13.31 6.674; −11.81 6.627; −10.31 4.255; −8.81 −5.879; −7.31 −8.695; −5.81 −1.137; −4.31 0.255; −2.81 −7.567; −1.31 −7.301; 0.19 0.661; 1.69 −1.623; 3.19 −9.003; 4.69 −5.147; 6.19 1.355; 7.69 −3.765; 9.19 −9.046; 10.69 5.743; 12.19 6.656; 13.69 6.675; 15.19 6.680
```

So Cu has 6.679 − (1.736) = 4.94 eV.

```
Pt, 9 layers, 20×20×1 mesh

 E-fermi :   4.3449     XC(G=0): -10.1580     alpha+bet : -9.2344

−14.69 10.172; −13.19 10.170; −11.69 10.127; −10.19 6.765; −8.69 −10.223; −7.19 −10.721; −5.69 3.965; −4.19 −12.144; −2.69 −10.215; −1.19 3.995; 0.31 −12.902; 1.81 −9.117; 3.31 3.831; 4.81 −13.684; 6.31 −8.427; 7.81 4.113; 9.31 −14.334; 10.81 9.616; 12.31 10.164; 13.81 10.171; 15.31 10.172
```

So Pt has 10.172 − (4.345) = 5.83 eV.

The barriers are those on (1 −1 0), as the mean of its two sides, in r²SCAN+rVV10+U, whose ionisation energy is 6.51 eV and affinity 4.46 eV. Another face's differ as its edges do.

| Metal | Φ on (111) (eV) | Barrier for electrons (eV) | Barrier for holes (eV) |
| --- | --- | --- | --- |
| Al | 4.14 | −0.32 | 2.37 |
| Ag | 4.47 | 0.00 | 2.04 |
| Cu | 4.94 | 0.48 | 1.56 |
| Pt | 5.83 | 1.36 | 0.68 |

### Result

On (1 −1 0), the lowest of the faces that give band edges in DFT, the ionisation energy is 6.51 ± 0.03 eV and the electron affinity 4.46 ± 0.03 eV in r²SCAN+rVV10+U, with a gap of 2.04 eV. These are the means of its two unlike sides. The error in eV is 0.015 for the inner cores' scatter, 0.001 for the field inside, 0.022 for the last step of the relaxation and 0.000 for the mesh, which combine as √(0.015² + 0.001² + 0.022² + 0.000²) = 0.027, and leaves out the functional's own. In r²SCAN+rVV10+U they are 7.13 and 5.09 eV on (001).

By the Schottky–Mott rule, which ignores the interface's own states, the barrier for electrons from Al is none, and that for holes from Pt is 0.68 eV. Water's redox levels weren't simulated, so nothing is claimed about splitting it.

### Limits

The faces are clean and in vacuum. Water, adsorbates or another termination add dipoles, which would move these levels. Spin–orbit coupling is left out, and would move an edge that lies on a heavy element. An edge that lies in a shell with a U moves with that U, whose own error isn't in the bar, and multiplets are left out. The 4f shell of Ho is frozen in the core, so its levels are missing, though they could lie in the gap and set an edge. (010) gives no band edges, since its two sides differ, and its middle holds a field of about 0.1 V/Å, in a slab 15 Å thick. There is no hybrid correction, since its run on the slab didn't finish. No other ordering gave band edges, so these are for F1-156 alone.
